# Simulated properties of CsAl3HgH12, polymorph F1 (part 2 of 2)

The nominal charges in CsAl3HgH12 are Cs +1, Al +3, Hg +2 and H -1. A structure search gave the polymorphs and their orderings their names. “The learned potential” is the interatomic potential of that search. PET-MAD and PET-OMat are open learned potentials, and are named wherever they're used. Our DFT code, like VASP, is a plane-wave DFT code. These logs supplement a report on the compound, whose other calculations supply the inputs that aren't derived here.

F1-1, one ordering of polymorph F1, as relaxed in r²SCAN+rVV10 with no U, in fractional coordinates:
P1; a 5.822, b 7.869, c 9.290, α 81.4, β 89.8, γ 89.9
Cs 0.002 0.019 0.465
Cs 0.497 0.527 0.461
Al 0.500 0.190 0.196
Al 0.001 0.943 0.968
Al 0.001 0.318 0.083
Al 0.000 0.690 0.194
Al 0.501 0.443 0.968
Al 0.500 0.817 0.080
Hg 0.996 0.359 0.698
Hg 0.501 0.115 0.721
H 0.500 0.415 0.161
H 0.264 0.684 0.715
H 0.500 0.174 0.376
H 0.003 0.970 0.790
H 0.201 0.199 0.191
H 0.800 0.199 0.191
H 0.000 0.467 0.205
H 0.299 0.936 0.979
H 0.702 0.936 0.979
H 0.001 0.164 0.970
H 0.501 0.216 0.008
H 0.220 0.771 0.725
H 0.999 0.915 0.161
H 0.781 0.697 0.689
H 0.299 0.699 0.189
H 0.499 0.452 0.791
H 0.999 0.674 0.375
H 0.701 0.699 0.189
H 0.500 0.966 0.204
H 0.799 0.435 0.979
H 0.202 0.435 0.979
H 0.502 0.664 0.966
H 0.001 0.718 0.005
H 0.708 0.774 0.698
Cs has 10 H at 2.93–3.38 Å; Al has 6 H at 1.63–1.78 Å; H–H contacts of 0.75 Å.
By those neighbours, the Cs polyhedra share corners and faces with one another and form sheets; the Al polyhedra share corners and edges with one another and form sheets; no two Hg share an anion. All the bonds between cations and anions together form isolated groups and a three-dimensional network.

A calculation below may use another cell or other axes, or relax the structure again.

## NMR shieldings of CsAl3HgH12, polymorph F1

A magnetic field drives currents in the electrons, whose own field at a nucleus is −σB. The shielding tensor σ has principal values σ₁₁ ≤ σ₂₂ ≤ σ₃₃. Their mean is the isotropic shielding, which places a line under fast spinning. The span σ₃₃ − σ₁₁ and the skew, 3(mean − σ₂₂)/span, give the shape of a powder's line at rest. A spectrum shows shifts and not shieldings, δ = σ(reference) − σ, so each reference here is calculated too.

VASP finds the currents by linear response with gauge-including projectors (GIPAW), at a cutoff of 600 eV and with scalar relativity. It has that response neither for hybrids nor with the kinetic-energy density, so the functional is r²SCAN-L, the form of r²SCAN that takes the density's Laplacian in its place, on the structures as r²SCAN+rVV10 relaxed them. Its gaps are too narrow, which tends to stretch the differences between sites. The k-meshes are moved off Γ, which makes them converge faster, and each crystal is run on two. Their difference is the error bar, which leaves out the functional's error, vibrations and spin–orbit coupling. That last omission matters at and beside Hg.

VASP lists each atom's tensor without and with the field of the sample's own magnetisation. The first is used here, and that field is added for a sphere from the valence electrons' susceptibility, since spherical cores add nothing to another nucleus's isotropic shielding. VASP has two approximations to that susceptibility, and this is the one called vGv, whereas its own second column takes pGv. The tensors are then averaged over the crystal's symmetry, of which VASP may use only a part.

Ordering of polymorph F1: F1-1, P1, 34 atoms, standing for orderings with 96% of the polymorph's weight at 300 K. Taken as metals: Hg.

For reference, AlH3, CsAlH4, H2 and Hg are relaxed in the same way and put through the same calculation. They made up the lowest mixture of competing phases at 0 K in the learned potential of the structure search. DFT may favour another mixture, so a sample that split could hold other phases, with other spectra.

### CsAl3HgH12, polymorph F1, ordering F1-1

Within 0.02 Å its space group is P1, and its cell of 34 atoms has these vectors in Å, which fix x, y and z: a₁ = (5.8222, 0.0000, 0.0000); a₂ = (0.0161, 7.8691, 0.0000); a₃ = (0.0294, 1.3942, 9.1843). Each atom's number in VASP's tables for this cell (a supercell has its own), its site and its fractional coordinates are:

```
  1 H1    0.50008 0.41520 0.16137
  2 H2    0.26422 0.68435 0.71499
  3 H3    0.49975 0.17358 0.37619
  4 H4    0.00338 0.97012 0.79027
  5 H5    0.20095 0.19918 0.19078
  6 H6    0.79988 0.19914 0.19098
  7 H7    0.99991 0.46733 0.20463
  8 H8    0.29886 0.93624 0.97938
  9 H9    0.70238 0.93630 0.97899
 10 H10   0.00080 0.16416 0.97000
 11 H11   0.50135 0.21643 0.00753
 12 H12   0.21976 0.77149 0.72531
 13 H13   0.99940 0.91484 0.16133
 14 H14   0.78147 0.69721 0.68925
 15 H15   0.29911 0.69873 0.18870
 16 H16   0.49924 0.45188 0.79078
 17 H17   0.99880 0.67367 0.37543
 18 H18   0.70062 0.69855 0.18869
 19 H19   0.49976 0.96585 0.20427
 20 H20   0.79927 0.43499 0.97863
 21 H21   0.20203 0.43525 0.97905
 22 H22   0.50175 0.66394 0.96599
 23 H23   0.00084 0.71779 0.00530
 24 H24   0.70848 0.77381 0.69780
 25 Al1   0.50043 0.18956 0.19600
 26 Al2   0.00058 0.94321 0.96796
 27 Al3   0.00051 0.31826 0.08292
 28 Al4   0.99977 0.69016 0.19445
 29 Al5   0.50062 0.44331 0.96814
 30 Al6   0.50036 0.81694 0.08025
 31 Cs1   0.00246 0.01862 0.46490
 32 Cs2   0.49707 0.52672 0.46137
 33 Hg1   0.99630 0.35945 0.69775
 34 Hg2   0.50071 0.11450 0.72135
```

| Site | Atoms in the cell | Neighbours (within 1.2 times either atom's nearest, as they are or scaled by covalent radii, with no atom but hydrogen between; a cation among anions lists only those) |
| --- | --- | --- |
| H1 | 1 | 2 Al at 1.76–1.78 Å; 1 Cs at 3.04 Å |
| H2 | 1 | 1 H at 0.75 Å; 1 Hg at 3.02 Å; 1 Cs at 3.13 Å; 1 Cs at 3.58 Å |
| H3 | 1 | 1 Al at 1.66 Å; 3 Cs at 3.00–3.23 Å; 1 Hg at 3.17 Å |
| H4 | 1 | 1 Al at 1.63 Å; 1 Cs at 2.99 Å; 3 Hg at 3.06–3.17 Å |
| H5 | 1 | 2 Al at 1.72–1.75 Å; 1 Cs at 2.96 Å |
| H6 | 1 | 2 Al at 1.72–1.75 Å; 1 Cs at 2.97 Å |
| H7 | 1 | 2 Al at 1.74–1.75 Å |
| H8 | 1 | 2 Al at 1.70–1.74 Å; 1 Hg at 2.84 Å |
| H9 | 1 | 2 Al at 1.70–1.74 Å; 1 Hg at 2.84 Å |
| H10 | 1 | 2 Al at 1.72–1.74 Å; 1 Hg at 2.76 Å |
| H11 | 1 | 2 Al at 1.73–1.77 Å; 1 Hg at 2.89 Å |
| H12 | 1 | 1 H at 0.75 Å; 1 Cs at 3.14 Å; 1 Hg at 3.15 Å; 1 Cs at 3.70 Å |
| H13 | 1 | 2 Al at 1.75–1.78 Å; 1 Cs at 3.05 Å |
| H14 | 1 | 1 H at 0.75 Å; 1 Hg at 2.93 Å; 2 Cs at 3.15–3.29 Å |
| H15 | 1 | 2 Al at 1.72–1.74 Å; 1 Cs at 2.93 Å |
| H16 | 1 | 1 Al at 1.64 Å; 3 Hg at 2.82–3.17 Å; 1 Cs at 3.03 Å |
| H17 | 1 | 1 Al at 1.67 Å; 3 Cs at 2.96–3.20 Å |
| H18 | 1 | 2 Al at 1.72–1.74 Å; 1 Cs at 2.93 Å |
| H19 | 1 | 2 Al at 1.75–1.76 Å |
| H20 | 1 | 2 Al at 1.70–1.74 Å; 1 Hg at 2.99 Å |
| H21 | 1 | 2 Al at 1.70–1.74 Å; 1 Hg at 3.02 Å |
| H22 | 1 | 2 Al at 1.72–1.73 Å |
| H23 | 1 | 2 Al at 1.74–1.76 Å |
| H24 | 1 | 1 H at 0.75 Å; 1 Hg at 2.98 Å; 2 Cs at 3.17–3.38 Å |
| Al1 | 1 | 6 H at 1.66–1.76 Å |
| Al2 | 1 | 6 H at 1.63–1.78 Å |
| Al3 | 1 | 6 H at 1.70–1.75 Å |
| Al4 | 1 | 6 H at 1.67–1.75 Å |
| Al5 | 1 | 6 H at 1.64–1.78 Å |
| Al6 | 1 | 6 H at 1.70–1.76 Å |
| Cs1 | 1 | 11 H at 2.96–3.58 Å |
| Cs2 | 1 | 11 H at 2.93–3.70 Å |
| Hg1 | 1 | 8 H at 2.76–3.17 Å |
| Hg2 | 1 | 9 H at 2.82–3.17 Å |

The main mesh makes the crystal repeat after at least 17.5 Å, with 18 k-points. On it r²SCAN-L's least direct gap is 3.34 eV. VASP's susceptibility, in 10⁻⁶ cm³ per mole of cells, and its tensors, in ppm, are:

```
Approximate magnetic susceptibility, vGv (10^-6 cm^3/mole)
     1       -155.142203         -0.466079         -0.060050
     2         -0.409690       -157.747570         -4.033405
     3         -0.063532         -4.194477       -170.344971

CSA tensor (J. Mason, Solid State Nucl. Magn. Reson. 2, 285 (1993))
  for chemical shielding  (including the isotropic core contribution)
  BDIR labels direction of applied magnetic field (i.e. B0)
  For BDIR==1, B0 along x-axis, etc.
  Induced field listed along cartesian directions for each BDIR
 ------------------------------------------------------------------------------------------
                 EXCLUDING G=0 CONTRIBUTION              INCLUDING G=0 CONTRIBUTION
 ------------------------------------------------------------------------------------------
  ion  BDIR            X           Y           Z                X           Y           Z
          (   iso_shield        span        skew ) (   iso_shield        span        skew )
 ------------------------------------------------------------------------------------------
    1     1      16.3977     -0.0078      0.0065          23.5524      0.0081      0.0102
          2      -0.0392     19.2444      1.4792          -0.0278     26.4850      1.6088
          3      -0.0204      1.5754     22.7655          -0.0171      1.7146     30.4134
          (      19.4692      6.9381      0.3437 ) (      26.8169      7.4696      0.3777 )
    2     1      17.4871      0.2702     -0.1132          24.6418      0.2861     -0.1095
          2       0.4710     24.5955      0.6453           0.4824     31.8361      0.7749
          3      -0.0882      0.6117     14.6681          -0.0849      0.7508     22.3160
          (      18.9169     10.0305      0.4315 ) (      26.2646      9.6678      0.5075 )
    3     1      18.6316      0.0019     -0.0082          25.7862      0.0177     -0.0045
          2       0.0013     17.3005      0.4191           0.0127     24.5410      0.5486
          3      -0.0018      1.1587     21.8305           0.0015      1.2978     29.4784
          (      19.2542      4.7969      0.3894 ) (      26.6019      5.2715      0.4641 )
    4     1      20.5160     -0.0692      0.0097          27.6706     -0.0533      0.0135
          2      -0.0658     18.5973     -1.8954          -0.0544     25.8379     -1.7659
          3       0.0199     -1.8625     18.9479           0.0232     -1.7234     26.5958
          (      19.3538      3.7942     -0.9039 ) (      26.7015      3.5777     -0.8072 )
    5     1      19.8232     -0.0847     -0.1759          26.9778     -0.0689     -0.1722
          2      -0.3864     17.5302     -0.6571          -0.3750     24.7708     -0.5275
          3      -0.2358     -0.6381     22.9622          -0.2325     -0.4990     30.6100
          (      20.1052      5.6218      0.1408 ) (      27.4529      5.9629      0.2309 )
    6     1      19.8574      0.0115      0.1440          27.0121      0.0274      0.1478
          2       0.2952     17.4840     -0.6313           0.3067     24.7246     -0.5018
          3       0.1989     -0.6003     22.9212           0.2022     -0.4611     30.5691
          (      20.0876      5.5944      0.1210 ) (      27.4353      5.9444      0.2101 )
    7     1      17.2884     -0.0146      0.0054          24.4430      0.0013      0.0091
          2      -0.0237     20.7807      1.0680          -0.0123     28.0213      1.1975
          3      -0.0014      0.8200     20.1051           0.0019      0.9592     27.7530
          (      19.3914      4.1573     -0.0354 ) (      26.7391      4.5308     -0.0407 )
    8     1      19.8532     -0.2852     -1.0909          27.0079     -0.2694     -1.0872
          2      -0.3178     17.5461     -2.6496          -0.3064     24.7866     -2.5200
          3      -0.9330     -2.6866     22.2749          -0.9297     -2.5474     29.9227
          (      19.8914      7.4353      0.0304 ) (      27.2391      7.5099      0.1080 )
    9     1      19.8338      0.2747      1.1489          26.9884      0.2905      1.1527
          2       0.3358     17.4369     -2.6917           0.3472     24.6775     -2.5621
          3       0.9739     -2.7224     22.2002           0.9772     -2.5832     29.8481
          (      19.8236      7.5415      0.0163 ) (      27.1713      7.6225      0.0879 )
   10     1      16.4516     -0.0193      0.0726          23.6062     -0.0034      0.0763
          2      -0.0256     18.1073     -1.1099          -0.0142     25.3479     -0.9803
          3       0.0793     -1.5380     23.4020           0.0826     -1.3989     31.0499
          (      19.3203      7.2647      0.6300 ) (      26.6680      7.6836      0.6084 )
   11     1      16.4643      0.0147     -0.0182          23.6190      0.0306     -0.0145
          2       0.0125     17.3934      1.8275           0.0239     24.6340      1.9571
          3      -0.0325      2.1728     24.1361          -0.0292      2.3120     31.7839
          (      19.3313      8.2216      0.9069 ) (      26.6790      8.7562      0.9015 )
   12     1      16.9266      0.0402      0.1819          24.0813      0.0561      0.1856
          2       0.1554     23.9040      0.6090           0.1669     31.1446      0.7386
          3       0.2978      0.2865     14.3462           0.3011      0.4256     21.9941
          (      18.3923      9.6224      0.4509 ) (      25.7400      9.2524      0.5302 )
   13     1      16.6514     -0.0149      0.0165          23.8061      0.0009      0.0203
          2       0.0034     19.6124      0.4268           0.0148     26.8530      0.5564
          3       0.0173      0.3762     22.5849           0.0206      0.5154     30.2328
          (      19.6162      5.9869      0.0286 ) (      26.9639      6.5098      0.0894 )
   14     1      17.6791     -1.9551      0.2168          24.8338     -1.9392      0.2205
          2      -1.9631     24.8089      0.0832          -1.9517     32.0494      0.2128
          3       0.1413      0.0361     14.1475           0.1446      0.1753     21.7954
          (      18.8785     11.1759      0.4538 ) (      26.2262     10.7686      0.5193 )
   15     1      19.9873      0.0182      0.3967          27.1419      0.0341      0.4004
          2       0.2831     18.7573     -1.2432           0.2946     25.9979     -1.1137
          3       0.2562     -1.3735     21.8405           0.2595     -1.2343     29.4884
          (      20.1950      4.1088      0.1447 ) (      27.5427      4.2752      0.2703 )
   16     1      19.9749     -0.1060     -0.0927          27.1295     -0.0902     -0.0889
          2      -0.0810     19.0475      1.4519          -0.0696     26.2881      1.5814
          3      -0.0997      1.7604     18.4907          -0.0964      1.8996     26.1386
          (      19.1710      3.2988     -0.6961 ) (      26.5187      3.5018     -0.5083 )
   17     1      18.9956     -0.0198     -0.0006          26.1503     -0.0040      0.0032
          2      -0.0184     20.4035     -1.3804          -0.0069     27.6441     -1.2509
          3       0.0065     -0.6121     19.0753           0.0098     -0.4729     26.7232
          (      19.4915      2.3949      0.6212 ) (      26.8392      2.0107      0.9438 )
   18     1      20.0546     -0.0787     -0.3724          27.2092     -0.0629     -0.3686
          2      -0.3177     18.7533     -1.2462          -0.3063     25.9939     -1.1166
          3      -0.2680     -1.3745     21.8047          -0.2647     -1.2353     29.4526
          (      20.2042      4.0947      0.0917 ) (      27.5519      4.2514      0.2266 )
   19     1      16.6467     -0.0269     -0.0176          23.8014     -0.0111     -0.0138
          2      -0.0382     20.7454      0.6957          -0.0268     27.9860      0.8252
          3      -0.0254      0.3964     20.1578          -0.0221      0.5355     27.8057
          (      19.1833      4.4256     -0.4394 ) (      26.5310      4.7811     -0.4257 )
   20     1      20.3290     -1.0487     -0.6702          27.4836     -1.0329     -0.6664
          2      -1.1378     17.5430      1.9063          -1.1264     24.7836      2.0358
          3      -0.5482      1.4576     21.9964          -0.5449      1.5968     29.6443
          (      19.9561      6.1375     -0.1140 ) (      27.3038      6.5589     -0.0460 )
   21     1      20.4828      1.0025      0.5828          27.6374      1.0183      0.5866
          2       1.0449     17.6635      1.7942           1.0563     24.9040      1.9237
          3       0.4523      1.3544     22.0032           0.4556      1.4935     29.6511
          (      20.0498      5.8517     -0.1701 ) (      27.3975      6.2976     -0.0937 )
   22     1      17.0555     -0.0491      0.0672          24.2101     -0.0332      0.0709
          2      -0.0107     22.2568      0.8526           0.0008     29.4974      0.9821
          3       0.0354      0.6630     19.5502           0.0387      0.8022     27.1981
          (      19.6208      5.4006      0.1483 ) (      26.9685      5.5941      0.0401 )
   23     1      17.2739     -0.0155     -0.0577          24.4285      0.0003     -0.0540
          2       0.0047     20.5813     -0.2151           0.0162     27.8219     -0.0856
          3      -0.0482     -0.1431     20.4154          -0.0449     -0.0039     28.0633
          (      19.4235      3.4230     -0.7697 ) (      26.7712      3.6442     -0.8583 )
   24     1      17.4185     -1.9888     -0.8088          24.5731     -1.9729     -0.8051
          2      -1.9938     24.4579      0.8337          -1.9824     31.6985      0.9632
          3      -0.8348      0.6005     14.1600          -0.8315      0.7396     21.8078
          (      18.6788     11.0989      0.4482 ) (      26.0265     10.7383      0.5119 )
   25     1     586.6731      0.3603      0.2892         593.8277      0.3762      0.2930
          2       0.0885    550.5228    -16.9124           0.0999    557.7633    -16.7828
          3       0.0552    -11.3177    584.8425           0.0585    -11.1786    592.4903
          (     574.0128     44.4426     -0.8546 ) (     581.3605     44.5888     -0.8388 )
   26     1     572.1302     -0.6418     -0.2622         579.2849     -0.6259     -0.2585
          2      -0.8401    549.3601    -14.7669          -0.8286    556.6007    -14.6373
          3      -1.2007    -12.0488    583.9240          -1.1975    -11.9097    591.5719
          (     568.4714     43.7909     -0.2520 ) (     575.8191     43.9496     -0.2378 )
   27     1     575.8434      0.5646     -0.1140         582.9980      0.5804     -0.1102
          2      -0.2522    561.7621    -24.2680          -0.2407    569.0027    -24.1384
          3      -0.6691    -19.7764    563.2678          -0.6658    -19.6372    570.9156
          (     566.9577     44.0883     -0.6035 ) (     574.3054     43.8358     -0.5937 )
   28     1     581.2117     -0.1903     -0.2033         588.3664     -0.1744     -0.1995
          2      -0.2492    552.6958    -17.6214          -0.2377    559.9364    -17.4919
          3       0.1135    -18.4865    580.4711           0.1168    -18.3473    588.1189
          (     571.4595     45.5566     -0.6423 ) (     578.8072     45.5943     -0.6290 )
   29     1     567.8761     -0.6085      0.3713         575.0308     -0.5926      0.3750
          2      -1.4523    553.9070    -14.0732          -1.4409    561.1476    -13.9436
          3       1.4550      5.2133    585.2689           1.4583      5.3525    592.9167
          (     569.0173     32.7048      0.1052 ) (     576.3650     33.0234      0.1216 )
   30     1     584.9554     -0.2381     -0.2009         592.1100     -0.2223     -0.1971
          2       0.2257    557.2294    -34.3584           0.2371    564.4699    -34.2288
          3      -0.0950    -30.7270    563.2719          -0.0917    -30.5879    570.9198
          (     568.4856     65.3669     -0.7558 ) (     575.8333     65.1385     -0.7496 )
   31     1    5583.7824      3.6941      4.4497        5590.9370      3.7099      4.4535
          2       3.8198   5630.4237     94.6764           3.8312   5637.6643     94.8060
          3       2.9413    111.4385   5566.1573           2.9446    111.5777   5573.8052
          (    5593.4545    216.1295      0.1372 ) (    5600.8022    216.2657      0.1398 )
   32     1    5625.7615      1.3283     -2.1866        5632.9161      1.3442     -2.1829
          2      -0.4540   5564.0303      1.1350          -0.4426   5571.2708      1.2646
          3       0.4246    -17.7991   5572.8278           0.4279    -17.6599   5580.4757
          (    5587.5399     66.7745      0.4362 ) (    5594.8876     66.4646      0.4348 )
   33     1   10243.5678      7.8461     -3.7558       10250.7225      7.8619     -3.7520
          2      10.9220  10110.8210    -43.7006          10.9334  10118.0615    -43.5711
          3      -1.3317    -59.0234  10116.6478          -1.3284    -58.8842  10124.2957
          (   10157.0122    182.4280     -0.1201 ) (   10164.3599    182.0212     -0.1199 )
   34     1   10118.9214      5.1479      1.5809       10126.0760      5.1638      1.5846
          2       3.8362  10085.4890     22.6803           3.8476  10092.7296     22.8098
          3       0.9256     20.2953  10131.8838           0.9289     20.4345  10139.5317
          (   10112.0981     63.9362     -0.3185 ) (   10119.4458     64.4132     -0.3076 )
```

The susceptibility's mean is -161.1. For a cell of 420.8 Å³ that is -0.636×10⁻⁶ by volume, so the sample's own field adds −(8π/3) × (-0.636) = 5.33 ppm. Atom 1's tensor without that term has the diagonal 16.40, 19.24, 22.77, whose mean is 19.47. With the term, and averaged over like atoms, H1 has 24.79 ppm. Like atoms differ by at most 0.00 ppm before they are averaged.

| Site | σ₁₁ | σ₂₂ | σ₃₃ | Isotropic |
| --- | --- | --- | --- | --- |
| H1 | 21.5 | 23.9 | 29.0 | 24.8 |
| H2 | 20.2 | 22.6 | 29.9 | 24.2 |
| H3 | 22.3 | 23.8 | 27.6 | 24.6 |
| H4 | 22.4 | 25.6 | 26.0 | 24.7 |
| H5 | 22.7 | 25.0 | 28.6 | 25.4 |
| H6 | 22.6 | 25.0 | 28.6 | 25.4 |
| H7 | 22.4 | 24.8 | 27.0 | 24.7 |
| H8 | 21.6 | 24.9 | 29.1 | 25.2 |
| H9 | 21.4 | 24.9 | 29.1 | 25.1 |
| H10 | 21.6 | 23.1 | 29.3 | 24.6 |
| H11 | 21.6 | 22.0 | 30.4 | 24.7 |
| H12 | 19.9 | 22.1 | 29.2 | 23.7 |
| H13 | 21.8 | 24.7 | 28.3 | 24.9 |
| H14 | 19.8 | 22.3 | 30.5 | 24.2 |
| H15 | 23.6 | 25.1 | 27.9 | 25.5 |
| H16 | 22.4 | 25.1 | 26.0 | 24.5 |
| H17 | 24.1 | 24.2 | 26.1 | 24.8 |
| H18 | 23.6 | 25.2 | 27.8 | 25.5 |
| H19 | 21.8 | 25.2 | 26.6 | 24.5 |
| H20 | 21.9 | 25.4 | 28.5 | 25.3 |
| H21 | 22.1 | 25.6 | 28.4 | 25.4 |
| H22 | 22.2 | 24.9 | 27.8 | 24.9 |
| H23 | 22.4 | 25.8 | 26.1 | 24.7 |
| H24 | 19.6 | 22.2 | 30.3 | 24.0 |
| Al1 | 550.8 | 591.8 | 595.4 | 579.3 |
| Al2 | 550.1 | 577.3 | 594.0 | 573.8 |
| Al3 | 546.0 | 581.0 | 589.9 | 572.3 |
| Al4 | 549.2 | 586.3 | 594.8 | 576.8 |
| Al5 | 558.5 | 573.0 | 591.5 | 574.3 |
| Al6 | 533.1 | 590.1 | 598.2 | 573.8 |
| Cs1 | 5495.7 | 5588.7 | 5712.0 | 5598.8 |
| Cs2 | 5564.5 | 5583.2 | 5630.9 | 5592.9 |
| Hg1 | 10067.7 | 10169.6 | 10249.7 | 10162.3 |
| Hg2 | 10081.9 | 10124.0 | 10146.3 | 10117.4 |

The coarser mesh makes the crystal repeat after at least 11.6 Å, with 8 k-points. On it r²SCAN-L's least direct gap is 3.62 eV. VASP's susceptibility, in 10⁻⁶ cm³ per mole of cells, and its tensors, in ppm, are:

```
Approximate magnetic susceptibility, vGv (10^-6 cm^3/mole)
     1       -157.711573         -0.373617         -0.155641
     2         -0.382982       -152.913635        -16.440632
     3         -0.127749        -16.502092       -179.182008

CSA tensor (J. Mason, Solid State Nucl. Magn. Reson. 2, 285 (1993))
  for chemical shielding  (including the isotropic core contribution)
  BDIR labels direction of applied magnetic field (i.e. B0)
  For BDIR==1, B0 along x-axis, etc.
  Induced field listed along cartesian directions for each BDIR
 ------------------------------------------------------------------------------------------
                 EXCLUDING G=0 CONTRIBUTION              INCLUDING G=0 CONTRIBUTION
 ------------------------------------------------------------------------------------------
  ion  BDIR            X           Y           Z                X           Y           Z
          (   iso_shield        span        skew ) (   iso_shield        span        skew )
 ------------------------------------------------------------------------------------------
    1     1      16.4259     -0.0093     -0.0039          23.6583      0.0005     -0.0006
          2      -0.0305     18.5255      1.3071          -0.0191     25.6143      1.8596
          3      -0.0410      1.3876     22.3967          -0.0392      1.9260     30.2910
          (      19.1160      6.3939      0.4754 ) (      26.5212      7.3029      0.6478 )
    2     1      17.3929      0.2402     -0.0969          24.6252      0.2501     -0.0936
          2       0.5970     25.0703      0.5110           0.6084     32.1591      1.0634
          3      -0.1420      0.7605     15.2793          -0.1402      1.2990     23.1736
          (      19.2475      9.9049      0.5653 ) (      26.6526      9.3311      0.6530 )
    3     1      18.4932      0.0078     -0.0142          25.7255      0.0176     -0.0109
          2       0.0142     16.9588      0.7299           0.0256     24.0477      1.2823
          3      -0.0238      1.0599     21.1805          -0.0220      1.5984     29.0747
          (      18.8775      4.5856      0.2514 ) (      26.2826      5.7943      0.2883 )
    4     1      20.5250     -0.0785      0.0143          27.7574     -0.0686      0.0176
          2      -0.0836     18.5501     -1.7445          -0.0722     25.6390     -1.1920
          3       0.0247     -1.7321     18.4247           0.0264     -1.1937     26.3190
          (      19.1666      3.7944     -0.8253 ) (      26.5718      3.0266     -0.6353 )
    5     1      19.8230     -0.0445     -0.1570          27.0553     -0.0346     -0.1537
          2      -0.4419     16.9306     -0.7298          -0.4305     24.0194     -0.1773
          3      -0.2496     -0.8142     22.7776          -0.2478     -0.2757     30.6719
          (      19.8437      6.0807      0.0032 ) (      27.2489      6.6968      0.0829 )
    6     1      19.8598     -0.0184      0.1384          27.0921     -0.0085      0.1417
          2       0.3760     16.9004     -0.7051           0.3874     23.9893     -0.1527
          3       0.1888     -0.7758     22.7306           0.1906     -0.2373     30.6248
          (      19.8302      6.0347     -0.0177 ) (      27.2354      6.6664      0.0623 )
    7     1      17.2880     -0.0143     -0.0071          24.5203     -0.0045     -0.0038
          2      -0.0167     20.2691      0.8399          -0.0053     27.3579      1.3923
          3      -0.0084      0.3895     20.2181          -0.0066      0.9279     28.1124
          (      19.2584      3.5710     -0.3108 ) (      26.6636      4.4348      0.1003 )
    8     1      19.9996     -0.2451     -1.1305          27.2320     -0.2352     -1.1272
          2      -0.3543     17.9442     -2.4662          -0.3429     25.0330     -1.9137
          3      -1.0024     -2.3268     22.4613          -1.0006     -1.7883     30.3556
          (      20.1350      6.9454      0.0795 ) (      27.5402      6.8332      0.1772 )
    9     1      19.9729      0.2453      1.2014          27.2053      0.2552      1.2047
          2       0.3680     17.8690     -2.4974           0.3794     24.9579     -1.9449
          3       1.0840     -2.3845     22.4265           1.0858     -1.8460     30.3207
          (      20.0895      7.0813      0.0767 ) (      27.4946      6.9688      0.1700 )
   10     1      16.6593     -0.0335      0.0789          23.8917     -0.0236      0.0822
          2      -0.0418     18.4340     -1.5628          -0.0304     25.5228     -1.0103
          3       0.0989     -1.9275     23.4094           0.1006     -1.3891     31.3037
          (      19.5009      7.3038      0.6646 ) (      26.9061      7.6535      0.6359 )
   11     1      16.5855      0.0038     -0.0155          23.8179      0.0137     -0.0122
          2       0.0022     17.0217      1.9256           0.0136     24.1106      2.4780
          3      -0.0501      2.0217     23.8828          -0.0483      2.5602     31.7770
          (      19.1633      7.9170      0.9763 ) (      26.5685      9.1748      0.8991 )
   12     1      16.8102      0.0055      0.2045          24.0426      0.0154      0.2078
          2       0.2713     24.4272      0.6412           0.2827     31.5160      1.1937
          3       0.3756      0.3582     15.0837           0.3773      0.8966     22.9780
          (      18.7737      9.4442      0.6106 ) (      26.1789      8.8542      0.7051 )
   13     1      16.5485     -0.0208      0.0374          23.7809     -0.0109      0.0407
          2       0.0201     18.7803      0.3180           0.0315     25.8691      0.8705
          3       0.0186      0.3693     22.3504           0.0203      0.9078     30.2447
          (      19.2264      5.8350      0.2462 ) (      26.6316      6.6379      0.4231 )
   14     1      17.6154     -1.9244      0.1981          24.8478     -1.9145      0.2014
          2      -2.0659     25.1946     -0.0322          -2.0545     32.2834      0.5202
          3       0.2208      0.1448     14.8328           0.2226      0.6832     22.7270
          (      19.2142     10.8753      0.5715 ) (      26.6194     10.1807      0.6473 )
   15     1      19.9354     -0.0078      0.3840          27.1678      0.0021      0.3873
          2       0.2531     18.1739     -1.3212           0.2645     25.2628     -0.7687
          3       0.1887     -1.4524     21.7945           0.1904     -0.9139     29.6888
          (      19.9680      4.6031      0.0235 ) (      27.3731      4.7765      0.1345 )
   16     1      19.9621     -0.1125     -0.0943          27.1945     -0.1026     -0.0910
          2      -0.1040     19.1914      1.8447          -0.0926     26.2802      2.3972
          3      -0.0680      1.9492     18.1462          -0.0662      2.4877     26.0404
          (      19.0999      3.9615     -0.6332 ) (      26.5050      4.9018     -0.4152 )
   17     1      18.8794     -0.0261     -0.0144          26.1118     -0.0162     -0.0111
          2      -0.0259     19.7542     -1.0792          -0.0145     26.8431     -0.5267
          3       0.0122     -0.5135     18.4701           0.0139      0.0249     26.3644
          (      19.0346      2.0465      0.2278 ) (      26.4398      0.8393      0.6528 )
   18     1      19.9849     -0.0564     -0.3565          27.2172     -0.0465     -0.3532
          2      -0.2642     18.1996     -1.3450          -0.2528     25.2884     -0.7925
          3      -0.2247     -1.4411     21.7608          -0.2229     -0.9026     29.6550
          (      19.9817      4.5700     -0.0052 ) (      27.3869      4.7282      0.1114 )
   19     1      16.5475     -0.0321     -0.0053          23.7799     -0.0222     -0.0020
          2      -0.0318     20.2728      0.6817          -0.0204     27.3617      1.2341
          3      -0.0354     -0.2495     20.5012          -0.0336      0.2889     28.3955
          (      19.1072      4.0846     -0.7606 ) (      26.5123      5.0194     -0.2665 )
   20     1      20.4090     -1.0689     -0.7039          27.6414     -1.0590     -0.7006
          2      -1.2175     17.7198      1.8443          -1.2061     24.8087      2.3967
          3      -0.5766      1.0776     22.0939          -0.5748      1.6161     29.9882
          (      20.0743      5.8939     -0.1081 ) (      27.4794      7.0532     -0.0332 )
   21     1      20.5747      1.0189      0.6038          27.8070      1.0288      0.6071
          2       1.1199     17.8579      1.7428           1.1313     24.9468      2.2952
          3       0.4496      0.9694     22.0691           0.4513      1.5079     29.9633
          (      20.1672      5.5628     -0.1781 ) (      27.5724      6.7430     -0.0862 )
   22     1      17.2213     -0.0475      0.0643          24.4537     -0.0377      0.0676
          2      -0.0044     22.6186      0.5441           0.0070     29.7074      1.0965
          3       0.0309      0.5027     19.8500           0.0327      1.0411     27.7442
          (      19.8966      5.4941      0.0771 ) (      27.3018      5.7243      0.0137 )
   23     1      17.2899     -0.0111     -0.0715          24.5223     -0.0012     -0.0682
          2       0.0082     19.9282     -0.2526           0.0197     27.0171      0.2998
          3      -0.0399     -0.3654     20.2947          -0.0381      0.1730     28.1889
          (      19.1709      3.1826     -0.5482 ) (      26.5761      3.7141     -0.3192 )
   24     1      17.3236     -1.9696     -0.8326          24.5560     -1.9597     -0.8293
          2      -2.0612     24.8768      0.8889          -2.0498     31.9657      1.4413
          3      -0.9046      0.6906     14.8819          -0.9028      1.2291     22.7762
          (      19.0275     10.8693      0.5572 ) (      26.4326     10.3101      0.6489 )
   25     1     584.2302      0.3582      0.0195         591.4626      0.3681      0.0228
          2       0.1859    541.2217     -4.7168           0.1974    548.3105     -4.1643
          3       0.1429     -3.3115    565.4806           0.1447     -2.7730    573.3748
          (     563.6441     43.6592     -0.1706 ) (     571.0493     43.6272     -0.1923 )
   26     1     567.9845     -0.8758     -0.0740         575.2169     -0.8659     -0.0707
          2      -0.8614    527.1505     -3.0435          -0.8500    534.2394     -2.4911
          3      -0.3470    -10.5821    560.7412          -0.3452    -10.0437    568.6355
          (     551.9587     42.2012     -0.7188 ) (     559.3639     42.1213     -0.7391 )
   27     1     580.8993      0.6510     -0.2603         588.1317      0.6609     -0.2570
          2      -0.0173    568.4730    -30.8229          -0.0059    575.5619    -30.2705
          3      -0.7944    -22.2506    554.9521          -0.7926    -21.7122    562.8463
          (     568.1081     54.8098     -0.6980 ) (     575.5133     53.5592     -0.7044 )
   28     1     579.4020     -0.4854     -0.7224         586.6344     -0.4756     -0.7191
          2      -0.4883    540.4513     -3.6768          -0.4769    547.5401     -3.1243
          3      -0.2212    -12.1553    559.1135          -0.2195    -11.6168    567.0078
          (     559.6556     41.8788     -0.1690 ) (     567.0607     41.5923     -0.1744 )
   29     1     561.8209     -0.7813      0.2851         569.0533     -0.7714      0.2884
          2      -1.0316    537.0046      0.3245          -1.0202    544.0934      0.8770
          3       0.3550     20.6574    560.9915           0.3568     21.1959    568.8857
          (     553.2723     31.9009     -0.8069 ) (     560.6775     33.2255     -0.7591 )
   30     1     586.1650     -0.4109     -0.1907         593.3973     -0.4010     -0.1874
          2      -0.0310    559.9879    -39.8311          -0.0196    567.0767    -39.2787
          3      -0.6457    -36.7647    546.5960          -0.6439    -36.2262    554.4903
          (     564.2496     77.7623     -0.8455 ) (     571.6548     76.5517     -0.8521 )
   31     1    5547.2354      4.0814      2.6484        5554.4678      4.0913      2.6517
          2       2.6261   5600.1756     98.2566           2.6375   5607.2645     98.8090
          3      -1.1837    140.4066   5630.6009          -1.1819    140.9451   5638.4952
          (    5592.6707    240.7145      0.5658 ) (    5600.0758    241.8997      0.5651 )
   32     1    5609.7426     -1.3287     -0.6651        5616.9750     -1.3188     -0.6618
          2      -4.3320   5483.0799    -35.8859          -4.3206   5490.1687    -35.3334
          3       4.5898    -50.5156   5577.0712           4.5916    -49.9771   5584.9655
          (    5556.6312    144.0523     -0.7660 ) (    5564.0364    143.7260     -0.7680 )
   33     1   10265.2575      4.3079     -3.6031       10272.4899      4.3178     -3.5999
          2      11.2654  10221.1528    -67.5296          11.2768  10228.2416    -66.9772
          3      -0.0406    -92.9882  10257.3412          -0.0389    -92.4497  10265.2354
          (   10247.9171    165.4678     -0.3059 ) (   10255.3223    164.5880     -0.3044 )
   34     1   10138.9877      2.6460      1.5399       10146.2200      2.6559      1.5432
          2       3.4218  10246.6806     60.6129           3.4332  10253.7695     61.1654
          3       0.9354     56.4759  10278.7545           0.9372     57.0144  10286.6488
          (   10221.4743    184.5613      0.3156 ) (   10228.8794    185.4543      0.3229 )
```

The susceptibility's mean is -163.3. For a cell of 420.8 Å³ that is -0.644×10⁻⁶ by volume, so the sample's own field adds −(8π/3) × (-0.644) = 5.40 ppm. Atom 1's tensor without that term has the diagonal 16.43, 18.53, 22.40, whose mean is 19.12. With the term, and averaged over like atoms, H1 has 24.51 ppm. Like atoms differ by at most 0.00 ppm before they are averaged.

| Site | σ₁₁ | σ₂₂ | σ₃₃ | Isotropic |
| --- | --- | --- | --- | --- |
| H1 | 21.6 | 22.9 | 29.0 | 24.5 |
| H2 | 21.0 | 22.6 | 30.3 | 24.6 |
| H3 | 21.6 | 23.7 | 27.5 | 24.3 |
| H4 | 22.7 | 25.2 | 25.7 | 24.6 |
| H5 | 22.0 | 25.0 | 28.7 | 25.2 |
| H6 | 21.9 | 25.1 | 28.7 | 25.2 |
| H7 | 22.5 | 24.5 | 27.0 | 24.7 |
| H8 | 22.3 | 25.1 | 29.2 | 25.5 |
| H9 | 22.2 | 25.1 | 29.2 | 25.5 |
| H10 | 21.9 | 23.3 | 29.6 | 24.9 |
| H11 | 21.3 | 21.8 | 30.6 | 24.6 |
| H12 | 20.8 | 22.1 | 29.6 | 24.2 |
| H13 | 21.8 | 23.7 | 28.4 | 24.6 |
| H14 | 20.7 | 22.4 | 30.8 | 24.6 |
| H15 | 23.1 | 25.1 | 27.9 | 25.4 |
| H16 | 21.7 | 25.2 | 26.6 | 24.5 |
| H17 | 24.1 | 24.3 | 24.9 | 24.4 |
| H18 | 23.1 | 25.2 | 27.9 | 25.4 |
| H19 | 21.8 | 24.9 | 26.8 | 24.5 |
| H20 | 21.9 | 25.5 | 29.0 | 25.5 |
| H21 | 22.1 | 25.8 | 28.9 | 25.6 |
| H22 | 22.4 | 25.3 | 28.2 | 25.3 |
| H23 | 22.5 | 24.9 | 26.3 | 24.6 |
| H24 | 20.4 | 22.2 | 30.7 | 24.4 |
| Al1 | 545.8 | 571.9 | 589.4 | 569.0 |
| Al2 | 531.1 | 567.8 | 573.2 | 557.4 |
| Al3 | 540.5 | 586.1 | 594.0 | 573.5 |
| Al4 | 543.0 | 567.5 | 584.6 | 565.1 |
| Al5 | 537.8 | 567.1 | 571.1 | 558.7 |
| Al6 | 520.5 | 591.4 | 597.1 | 569.6 |
| Cs1 | 5499.9 | 5552.5 | 5741.8 | 5598.1 |
| Cs2 | 5471.7 | 5598.9 | 5615.5 | 5562.0 |
| Hg1 | 10162.7 | 10270.0 | 10327.3 | 10253.3 |
| Hg2 | 10144.1 | 10206.9 | 10329.6 | 10226.9 |

| Site | Atoms | Isotropic shielding (ppm) | Span (ppm) | Skew |
| --- | --- | --- | --- | --- |
| H1 | 1 | 24.8 ± 0.3 | 7.5 ± 0.1 | +0.38 |
| H2 | 1 | 24.2 ± 0.4 | 9.7 ± 0.4 | +0.51 |
| H3 | 1 | 24.6 ± 0.3 | 5.3 ± 0.6 | +0.47 |
| H4 | 1 | 24.7 ± 0.1 | 3.6 ± 0.6 | -0.81 |
| H5 | 1 | 25.4 ± 0.2 | 6.0 ± 0.8 | +0.23 |
| H6 | 1 | 25.4 ± 0.2 | 6.0 ± 0.8 | +0.21 |
| H7 | 1 | 24.7 ± 0.1 | 4.5 ± 0.1 | -0.04 |
| H8 | 1 | 25.2 ± 0.3 | 7.5 ± 0.6 | +0.11 |
| H9 | 1 | 25.1 ± 0.3 | 7.6 ± 0.6 | +0.09 |
| H10 | 1 | 24.6 ± 0.3 | 7.7 ± <0.1 | +0.61 |
| H11 | 1 | 24.7 ± 0.1 | 8.8 ± 0.5 | +0.90 |
| H12 | 1 | 23.7 ± 0.5 | 9.2 ± 0.4 | +0.53 |
| H13 | 1 | 24.9 ± 0.3 | 6.5 ± 0.2 | +0.09 |
| H14 | 1 | 24.2 ± 0.4 | 10.8 ± 0.6 | +0.52 |
| H15 | 1 | 25.5 ± 0.2 | 4.3 ± 0.6 | +0.27 |
| H16 | 1 | 24.5 ± <0.1 | 3.5 ± 1.4 | -0.51 |
| H17 | 1 | 24.8 ± 0.4 | 2.0 ± 1.2 | +0.94 |
| H18 | 1 | 25.5 ± 0.2 | 4.3 ± 0.5 | +0.23 |
| H19 | 1 | 24.5 ± <0.1 | 4.8 ± 0.3 | -0.43 |
| H20 | 1 | 25.3 ± 0.2 | 6.6 ± 0.5 | -0.04 |
| H21 | 1 | 25.4 ± 0.2 | 6.3 ± 0.5 | -0.09 |
| H22 | 1 | 24.9 ± 0.3 | 5.6 ± 0.1 | +0.04 |
| H23 | 1 | 24.7 ± 0.2 | 3.7 ± 0.1 | -0.85 |
| H24 | 1 | 24.0 ± 0.4 | 10.7 ± 0.5 | +0.51 |
| Al1 | 1 | 579.3 ± 10.3 | 44.6 ± 1.0 | -0.84 |
| Al2 | 1 | 573.8 ± 16.4 | 44.0 ± 1.8 | -0.24 |
| Al3 | 1 | 572.3 ± 1.2 | 43.8 ± 9.7 | -0.59 |
| Al4 | 1 | 576.8 ± 11.7 | 45.6 ± 4.0 | -0.63 |
| Al5 | 1 | 574.3 ± 15.7 | 33.0 ± 0.2 | +0.12 |
| Al6 | 1 | 573.8 ± 4.2 | 65.1 ± 11.4 | -0.75 |
| Cs1 | 1 | 5598.8 ± 0.7 | 216.3 ± 25.6 | +0.14 |
| Cs2 | 1 | 5592.9 ± 30.8 | 66.5 ± 77.3 | +0.43 |
| Hg1 | 1 | 10162.3 ± 91.0 | 182.0 ± 17.4 | -0.12 |
| Hg2 | 1 | 10117.4 ± 109.4 | 64.4 ± 121.1 | -0.31 |

### AlH3, a competing phase

Within 0.02 Å its space group is R-3c, and its cell of 8 atoms has these vectors in Å, which fix x, y and z: a₁ = (-2.1958, 3.8033, 0.0000); a₂ = (2.1958, 3.8033, 0.0000); a₃ = (-2.1958, -1.2678, -3.9137). Each atom's number in VASP's tables for this cell (a supercell has its own), its site and its fractional coordinates are:

```
  1 H1    0.75000 0.13443 0.75000
  2 H1    0.38443 0.86557 0.75000
  3 H1    0.88443 0.50000 0.25000
  4 H1    0.61557 0.13443 0.25000
  5 H1    0.25000 0.86557 0.25000
  6 H1    0.11557 0.50000 0.75000
  7 Al1   0.00000 0.00000 0.00000
  8 Al1   0.50000 0.00000 0.50000
```

| Site | Atoms in the cell | Neighbours (within 1.2 times either atom's nearest, as they are or scaled by covalent radii, with no atom but hydrogen between; a cation among anions lists only those) |
| --- | --- | --- |
| H1 | 6 | 2 Al at 1.71 Å |
| Al1 | 2 | 6 H at 1.71 Å |

The main mesh makes the crystal repeat after at least 35.1 Å, with 576 k-points. On it r²SCAN-L's least direct gap is 3.15 eV. VASP's susceptibility, in 10⁻⁶ cm³ per mole of cells, and its tensors, in ppm, are:

```
Approximate magnetic susceptibility, vGv (10^-6 cm^3/mole)
     1        -10.464489          0.000000         -0.000000
     2          0.000000        -10.524439          0.083451
     3         -0.000000          0.062523        -15.019598

CSA tensor (J. Mason, Solid State Nucl. Magn. Reson. 2, 285 (1993))
  for chemical shielding  (including the isotropic core contribution)
  BDIR labels direction of applied magnetic field (i.e. B0)
  For BDIR==1, B0 along x-axis, etc.
  Induced field listed along cartesian directions for each BDIR
 ------------------------------------------------------------------------------------------
                 EXCLUDING G=0 CONTRIBUTION              INCLUDING G=0 CONTRIBUTION
 ------------------------------------------------------------------------------------------
  ion  BDIR            X           Y           Z                X           Y           Z
          (   iso_shield        span        skew ) (   iso_shield        span        skew )
 ------------------------------------------------------------------------------------------
    1     1      22.6812     -0.7314      1.2607          26.3464     -0.7314      1.2607
          2      -0.7313     21.8369     -0.7277          -0.7313     25.5191     -0.7388
          3       1.0755     -0.6209     22.5723           1.0755     -0.6224     27.2290
          (      22.3635      2.7979      0.9652 ) (      26.3648      3.2795      0.6722 )
    2     1      21.4149      0.0000      0.0000          25.0801      0.0000      0.0000
          2       0.0000     23.1038      1.4560           0.0000     26.7860      1.4450
          3       0.0000      1.2424     22.5722           0.0000      1.2408     27.2289
          (      22.3636      2.7983      0.9657 ) (      26.3650      3.2884      0.6556 )
    3     1      22.6812      0.7314     -1.2607          26.3464      0.7314     -1.2607
          2       0.7313     21.8369     -0.7277           0.7313     25.5191     -0.7388
          3      -1.0755     -0.6209     22.5723          -1.0755     -0.6224     27.2290
          (      22.3635      2.7979      0.9652 ) (      26.3648      3.2795      0.6722 )
    4     1      21.4149      0.0000      0.0000          25.0801      0.0000      0.0000
          2       0.0000     23.1038      1.4560           0.0000     26.7860      1.4450
          3       0.0000      1.2424     22.5722           0.0000      1.2408     27.2289
          (      22.3636      2.7983      0.9657 ) (      26.3650      3.2884      0.6556 )
    5     1      22.6812     -0.7314      1.2607          26.3464     -0.7314      1.2607
          2      -0.7313     21.8369     -0.7277          -0.7313     25.5191     -0.7388
          3       1.0755     -0.6209     22.5723           1.0755     -0.6224     27.2290
          (      22.3635      2.7979      0.9652 ) (      26.3648      3.2795      0.6722 )
    6     1      22.6812      0.7314     -1.2607          26.3464      0.7314     -1.2607
          2       0.7313     21.8369     -0.7277           0.7313     25.5191     -0.7388
          3      -1.0755     -0.6209     22.5723          -1.0755     -0.6224     27.2290
          (      22.3635      2.7979      0.9652 ) (      26.3648      3.2795      0.6722 )
    7     1     601.9050      9.5112     -0.0185         605.5702      9.5112     -0.0185
          2      -9.5004    601.7208      0.0047          -9.5004    605.4030     -0.0064
          3      -0.0218      0.0233    574.2694          -0.0218      0.0217    578.9261
          (     592.6317     27.6358     -0.9866 ) (     596.6331     26.6443     -0.9874 )
    8     1     601.9050     -9.5112      0.0185         605.5702     -9.5112      0.0185
          2       9.5004    601.7208      0.0047           9.5004    605.4030     -0.0064
          3       0.0218      0.0233    574.2694           0.0218      0.0217    578.9261
          (     592.6317     27.6358     -0.9866 ) (     596.6331     26.6443     -0.9874 )
```

The susceptibility's mean is -12.0. For a cell of 65.4 Å³ that is -0.305×10⁻⁶ by volume, so the sample's own field adds −(8π/3) × (-0.305) = 2.55 ppm. Atom 1's tensor without that term has the diagonal 22.68, 21.84, 22.57, whose mean is 22.36. With the term, and averaged over like atoms, H1 has 24.92 ppm. Like atoms differ by at most 0.00 ppm before they are averaged.

| Site | σ₁₁ | σ₂₂ | σ₃₃ | Isotropic |
| --- | --- | --- | --- | --- |
| H1 | 23.6 | 24.2 | 26.9 | 24.9 |
| Al1 | 577.5 | 604.0 | 604.0 | 595.2 |

The coarser mesh makes the crystal repeat after at least 23.5 Å, with 216 k-points. On it r²SCAN-L's least direct gap is 3.36 eV. VASP's susceptibility, in 10⁻⁶ cm³ per mole of cells, and its tensors, in ppm, are:

```
Approximate magnetic susceptibility, vGv (10^-6 cm^3/mole)
     1        -10.277531          0.000000          0.000000
     2          0.000000         -9.947327          0.041986
     3          0.000000          0.257246        -14.000973

CSA tensor (J. Mason, Solid State Nucl. Magn. Reson. 2, 285 (1993))
  for chemical shielding  (including the isotropic core contribution)
  BDIR labels direction of applied magnetic field (i.e. B0)
  For BDIR==1, B0 along x-axis, etc.
  Induced field listed along cartesian directions for each BDIR
 ------------------------------------------------------------------------------------------
                 EXCLUDING G=0 CONTRIBUTION              INCLUDING G=0 CONTRIBUTION
 ------------------------------------------------------------------------------------------
  ion  BDIR            X           Y           Z                X           Y           Z
          (   iso_shield        span        skew ) (   iso_shield        span        skew )
 ------------------------------------------------------------------------------------------
    1     1      22.6771     -0.7313      1.2646          26.3194     -0.7313      1.2646
          2      -0.7307     21.8342     -0.7303          -0.7307     25.4086     -0.7341
          3       1.0750     -0.6222     22.5727           1.0750     -0.6557     27.0289
          (      22.3613      2.8008      0.9660 ) (      26.2523      3.2448      0.6863 )
    2     1      21.4099      0.0000     -0.0000          25.0523      0.0000     -0.0000
          2       0.0000     23.0997      1.4603           0.0000     26.6741      1.4566
          3      -0.0000      1.2438     22.5685          -0.0000      1.2103     27.0247
          (      22.3594      2.8021      0.9670 ) (      26.2504      3.1420      0.7121 )
    3     1      22.6771      0.7313     -1.2646          26.3194      0.7313     -1.2646
          2       0.7307     21.8342     -0.7303           0.7307     25.4086     -0.7341
          3      -1.0750     -0.6222     22.5727          -1.0750     -0.6557     27.0289
          (      22.3613      2.8008      0.9660 ) (      26.2523      3.2448      0.6863 )
    4     1      21.4099      0.0000     -0.0000          25.0523      0.0000     -0.0000
          2       0.0000     23.0997      1.4603           0.0000     26.6741      1.4566
          3      -0.0000      1.2438     22.5685          -0.0000      1.2103     27.0247
          (      22.3594      2.8021      0.9670 ) (      26.2504      3.1420      0.7121 )
    5     1      22.6771     -0.7313      1.2646          26.3194     -0.7313      1.2646
          2      -0.7307     21.8342     -0.7303          -0.7307     25.4086     -0.7341
          3       1.0750     -0.6222     22.5727           1.0750     -0.6557     27.0289
          (      22.3613      2.8008      0.9660 ) (      26.2523      3.2448      0.6863 )
    6     1      22.6771      0.7313     -1.2646          26.3194      0.7313     -1.2646
          2       0.7307     21.8342     -0.7303           0.7307     25.4086     -0.7341
          3      -1.0750     -0.6222     22.5727          -1.0750     -0.6557     27.0289
          (      22.3613      2.8008      0.9660 ) (      26.2523      3.2448      0.6863 )
    7     1     602.5419      9.6783     -0.0086         606.1843      9.6783     -0.0086
          2      -9.6762    601.8967      0.0891          -9.6762    605.4711      0.0853
          3       0.0218      0.0481    574.7724           0.0218      0.0146    579.2287
          (     593.0704     27.7697     -0.9535 ) (     596.9614     26.9557     -0.9471 )
    8     1     602.5419     -9.6783      0.0086         606.1843     -9.6783      0.0086
          2       9.6762    601.8967      0.0891           9.6762    605.4711      0.0853
          3      -0.0218      0.0481    574.7724          -0.0218      0.0146    579.2287
          (     593.0704     27.7697     -0.9535 ) (     596.9614     26.9557     -0.9471 )
```

The susceptibility's mean is -11.4. For a cell of 65.4 Å³ that is -0.290×10⁻⁶ by volume, so the sample's own field adds −(8π/3) × (-0.290) = 2.43 ppm. Atom 1's tensor without that term has the diagonal 22.68, 21.83, 22.57, whose mean is 22.36. With the term, and averaged over like atoms, H1 has 24.79 ppm. Like atoms differ by at most 0.00 ppm before they are averaged.

| Site | σ₁₁ | σ₂₂ | σ₃₃ | Isotropic |
| --- | --- | --- | --- | --- |
| H1 | 23.6 | 24.0 | 26.8 | 24.8 |
| Al1 | 577.8 | 604.4 | 604.4 | 595.5 |

| Site | Atoms | Isotropic shielding (ppm) | Span (ppm) | Skew |
| --- | --- | --- | --- | --- |
| H1 | 6 | 24.9 ± 0.1 | 3.3 ± 0.1 | +0.67 |
| Al1 | 2 | 595.2 ± 0.3 | 26.6 ± <0.1 | -1.00 |

### CsAlH4, a competing phase

Within 0.02 Å its space group is I41/amd, and its cell of 12 atoms has these vectors in Å, which fix x, y and z: a₁ = (0.0000, -5.5670, 0.0000); a₂ = (-5.5670, 0.0000, 0.0000); a₃ = (2.7835, -2.7835, -7.0957). Each atom's number in VASP's tables for this cell (a supercell has its own), its site and its fractional coordinates are:

```
  1 H1    0.56416 0.19413 0.87168
  2 H1    0.07245 0.18584 0.37168
  3 H1    0.55587 0.18584 0.37168
  4 H1    0.56416 0.67755 0.87168
  5 H1    0.18584 0.07245 0.62832
  6 H1    0.19413 0.56416 0.12832
  7 H1    0.67755 0.56416 0.12832
  8 H1    0.18584 0.55587 0.62832
  9 Al1   0.25000 0.25000 0.50000
 10 Al1   0.50000 0.50000 0.00000
 11 Cs1   0.75000 0.75000 0.50000
 12 Cs1   0.00000 0.00000 0.00000
```

| Site | Atoms in the cell | Neighbours (within 1.2 times either atom's nearest, as they are or scaled by covalent radii, with no atom but hydrogen between; a cation among anions lists only those) |
| --- | --- | --- |
| H1 | 8 | 1 Al at 1.62 Å; 3 Cs at 3.00–3.26 Å |
| Al1 | 2 | 4 H at 1.62 Å |
| Cs1 | 2 | 12 H at 3.00–3.26 Å |

The main mesh makes the crystal repeat after at least 27.8 Å, with 100 k-points. On it r²SCAN-L's least direct gap is 4.80 eV. VASP's susceptibility, in 10⁻⁶ cm³ per mole of cells, and its tensors, in ppm, are:

```
Approximate magnetic susceptibility, vGv (10^-6 cm^3/mole)
     1        -83.033482          0.000000          0.000000
     2          0.000000        -83.033482         -0.000000
     3          0.000000         -0.000000        -84.974399

CSA tensor (J. Mason, Solid State Nucl. Magn. Reson. 2, 285 (1993))
  for chemical shielding  (including the isotropic core contribution)
  BDIR labels direction of applied magnetic field (i.e. B0)
  For BDIR==1, B0 along x-axis, etc.
  Induced field listed along cartesian directions for each BDIR
 ------------------------------------------------------------------------------------------
                 EXCLUDING G=0 CONTRIBUTION              INCLUDING G=0 CONTRIBUTION
 ------------------------------------------------------------------------------------------
  ion  BDIR            X           Y           Z                X           Y           Z
          (   iso_shield        span        skew ) (   iso_shield        span        skew )
 ------------------------------------------------------------------------------------------
    1     1      21.4323      0.0000      2.0211          28.7288      0.0000      2.0211
          2       0.0000     21.3680      0.0000           0.0000     28.6645      0.0000
          3       2.2000      0.0000     21.6477           2.2000      0.0000     29.0715
          (      21.4827      4.2267      0.0814 ) (      28.8216      4.2351      0.1113 )
    2     1      21.3680     -0.0000     -0.0000          28.6645     -0.0000     -0.0000
          2      -0.0000     21.4323      2.0211          -0.0000     28.7288      2.0211
          3      -0.0000      2.2000     21.6477          -0.0000      2.2000     29.0715
          (      21.4827      4.2267      0.0814 ) (      28.8216      4.2351      0.1113 )
    3     1      21.3680      0.0000     -0.0000          28.6645      0.0000     -0.0000
          2       0.0000     21.4323     -2.0211           0.0000     28.7288     -2.0211
          3      -0.0000     -2.2000     21.6477          -0.0000     -2.2000     29.0715
          (      21.4827      4.2267      0.0814 ) (      28.8216      4.2351      0.1113 )
    4     1      21.4323     -0.0000     -2.0211          28.7288     -0.0000     -2.0211
          2      -0.0000     21.3680      0.0000          -0.0000     28.6645      0.0000
          3      -2.2000      0.0000     21.6477          -2.2000      0.0000     29.0715
          (      21.4827      4.2267      0.0814 ) (      28.8216      4.2351      0.1113 )
    5     1      21.4323     -0.0000     -2.0211          28.7288     -0.0000     -2.0211
          2      -0.0000     21.3680      0.0000          -0.0000     28.6645      0.0000
          3      -2.2000      0.0000     21.6477          -2.2000      0.0000     29.0715
          (      21.4827      4.2267      0.0814 ) (      28.8216      4.2351      0.1113 )
    6     1      21.3680      0.0000     -0.0000          28.6645      0.0000     -0.0000
          2       0.0000     21.4323     -2.0211           0.0000     28.7288     -2.0211
          3      -0.0000     -2.2000     21.6477          -0.0000     -2.2000     29.0715
          (      21.4827      4.2267      0.0814 ) (      28.8216      4.2351      0.1113 )
    7     1      21.3680     -0.0000     -0.0000          28.6645     -0.0000     -0.0000
          2      -0.0000     21.4323      2.0211          -0.0000     28.7288      2.0211
          3      -0.0000      2.2000     21.6477          -0.0000      2.2000     29.0715
          (      21.4827      4.2267      0.0814 ) (      28.8216      4.2351      0.1113 )
    8     1      21.4323      0.0000      2.0211          28.7288      0.0000      2.0211
          2       0.0000     21.3680      0.0000           0.0000     28.6645      0.0000
          3       2.2000      0.0000     21.6477           2.2000      0.0000     29.0715
          (      21.4827      4.2267      0.0814 ) (      28.8216      4.2351      0.1113 )
    9     1     477.1640      0.0000     -0.0000         484.4605      0.0000     -0.0000
          2       0.0000    477.1640      0.0000           0.0000    484.4605      0.0000
          3       0.0000      0.0000    470.2882          -0.0000      0.0000    477.7120
          (     474.8721      6.8758     -1.0000 ) (     482.2110      6.7485     -1.0000 )
   10     1     477.1640      0.0000     -0.0000         484.4605      0.0000     -0.0000
          2       0.0000    477.1640      0.0000           0.0000    484.4605      0.0000
          3      -0.0000      0.0000    470.2882          -0.0000      0.0000    477.7120
          (     474.8721      6.8758     -1.0000 ) (     482.2110      6.7485     -1.0000 )
   11     1    5545.4009      0.0000      0.0000        5552.6974      0.0000      0.0000
          2       0.0000   5545.4009     -0.0000           0.0000   5552.6974     -0.0000
          3       0.0000     -0.0000   5586.4012           0.0000     -0.0000   5593.8250
          (    5559.0677     41.0003      1.0000 ) (    5566.4066     41.1276      1.0000 )
   12     1    5545.4009      0.0000      0.0000        5552.6974      0.0000      0.0000
          2       0.0000   5545.4009     -0.0000           0.0000   5552.6974     -0.0000
          3       0.0000     -0.0000   5586.4012           0.0000     -0.0000   5593.8250
          (    5559.0677     41.0003      1.0000 ) (    5566.4066     41.1276      1.0000 )
```

The susceptibility's mean is -83.7. For a cell of 219.9 Å³ that is -0.632×10⁻⁶ by volume, so the sample's own field adds −(8π/3) × (-0.632) = 5.29 ppm. Atom 1's tensor without that term has the diagonal 21.43, 21.37, 21.65, whose mean is 21.48. With the term, and averaged over like atoms, H1 has 26.78 ppm. Like atoms differ by at most 0.00 ppm before they are averaged.

| Site | σ₁₁ | σ₂₂ | σ₃₃ | Isotropic |
| --- | --- | --- | --- | --- |
| H1 | 24.7 | 26.6 | 29.0 | 26.8 |
| Al1 | 475.7 | 482.4 | 482.4 | 480.2 |
| Cs1 | 5550.7 | 5550.7 | 5591.8 | 5564.4 |

The coarser mesh makes the crystal repeat after at least 22.3 Å, with 64 k-points. On it r²SCAN-L's least direct gap is 4.88 eV. VASP's susceptibility, in 10⁻⁶ cm³ per mole of cells, and its tensors, in ppm, are:

```
Approximate magnetic susceptibility, vGv (10^-6 cm^3/mole)
     1        -83.382446          0.000000          0.000000
     2          0.000000        -83.382446         -0.000000
     3          0.000000         -0.000000        -84.862964

CSA tensor (J. Mason, Solid State Nucl. Magn. Reson. 2, 285 (1993))
  for chemical shielding  (including the isotropic core contribution)
  BDIR labels direction of applied magnetic field (i.e. B0)
  For BDIR==1, B0 along x-axis, etc.
  Induced field listed along cartesian directions for each BDIR
 ------------------------------------------------------------------------------------------
                 EXCLUDING G=0 CONTRIBUTION              INCLUDING G=0 CONTRIBUTION
 ------------------------------------------------------------------------------------------
  ion  BDIR            X           Y           Z                X           Y           Z
          (   iso_shield        span        skew ) (   iso_shield        span        skew )
 ------------------------------------------------------------------------------------------
    1     1      21.4319      0.0000      2.0218          28.7309      0.0000      2.0218
          2       0.0000     21.3677      0.0000           0.0000     28.6667      0.0000
          3       2.1997      0.0000     21.6467           2.1997      0.0000     29.0447
          (      21.4821      4.2269      0.0812 ) (      28.8141      4.2331      0.1044 )
    2     1      21.3677     -0.0000     -0.0000          28.6667     -0.0000     -0.0000
          2      -0.0000     21.4319      2.0218          -0.0000     28.7309      2.0218
          3      -0.0000      2.1997     21.6467          -0.0000      2.1997     29.0447
          (      21.4821      4.2269      0.0812 ) (      28.8141      4.2331      0.1044 )
    3     1      21.3677      0.0000     -0.0000          28.6667      0.0000     -0.0000
          2       0.0000     21.4319     -2.0218           0.0000     28.7309     -2.0218
          3      -0.0000     -2.1997     21.6467          -0.0000     -2.1997     29.0447
          (      21.4821      4.2269      0.0812 ) (      28.8141      4.2331      0.1044 )
    4     1      21.4319     -0.0000     -2.0218          28.7309     -0.0000     -2.0218
          2      -0.0000     21.3677      0.0000          -0.0000     28.6667      0.0000
          3      -2.1997      0.0000     21.6467          -2.1997      0.0000     29.0447
          (      21.4821      4.2269      0.0812 ) (      28.8141      4.2331      0.1044 )
    5     1      21.4319     -0.0000     -2.0218          28.7309     -0.0000     -2.0218
          2      -0.0000     21.3677      0.0000          -0.0000     28.6667      0.0000
          3      -2.1997      0.0000     21.6467          -2.1997      0.0000     29.0447
          (      21.4821      4.2269      0.0812 ) (      28.8141      4.2331      0.1044 )
    6     1      21.3677      0.0000     -0.0000          28.6667      0.0000     -0.0000
          2       0.0000     21.4319     -2.0218           0.0000     28.7309     -2.0218
          3      -0.0000     -2.1997     21.6467          -0.0000     -2.1997     29.0447
          (      21.4821      4.2269      0.0812 ) (      28.8141      4.2331      0.1044 )
    7     1      21.3677     -0.0000     -0.0000          28.6667     -0.0000     -0.0000
          2      -0.0000     21.4319      2.0218          -0.0000     28.7309      2.0218
          3      -0.0000      2.1997     21.6467          -0.0000      2.1997     29.0447
          (      21.4821      4.2269      0.0812 ) (      28.8141      4.2331      0.1044 )
    8     1      21.4319      0.0000      2.0218          28.7309      0.0000      2.0218
          2       0.0000     21.3677      0.0000           0.0000     28.6667      0.0000
          3       2.1997      0.0000     21.6467           2.1997      0.0000     29.0447
          (      21.4821      4.2269      0.0812 ) (      28.8141      4.2331      0.1044 )
    9     1     477.5246      0.0000     -0.0000         484.8236      0.0000     -0.0000
          2       0.0000    477.5246      0.0000           0.0000    484.8236      0.0000
          3       0.0000      0.0000    470.4404          -0.0000      0.0000    477.8384
          (     475.1632      7.0842     -1.0000 ) (     482.4952      6.9852     -1.0000 )
   10     1     477.5246      0.0000     -0.0000         484.8236      0.0000     -0.0000
          2       0.0000    477.5246      0.0000           0.0000    484.8236      0.0000
          3       0.0000      0.0000    470.4404          -0.0000      0.0000    477.8384
          (     475.1632      7.0842     -1.0000 ) (     482.4952      6.9852     -1.0000 )
   11     1    5545.4610      0.0000      0.0000        5552.7600      0.0000      0.0000
          2      -0.0000   5545.4610     -0.0000          -0.0000   5552.7600     -0.0000
          3       0.0000     -0.0000   5587.0981           0.0000     -0.0000   5594.4960
          (    5559.3400     41.6371      1.0000 ) (    5566.6720     41.7361      1.0000 )
   12     1    5545.4610      0.0000      0.0000        5552.7600      0.0000      0.0000
          2      -0.0000   5545.4610     -0.0000          -0.0000   5552.7600     -0.0000
          3       0.0000     -0.0000   5587.0981           0.0000     -0.0000   5594.4960
          (    5559.3400     41.6371      1.0000 ) (    5566.6720     41.7361      1.0000 )
```

The susceptibility's mean is -83.9. For a cell of 219.9 Å³ that is -0.633×10⁻⁶ by volume, so the sample's own field adds −(8π/3) × (-0.633) = 5.31 ppm. Atom 1's tensor without that term has the diagonal 21.43, 21.37, 21.65, whose mean is 21.48. With the term, and averaged over like atoms, H1 has 26.79 ppm. Like atoms differ by at most 0.00 ppm before they are averaged.

| Site | σ₁₁ | σ₂₂ | σ₃₃ | Isotropic |
| --- | --- | --- | --- | --- |
| H1 | 24.7 | 26.6 | 29.0 | 26.8 |
| Al1 | 475.8 | 482.8 | 482.8 | 480.5 |
| Cs1 | 5550.7 | 5550.7 | 5592.5 | 5564.6 |

| Site | Atoms | Isotropic shielding (ppm) | Span (ppm) | Skew |
| --- | --- | --- | --- | --- |
| H1 | 8 | 26.8 ± <0.1 | 4.2 ± <0.1 | +0.11 |
| Al1 | 2 | 480.2 ± 0.3 | 6.8 ± 0.2 | -1.00 |
| Cs1 | 2 | 5564.4 ± 0.3 | 41.1 ± 0.6 | +1.00 |

### H2, a competing phase

It has no shieldings, since the electrons didn't settle.

### Hg, a competing phase

It has no shieldings, since it has next to no gap in r²SCAN.

### Shifts

H's mean shielding in AlH3 is 24.9 ppm, so H1 has a shift of 24.9 − (24.8) = +0.1 ppm. The others follow in the same way.

| Element | Reference | Its mean shielding (ppm) |
| --- | --- | --- |
| H | AlH3 | 24.9 |
| Al | AlH3 | 595.2 |
| Cs | CsAlH4 | 5564.4 |

| Phase | Site | Reference | Shift (ppm) |
| --- | --- | --- | --- |
| F1-1 | H1 | AlH3 | +0.1 ± 0.2 |
| F1-1 | H2 | AlH3 | +0.7 ± 0.5 |
| F1-1 | H3 | AlH3 | +0.3 ± 0.2 |
| F1-1 | H4 | AlH3 | +0.2 ± <0.1 |
| F1-1 | H5 | AlH3 | -0.5 ± 0.1 |
| F1-1 | H6 | AlH3 | -0.5 ± 0.1 |
| F1-1 | H7 | AlH3 | +0.2 ± 0.1 |
| F1-1 | H8 | AlH3 | -0.3 ± 0.4 |
| F1-1 | H9 | AlH3 | -0.2 ± 0.5 |
| F1-1 | H10 | AlH3 | +0.3 ± 0.4 |
| F1-1 | H11 | AlH3 | +0.3 ± <0.1 |
| F1-1 | H12 | AlH3 | +1.2 ± 0.6 |
| F1-1 | H13 | AlH3 | +0.0 ± 0.2 |
| F1-1 | H14 | AlH3 | +0.7 ± 0.5 |
| F1-1 | H15 | AlH3 | -0.6 ± <0.1 |
| F1-1 | H16 | AlH3 | +0.4 ± 0.1 |
| F1-1 | H17 | AlH3 | +0.1 ± 0.3 |
| F1-1 | H18 | AlH3 | -0.6 ± <0.1 |
| F1-1 | H19 | AlH3 | +0.4 ± 0.1 |
| F1-1 | H20 | AlH3 | -0.4 ± 0.3 |
| F1-1 | H21 | AlH3 | -0.5 ± 0.3 |
| F1-1 | H22 | AlH3 | +0.0 ± 0.5 |
| F1-1 | H23 | AlH3 | +0.2 ± 0.1 |
| F1-1 | H24 | AlH3 | +0.9 ± 0.6 |
| CsAlH4 | H1 | AlH3 | -1.9 ± 0.1 |
| F1-1 | Al1 | AlH3 | +15.8 ± 10.6 |
| F1-1 | Al2 | AlH3 | +21.4 ± 16.8 |
| F1-1 | Al3 | AlH3 | +22.9 ± 0.9 |
| F1-1 | Al4 | AlH3 | +18.4 ± 12.0 |
| F1-1 | Al5 | AlH3 | +20.8 ± 16.0 |
| F1-1 | Al6 | AlH3 | +21.4 ± 4.5 |
| CsAlH4 | Al1 | AlH3 | +115.0 ± <0.1 |
| F1-1 | Cs1 | CsAlH4 | -34.4 ± 1.0 |
| F1-1 | Cs2 | CsAlH4 | -28.5 ± 31.1 |

### Pictures

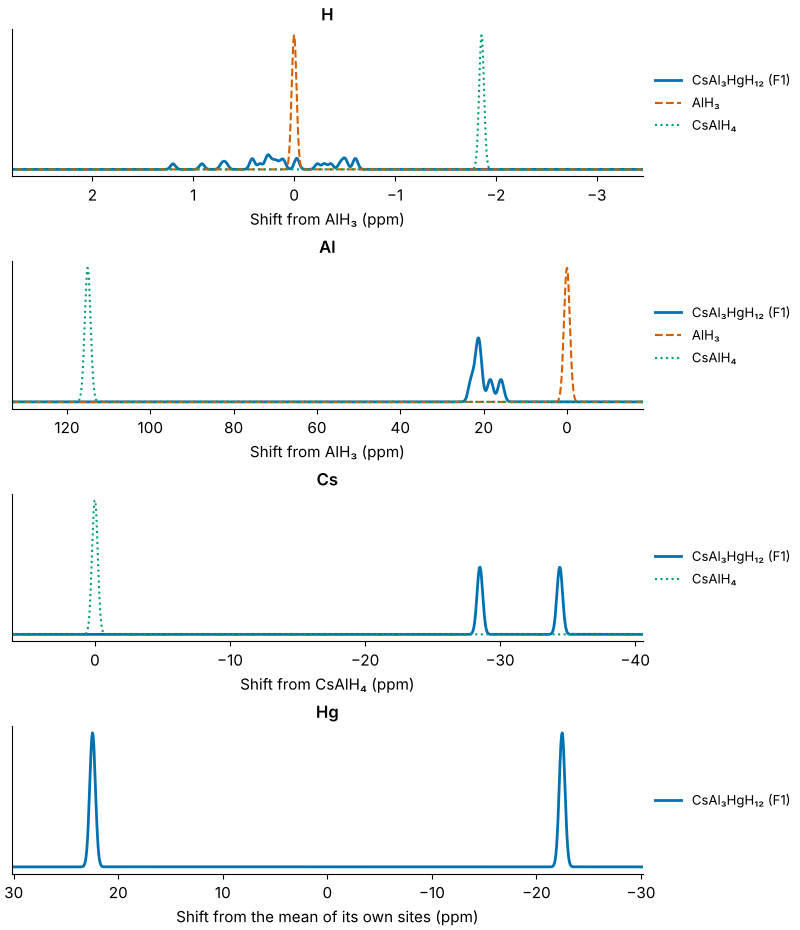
The isotropic NMR lines of CsAl3HgH12 (F1) and of its competing phases, as fast spinning would leave them, in r²SCAN-L. Areas follow the numbers of atoms. The widths are only for drawing, and quadrupolar shifts and broadening are left out.

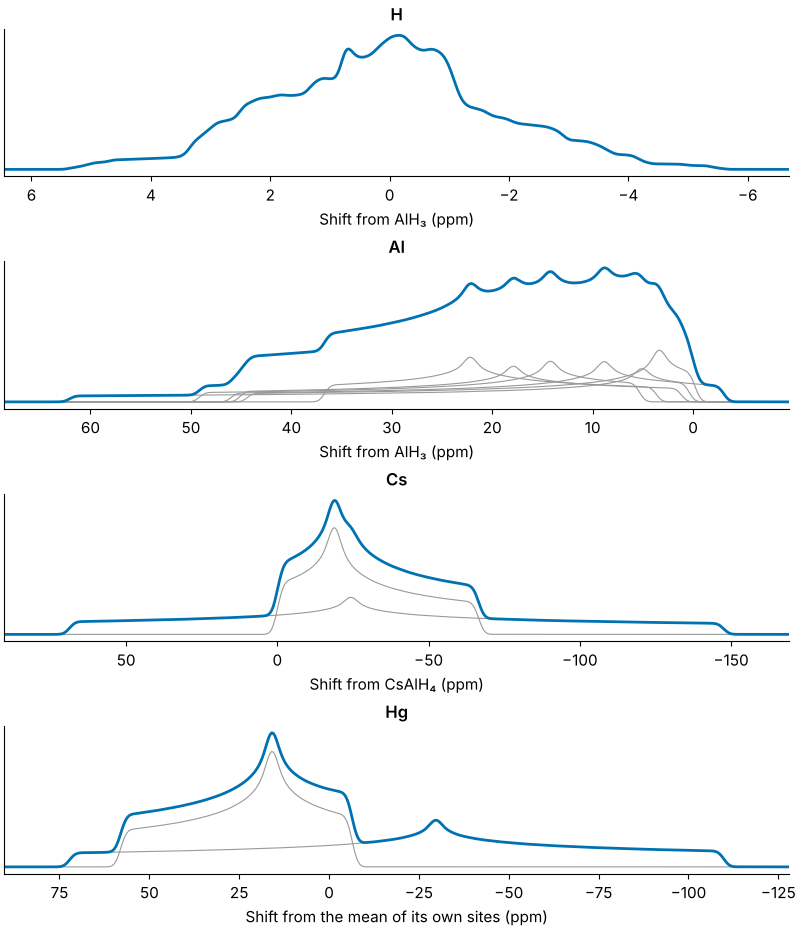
The lines of a powder of CsAl3HgH12 (F1-1) at rest, from the shieldings' anisotropy alone. Thick lines are the sums, and thin ones single sites. Quadrupolar and dipolar broadening are left out.

### Wall times

Each is the whole time from the start to the converged result. Like runs can differ several times over from one machine to another.

```
VASP, r²SCAN-L, NMR shieldings, CsAl3HgH12 (F1-1), 34 atoms, 600 eV, 18 k-points: 39.8 min on 16 virtual CPU cores (AMD EPYC)
VASP, r²SCAN-L, NMR shieldings, CsAl3HgH12 (F1-1), 34 atoms, 600 eV, 8 k-points: 26.2 min on 16 virtual CPU cores (AMD EPYC)
VASP, r²SCAN-L, NMR shieldings, AlH3, 8 atoms, 600 eV, 576 k-points: 9.7 min on 16 virtual CPU cores (AMD EPYC)
VASP, r²SCAN-L, NMR shieldings, AlH3, 8 atoms, 600 eV, 216 k-points: 4.0 min on 16 virtual CPU cores (Intel(R) Xeon(R) Processor @ 2.80GHz)
VASP, r²SCAN-L, NMR shieldings, CsAlH4, 12 atoms, 600 eV, 100 k-points: 5.3 min on 16 virtual CPU cores (Intel(R) Xeon(R) Processor @ 2.80GHz)
VASP, r²SCAN-L, NMR shieldings, CsAlH4, 12 atoms, 600 eV, 64 k-points: 4.5 min on 16 virtual CPU cores (Intel(R) Xeon(R) Processor)
```

## Field gradients at the nuclei of CsAl3HgH12, polymorph F1

A nucleus with a spin above 1/2 isn't spherical, so its energy depends on its direction in the gradient of the electric field at its site. That gradient is a traceless tensor, zero at a cubic site, and comes mostly from the atom's own p and d electrons close to the nucleus. It is therefore a sensitive mark of how a site is bonded. Its principal values are ordered so that |Vxx| ≤ |Vyy| ≤ |Vzz|, and it is described by Vzz and the asymmetry η = |Vxx − Vyy|/|Vzz|. The sign of Vzz means little where η is near 1.

VASP finds the tensor from the all-electron density that the PAW method rebuilds inside each atom. The structures are held as they were relaxed in r²SCAN+rVV10, and the dispersion term, which hardly touches the density, is left out here. Each run is made in r²SCAN and again in LAK, a meta-GGA of another design, and the difference is the error bar. Each functional has its own zero of total energy, so the two energies can't be compared. The bar shows how far a value hangs on the functional, and leaves out the error of the structure, vibrations and spin–orbit coupling. Like atoms' values are averaged. A gradient under 0.005×10²¹ V/m² is within the numerical noise, and gets no η or coupling. 

The coupling C_Q = eQVzz/h sets the levels of H = h C_Q [3Iz² − I(I + 1) + η(Ix² − Iy²)]/(4I(2I − 1)), whose transitions in no magnetic field are the lines of quadrupole resonance. Nuclear constants, which are inputs: ²H, spin 1, Q = 2.858 mb; ²⁷Al, spin 5/2, Q = 146.6 mb; ¹³³Cs, spin 7/2, Q = -3.43 mb; ²⁰¹Hg, spin 3/2, Q = 387 mb.

Ordering of polymorph F1: F1-1, P1, 34 atoms, standing for orderings with 96% of the polymorph's weight at 300 K. Taken as metals: Hg.

For reference, AlH3, CsAlH4, H2 and Hg are relaxed in the same way and put through the same calculation. They made up the lowest mixture of competing phases at 0 K in the learned potential of the structure search. DFT may favour another mixture, so a sample that split could hold other phases, with other spectra.

### CsAl3HgH12, polymorph F1, ordering F1-1

Within 0.02 Å its space group is P1, and its cell of 34 atoms has these vectors in Å, which fix x, y and z: a₁ = (5.8222, 0.0028, 0.0021); a₂ = (0.0124, 7.8691, -0.0092); a₃ = (0.0254, 1.4050, 9.1827). Each atom's number in VASP's tables for this cell (a supercell has its own), its site and its fractional coordinates are:

```
  1 H1    0.50008 0.41520 0.16137
  2 H2    0.26421 0.68435 0.71499
  3 H3    0.49975 0.17358 0.37619
  4 H4    0.00338 0.97012 0.79027
  5 H5    0.20095 0.19918 0.19078
  6 H6    0.79988 0.19914 0.19098
  7 H7    0.99991 0.46733 0.20463
  8 H8    0.29886 0.93624 0.97938
  9 H9    0.70238 0.93630 0.97899
 10 H10   0.00080 0.16416 0.97000
 11 H11   0.50135 0.21643 0.00753
 12 H12   0.21976 0.77149 0.72531
 13 H13   0.99940 0.91484 0.16133
 14 H14   0.78147 0.69721 0.68925
 15 H15   0.29911 0.69873 0.18870
 16 H16   0.49924 0.45188 0.79078
 17 H17   0.99880 0.67367 0.37543
 18 H18   0.70062 0.69855 0.18869
 19 H19   0.49976 0.96585 0.20427
 20 H20   0.79927 0.43499 0.97863
 21 H21   0.20203 0.43525 0.97905
 22 H22   0.50175 0.66394 0.96599
 23 H23   0.00084 0.71779 0.00530
 24 H24   0.70848 0.77381 0.69780
 25 Al1   0.50043 0.18956 0.19600
 26 Al2   0.00058 0.94321 0.96796
 27 Al3   0.00051 0.31826 0.08292
 28 Al4   0.99977 0.69016 0.19445
 29 Al5   0.50062 0.44331 0.96814
 30 Al6   0.50037 0.81694 0.08025
 31 Cs1   0.00246 0.01862 0.46490
 32 Cs2   0.49707 0.52672 0.46137
 33 Hg1   0.99630 0.35945 0.69775
 34 Hg2   0.50071 0.11450 0.72135
```

(This table is printed above, under “NMR shieldings of CsAl3HgH12, polymorph F1”.)

The main run is in r²SCAN, on a 4×3×3 mesh of k-points. Its settings, its last cycles and its gradients are:

```
ENCUT = 600
LASPH = True
EDIFF = 6.799999999999999e-06
ISMEAR = 0
SIGMA = 0.03
METAGGA = R2SCAN
LEFG = True

       N       E                     dE             d eps       ncg     rms          rms(c)
DAV:   7    -0.279182178660E+03   -0.14280E-03   -0.14533E-04  4000   0.640E-02    0.547E-02
DAV:   8    -0.279182149078E+03    0.29583E-04   -0.50013E-05  4024   0.415E-02    0.240E-02
DAV:   9    -0.279182142841E+03    0.62368E-05   -0.76172E-06  2632   0.195E-02
   1 F= -.27918214E+03 E0= -.27918214E+03  d E =-.208268E-75

Electric field gradients (V/A^2)
---------------------------------------------------------------------
 ion       V_xx      V_yy      V_zz      V_xy      V_xz      V_yz
---------------------------------------------------------------------
   1      -5.838     2.476     3.362    -0.001     0.005    -2.091
   2     -10.112    24.257   -14.144   -14.595    -2.460     6.133
   3      -3.720    -3.572     7.292     0.010    -0.015     1.111
   4      -4.697    -4.568     9.265    -0.087    -0.135     0.467
   5       8.057    -4.920    -3.137    -3.805     4.299    -2.974
   6       8.062    -4.911    -3.151     3.817    -4.282    -2.966
   7      -6.603     9.540    -2.937     0.017     0.006     4.484
   8       8.846    -4.891    -3.955    -4.253     5.196    -2.866
   9       8.847    -4.887    -3.959     4.237    -5.140    -2.853
  10      -7.044    10.368    -3.324     0.042     0.016     5.398
  11      -5.932     1.894     4.038    -0.009    -0.002    -2.639
  12      -9.971    24.169   -14.198   -14.386    -1.491     4.434
  13      -5.892     2.623     3.269     0.005    -0.006    -2.096
  14      -0.791    15.476   -14.685   -21.246    -2.883     4.442
  15       8.082    -5.013    -3.069     3.717    -4.327    -2.943
  16      -4.572    -4.319     8.891    -0.043     0.127     1.261
  17      -3.667    -3.578     7.245     0.003     0.007     1.194
  18       8.112    -5.029    -3.083    -3.720     4.366    -2.960
  19      -6.365     9.102    -2.737     0.044    -0.002     4.344
  20       8.704    -5.009    -3.695    -4.162     5.217    -2.705
  21       8.730    -4.989    -3.741     4.203    -5.237    -2.731
  22      -7.062    10.511    -3.449     0.048    -0.011     5.295
  23      -5.924     2.187     3.737     0.006    -0.018    -2.806
  24      -0.691    15.461   -14.770   -21.293    -2.455     3.325
  25      18.073    10.215   -28.288    -0.071     0.069    -0.741
  26      17.032    11.192   -28.224    -0.027     0.379     1.937
  27      -2.569     1.984     0.585    -0.182     0.045     4.328
  28      17.586     7.949   -25.534    -0.025    -0.041    -0.111
  29      15.951    10.693   -26.644    -0.108    -0.342    -1.276
  30      -3.064     1.948     1.116     0.279    -0.272     4.630
  31      39.888    22.192   -62.080    -5.284     3.444    -8.587
  32      17.520    42.661   -60.180    -2.632    -3.420    10.364
  33     -13.815     7.497     6.318    -1.524     1.149    24.402
  34       2.443     2.503    -4.945    -2.106     0.656    -9.997
```

For an error bar it is repeated in LAK, on a 4×3×3 mesh of k-points. Its settings, its last cycles and its gradients are:

```
ENCUT = 600
LASPH = True
EDIFF = 6.799999999999999e-06
ISMEAR = 0
SIGMA = 0.03
METAGGA = LAK
LEFG = True

       N       E                     dE             d eps       ncg     rms          rms(c)
DAV:   7     0.806794814496E+02    0.37246E-04   -0.13622E-04  4616   0.729E-02    0.473E-02
DAV:   8     0.806795020418E+02    0.20592E-04   -0.78784E-05  4048   0.645E-02    0.123E-02
DAV:   9     0.806794997787E+02   -0.22632E-05   -0.44805E-05  3864   0.232E-02
   1 F= 0.80679500E+02 E0= 0.80679500E+02  d E =-.484998E-15

Electric field gradients (V/A^2)
---------------------------------------------------------------------
 ion       V_xx      V_yy      V_zz      V_xy      V_xz      V_yz
---------------------------------------------------------------------
   1      -5.850     2.513     3.338    -0.001     0.005    -2.072
   2     -10.180    24.424   -14.244   -14.683    -2.465     6.161
   3      -3.817    -3.692     7.510     0.010    -0.014     1.145
   4      -4.732    -4.653     9.385    -0.083    -0.136     0.439
   5       8.093    -4.922    -3.171    -3.824     4.331    -2.986
   6       8.099    -4.914    -3.185     3.838    -4.314    -2.979
   7      -6.607     9.588    -2.981     0.017     0.006     4.531
   8       8.851    -4.901    -3.950    -4.270     5.207    -2.901
   9       8.855    -4.897    -3.958     4.255    -5.150    -2.893
  10      -7.034    10.361    -3.327     0.041     0.017     5.396
  11      -5.946     1.878     4.069    -0.009    -0.003    -2.587
  12     -10.049    24.323   -14.274   -14.477    -1.493     4.506
  13      -5.904     2.667     3.237     0.006    -0.006    -2.082
  14      -0.813    15.600   -14.787   -21.409    -2.915     4.468
  15       8.119    -5.014    -3.106     3.736    -4.356    -2.957
  16      -4.624    -4.359     8.983    -0.035     0.123     1.329
  17      -3.752    -3.661     7.413     0.004     0.007     1.189
  18       8.151    -5.030    -3.121    -3.739     4.396    -2.976
  19      -6.364     9.156    -2.793     0.044    -0.002     4.394
  20       8.727    -5.023    -3.704    -4.191     5.244    -2.709
  21       8.747    -5.000    -3.747     4.233    -5.264    -2.742
  22      -7.087    10.561    -3.474     0.046    -0.005     5.332
  23      -5.953     2.200     3.753     0.004    -0.029    -2.789
  24      -0.708    15.577   -14.869   -21.453    -2.499     3.359
  25      18.135    10.189   -28.324    -0.073     0.071    -0.767
  26      17.207    11.393   -28.600    -0.022     0.398     2.154
  27      -2.560     1.932     0.628    -0.182     0.043     4.425
  28      17.631     7.967   -25.598    -0.027    -0.042    -0.104
  29      16.249    10.830   -27.080    -0.104    -0.353    -1.439
  30      -3.000     1.834     1.166     0.276    -0.279     4.807
  31      43.696    24.114   -67.810    -5.578     3.665   -11.919
  32      18.044    48.125   -66.169    -2.664    -3.577    14.600
  33      -9.737     7.233     2.504    -1.369     1.152    23.199
  34       4.731     2.015    -6.746    -1.872     0.593   -11.362
```

At Hg1, atom 33 of the table, the tensor's principal values are -13.02, -18.30 and 31.32 V/Å². As 1 V/Å² is 10²⁰ V/m², Vzz = 3.132×10²¹ V/m², and η = |-1.302 − (-1.830)|/3.132 = 0.17. Its coupling is C_Q = eQVzz/h = 0.02418 × (387) × (3.132) = 29.307 MHz.

| Site | Atoms | Vzz (10²¹ V/m²) | η |
| --- | --- | --- | --- |
| H1 | 1 | -0.584 ± 0.001 | 0.73 ± 0.01 |
| H2 | 1 | +3.059 ± 0.020 | 0.02 ± <0.01 |
| H3 | 1 | +0.740 ± 0.022 | 0.01 ± <0.01 |
| H4 | 1 | +0.928 ± 0.012 | 0.02 ± <0.01 |
| H5 | 1 | +1.085 ± 0.006 | 0.32 ± <0.01 |
| H6 | 1 | +1.085 ± 0.006 | 0.32 ± <0.01 |
| H7 | 1 | +1.098 ± 0.007 | 0.20 ± 0.01 |
| H8 | 1 | +1.215 ± 0.003 | 0.21 ± <0.01 |
| H9 | 1 | +1.210 ± 0.003 | 0.21 ± <0.01 |
| H10 | 1 | +1.224 ± 0.001 | 0.15 ± <0.01 |
| H11 | 1 | -0.593 ± 0.001 | 0.96 ± 0.02 |
| H12 | 1 | +2.992 ± 0.020 | 0.02 ± <0.01 |
| H13 | 1 | -0.589 ± 0.001 | 0.72 ± 0.01 |
| H14 | 1 | +3.071 ± 0.023 | 0.01 ± <0.01 |
| H15 | 1 | +1.084 ± 0.006 | 0.32 ± <0.01 |
| H16 | 1 | +0.901 ± 0.010 | 0.02 ± <0.01 |
| H17 | 1 | +0.738 ± 0.016 | 0.01 ± <0.01 |
| H18 | 1 | +1.089 ± 0.006 | 0.32 ± <0.01 |
| H19 | 1 | +1.052 ± 0.007 | 0.21 ± 0.01 |
| H20 | 1 | +1.199 ± 0.005 | 0.19 ± <0.01 |
| H21 | 1 | +1.204 ± 0.005 | 0.19 ± <0.01 |
| H22 | 1 | +1.229 ± 0.006 | 0.15 ± <0.01 |
| H23 | 1 | -0.592 ± 0.003 | 0.98 ± 0.01 |
| H24 | 1 | +3.053 ± 0.023 | 0.01 ± <0.01 |
| Al1 | 1 | -2.830 ± 0.004 | 0.28 ± <0.01 |
| Al2 | 1 | -2.832 ± 0.040 | 0.20 ± <0.01 |
| Al3 | 1 | +0.567 ± 0.008 | 0.11 ± 0.01 |
| Al4 | 1 | -2.553 ± 0.006 | 0.38 ± <0.01 |
| Al5 | 1 | -2.669 ± 0.045 | 0.20 ± <0.01 |
| Al6 | 1 | +0.618 ± 0.014 | 0.13 ± 0.01 |
| Cs1 | 1 | -6.303 ± 0.638 | 0.32 ± 0.01 |
| Cs2 | 1 | -6.134 ± 0.679 | 0.44 ± 0.04 |
| Hg1 | 1 | +3.132 ± 0.313 | 0.17 ± 0.17 |
| Hg2 | 1 | -1.192 ± 0.264 | 0.68 ± 0.25 |

| Site | Nucleus | C_Q (MHz) | Lines with no applied or hyperfine field (MHz) |
| --- | --- | --- | --- |
| H1 | ²H | -0.040 ± <0.001 | 0.023, 0.038 |
| H2 | ²H | +0.211 ± 0.001 | 0.158, 0.159 |
| H3 | ²H | +0.051 ± 0.002 | 0.038, 0.038 |
| H4 | ²H | +0.064 ± 0.001 | 0.048, 0.048 |
| H5 | ²H | +0.075 ± <0.001 | 0.050, 0.062 |
| H6 | ²H | +0.075 ± <0.001 | 0.050, 0.062 |
| H7 | ²H | +0.076 ± <0.001 | 0.053, 0.061 |
| H8 | ²H | +0.084 ± <0.001 | 0.059, 0.067 |
| H9 | ²H | +0.084 ± <0.001 | 0.058, 0.067 |
| H10 | ²H | +0.085 ± <0.001 | 0.060, 0.067 |
| H11 | ²H | -0.041 ± <0.001 | 0.021, 0.041 |
| H12 | ²H | +0.207 ± 0.001 | 0.154, 0.156 |
| H13 | ²H | -0.041 ± <0.001 | 0.023, 0.038 |
| H14 | ²H | +0.212 ± 0.002 | 0.159, 0.160 |
| H15 | ²H | +0.075 ± <0.001 | 0.050, 0.062 |
| H16 | ²H | +0.062 ± 0.001 | 0.046, 0.047 |
| H17 | ²H | +0.051 ± 0.001 | 0.038, 0.038 |
| H18 | ²H | +0.075 ± <0.001 | 0.050, 0.062 |
| H19 | ²H | +0.073 ± 0.001 | 0.051, 0.058 |
| H20 | ²H | +0.083 ± <0.001 | 0.058, 0.066 |
| H21 | ²H | +0.083 ± <0.001 | 0.058, 0.066 |
| H22 | ²H | +0.085 ± <0.001 | 0.061, 0.067 |
| H23 | ²H | -0.041 ± <0.001 | 0.021, 0.041 |
| H24 | ²H | +0.211 ± 0.002 | 0.158, 0.159 |
| Al1 | ²⁷Al | -10.03 ± 0.01 | 1.63, 2.97 |
| Al2 | ²⁷Al | -10.04 ± 0.14 | 1.57, 2.99 |
| Al3 | ²⁷Al | +2.01 ± 0.03 | 0.31, 0.60 |
| Al4 | ²⁷Al | -9.05 ± 0.02 | 1.55, 2.64 |
| Al5 | ²⁷Al | -9.46 ± 0.16 | 1.48, 2.82 |
| Al6 | ²⁷Al | +2.19 ± 0.05 | 0.33, 0.66 |
| Cs1 | ¹³³Cs | +0.523 ± 0.053 | 0.049, 0.071, 0.111 |
| Cs2 | ¹³³Cs | +0.509 ± 0.056 | 0.055, 0.068, 0.107 |
| Hg1 | ²⁰¹Hg | +29.31 ± 2.93 | 14.72 |
| Hg2 | ²⁰¹Hg | -11.15 ± 2.47 | 6.00 |

### AlH3, a competing phase

Within 0.02 Å its space group is R-3c, and its cell of 8 atoms has these vectors in Å, which fix x, y and z: a₁ = (-2.1958, 3.8033, 0.0000); a₂ = (2.1958, 3.8033, 0.0000); a₃ = (-2.1958, -1.2678, -3.9137). Each atom's number in VASP's tables for this cell (a supercell has its own), its site and its fractional coordinates are:

```
  1 H1    0.75000 0.13443 0.75000
  2 H1    0.38443 0.86557 0.75000
  3 H1    0.88443 0.50000 0.25000
  4 H1    0.61557 0.13443 0.25000
  5 H1    0.25000 0.86557 0.25000
  6 H1    0.11557 0.50000 0.75000
  7 Al1   0.00000 0.00000 0.00000
  8 Al1   0.50000 0.00000 0.50000
```

| Site | Atoms in the cell | Neighbours (within 1.2 times either atom's nearest, as they are or scaled by covalent radii, with no atom but hydrogen between; a cation among anions lists only those) |
| --- | --- | --- |
| H1 | 6 | 2 Al at 1.71 Å |
| Al1 | 2 | 6 H at 1.71 Å |

The main run is in r²SCAN, on a 6×7×6 mesh of k-points. Its settings, its last cycles and its gradients are:

```
ENCUT = 600
LASPH = True
EDIFF = 1.6e-06
ISMEAR = 0
SIGMA = 0.03
METAGGA = R2SCAN
LEFG = True

       N       E                     dE             d eps       ncg     rms          rms(c)
DAV:   6    -0.347667885610E+02   -0.52618E-04   -0.23565E-06  4136   0.133E-02    0.100E-02
DAV:   7    -0.347667918409E+02   -0.32799E-05   -0.67185E-08  2308   0.198E-03    0.315E-03
DAV:   8    -0.347667922820E+02   -0.44114E-06   -0.15871E-08  2092   0.107E-03
   1 F= -.34766792E+02 E0= -.34766792E+02  d E =-.558700E-12

Electric field gradients (V/A^2)
---------------------------------------------------------------------
 ion       V_xx      V_yy      V_zz      V_xy      V_xz      V_yz
---------------------------------------------------------------------
   1       2.671    -2.772     0.100    -4.711     8.608    -4.975
   2      -5.487     5.387     0.101    -0.001    -0.004     9.943
   3       2.671    -2.772     0.101     4.709    -8.618    -4.975
   4      -5.487     5.387     0.101    -0.001    -0.004     9.943
   5       2.671    -2.772     0.100    -4.711     8.608    -4.975
   6       2.671    -2.772     0.101     4.709    -8.618    -4.975
   7       0.080     0.080    -0.161    -0.000     0.000    -0.000
   8       0.080     0.080    -0.161     0.000     0.000     0.000
```

For an error bar it is repeated in LAK, on a 6×7×6 mesh of k-points. Its settings, its last cycles and its gradients are:

```
ENCUT = 600
LASPH = True
EDIFF = 1.6e-06
ISMEAR = 0
SIGMA = 0.03
METAGGA = LAK
LEFG = True

       N       E                     dE             d eps       ncg     rms          rms(c)
DAV:   7    -0.272909155239E+02   -0.11733E-04   -0.28448E-06  4460   0.134E-02    0.111E-02
DAV:   8    -0.272909136660E+02    0.18578E-05   -0.38652E-07  2206   0.517E-03    0.341E-03
DAV:   9    -0.272909125864E+02    0.10797E-05   -0.33591E-08  2032   0.164E-03
   1 F= -.27290913E+02 E0= -.27290913E+02  d E =-.402352E-11

Electric field gradients (V/A^2)
---------------------------------------------------------------------
 ion       V_xx      V_yy      V_zz      V_xy      V_xz      V_yz
---------------------------------------------------------------------
   1       2.692    -2.759     0.067    -4.718     8.655    -5.002
   2      -5.478     5.411     0.067    -0.001    -0.004     9.997
   3       2.691    -2.759     0.068     4.716    -8.664    -5.002
   4      -5.478     5.411     0.067    -0.001    -0.004     9.997
   5       2.692    -2.759     0.067    -4.718     8.655    -5.002
   6       2.691    -2.759     0.068     4.716    -8.664    -5.002
   7       0.075     0.075    -0.150    -0.000     0.000    -0.000
   8       0.075     0.075    -0.150     0.000     0.000     0.000
```

At Al1, atom 7 of the table, the tensor's principal values are 0.08, 0.08 and -0.16 V/Å². As 1 V/Å² is 10²⁰ V/m², Vzz = -0.016×10²¹ V/m², and η = |0.008 − (0.008)|/0.016 = 0.00. Its coupling is C_Q = eQVzz/h = 0.02418 × (146.6) × (-0.016) = -0.057 MHz.

| Site | Atoms | Vzz (10²¹ V/m²) | η |
| --- | --- | --- | --- |
| H1 | 6 | +1.304 ± 0.006 | 0.16 ± <0.01 |
| Al1 | 2 | -0.016 ± 0.001 | 0.00 ± <0.01 |

| Site | Nucleus | C_Q (MHz) | Lines with no applied or hyperfine field (MHz) |
| --- | --- | --- | --- |
| H1 | ²H | +0.090 ± <0.001 | 0.064, 0.071 |
| Al1 | ²⁷Al | -0.057 ± 0.004 | 0.009, 0.017 |

### CsAlH4, a competing phase

Within 0.02 Å its space group is I41/amd, and its cell of 12 atoms has these vectors in Å, which fix x, y and z: a₁ = (0.0000, -5.5670, 0.0000); a₂ = (-5.5670, 0.0000, 0.0000); a₃ = (2.7835, -2.7835, -7.0957). Each atom's number in VASP's tables for this cell (a supercell has its own), its site and its fractional coordinates are:

(This output is printed above, under “NMR shieldings of CsAl3HgH12, polymorph F1”.)

(This table is printed above, under “NMR shieldings of CsAl3HgH12, polymorph F1”.)

The main run is in r²SCAN, on a 5×5×4 mesh of k-points. Its settings, its last cycles and its gradients are:

```
ENCUT = 600
LASPH = True
EDIFF = 2.4e-06
ISMEAR = 0
SIGMA = 0.03
METAGGA = R2SCAN
LEFG = True

       N       E                     dE             d eps       ncg     rms          rms(c)
DAV:   8    -0.980567802156E+02    0.40776E-05   -0.82230E-07  1240   0.544E-03    0.108E-02
DAV:   9    -0.980567770605E+02    0.31551E-05   -0.29170E-07  1208   0.480E-03    0.168E-03
DAV:  10    -0.980567764569E+02    0.60354E-06   -0.11699E-07  1180   0.307E-03
   1 F= -.98056776E+02 E0= -.98056776E+02  d E =-.958737E-12

Electric field gradients (V/A^2)
---------------------------------------------------------------------
 ion       V_xx      V_yy      V_zz      V_xy      V_xz      V_yz
---------------------------------------------------------------------
   1       4.648    -4.516    -0.132     0.001     6.592    -0.000
   2      -4.516     4.647    -0.131     0.001     0.000     6.590
   3      -4.516     4.648    -0.132     0.001     0.000    -6.592
   4       4.647    -4.516    -0.131     0.001    -6.590    -0.000
   5       4.647    -4.516    -0.131     0.001    -6.590    -0.000
   6      -4.516     4.648    -0.132     0.001     0.000    -6.592
   7      -4.516     4.647    -0.131     0.001     0.000     6.590
   8       4.648    -4.516    -0.132     0.001     6.592    -0.000
   9      -3.090    -3.090     6.181    -0.000     0.000    -0.000
  10      -3.090    -3.090     6.181    -0.000     0.000    -0.000
  11       0.887     0.887    -1.774    -0.000    -0.000     0.000
  12       0.887     0.887    -1.774    -0.000    -0.000     0.000
```

For an error bar it is repeated in LAK, on a 5×5×4 mesh of k-points. Its settings, its last cycles and its gradients are:

```
ENCUT = 600
LASPH = True
EDIFF = 2.4e-06
ISMEAR = 0
SIGMA = 0.03
METAGGA = LAK
LEFG = True

       N       E                     dE             d eps       ncg     rms          rms(c)
DAV:   7     0.324735846249E+02   -0.11572E-05   -0.28969E-05  2196   0.341E-02    0.716E-02
DAV:   8     0.324735720208E+02   -0.12604E-04   -0.15812E-06  1480   0.863E-03    0.927E-03
DAV:   9     0.324735714276E+02   -0.59319E-06   -0.38087E-07  1204   0.532E-03
   1 F= 0.32473571E+02 E0= 0.32473571E+02  d E =-.394957E-11

Electric field gradients (V/A^2)
---------------------------------------------------------------------
 ion       V_xx      V_yy      V_zz      V_xy      V_xz      V_yz
---------------------------------------------------------------------
   1       4.775    -4.616    -0.159     0.001     6.703    -0.000
   2      -4.616     4.774    -0.158     0.001     0.000     6.702
   3      -4.616     4.775    -0.159     0.001     0.000    -6.703
   4       4.774    -4.616    -0.158     0.001    -6.702    -0.000
   5       4.774    -4.616    -0.158     0.001    -6.702    -0.000
   6      -4.616     4.775    -0.159     0.001     0.000    -6.703
   7      -4.616     4.774    -0.158     0.001     0.000     6.702
   8       4.775    -4.616    -0.159     0.001     6.703    -0.000
   9      -3.188    -3.188     6.376    -0.000     0.000    -0.000
  10      -3.188    -3.188     6.376    -0.000     0.000    -0.000
  11       2.012     2.012    -4.024     0.000    -0.000     0.000
  12       2.012     2.012    -4.024     0.000    -0.000     0.000
```

At Al1, atom 9 of the table, the tensor's principal values are -3.09, -3.09 and 6.18 V/Å². As 1 V/Å² is 10²⁰ V/m², Vzz = 0.618×10²¹ V/m², and η = |-0.309 − (-0.309)|/0.618 = 0.00. Its coupling is C_Q = eQVzz/h = 0.02418 × (146.6) × (0.618) = 2.191 MHz.

| Site | Atoms | Vzz (10²¹ V/m²) | η |
| --- | --- | --- | --- |
| H1 | 8 | +0.927 ± 0.018 | 0.03 ± <0.01 |
| Al1 | 2 | +0.618 ± 0.020 | 0.00 ± <0.01 |
| Cs1 | 2 | -0.177 ± 0.225 | 0.00 ± <0.01 |

| Site | Nucleus | C_Q (MHz) | Lines with no applied or hyperfine field (MHz) |
| --- | --- | --- | --- |
| H1 | ²H | +0.064 ± 0.001 | 0.048, 0.048 |
| Al1 | ²⁷Al | +2.19 ± 0.07 | 0.33, 0.66 |
| Cs1 | ¹³³Cs | +0.015 ± 0.019 | 0.001, 0.002, 0.003 |

### H2, a competing phase

Within 0.02 Å its space group is P21, and its cell of 4 atoms has these vectors in Å, which fix x, y and z: a₁ = (3.2603, 0.0177, -0.0038); a₂ = (0.0563, 3.2627, -0.0037); a₃ = (0.0044, 0.0042, 4.5749). Each atom's number in VASP's tables for this cell (a supercell has its own), its site and its fractional coordinates are:

```
  1 H1    0.06256 0.93816 0.95215
  2 H2    0.56462 0.43614 0.56436
  3 H1    0.43266 0.53574 0.45097
  4 H2    0.93076 0.03733 0.06578
```

| Site | Atoms in the cell | Neighbours (within 1.2 times either atom's nearest, as they are or scaled by covalent radii, with no atom but hydrogen between; a cation among anions lists only those) |
| --- | --- | --- |
| H1 | 2 | 1 H at 0.74 Å |
| H2 | 2 | 1 H at 0.74 Å |

The main run is in r²SCAN, on a 7×7×5 mesh of k-points. Its settings, its last cycles and its gradients are:

```
ENCUT = 600
LASPH = True
EDIFF = 8e-07
ISMEAR = 0
SIGMA = 0.03
METAGGA = R2SCAN
LEFG = True

       N       E                     dE             d eps       ncg     rms          rms(c)
DAV:   3    -0.138059894563E+02   -0.15603E-03   -0.17766E-04  2514   0.123E-01    0.657E-03
DAV:   4    -0.138059931742E+02   -0.37180E-05   -0.42274E-06  3026   0.173E-02    0.244E-03
DAV:   5    -0.138059935507E+02   -0.37649E-06   -0.10295E-06  2570   0.783E-03
   1 F= -.13805994E+02 E0= -.13805994E+02  d E =-.179413E-13

Electric field gradients (V/A^2)
---------------------------------------------------------------------
 ion       V_xx      V_yy      V_zz      V_xy      V_xz      V_yz
---------------------------------------------------------------------
   1      -0.438    -7.078     7.516   -11.909   -19.174    14.561
   2      -0.333    -7.049     7.382   -11.960    19.178   -14.535
   3      -0.331    -7.052     7.383   -11.960    19.177   -14.534
   4      -0.435    -7.081     7.516   -11.907   -19.173    14.560
```

For an error bar it is repeated in LAK, on a 7×7×5 mesh of k-points. Its settings, its last cycles and its gradients are:

```
ENCUT = 600
LASPH = True
EDIFF = 8e-07
ISMEAR = 0
SIGMA = 0.03
METAGGA = LAK
LEFG = True

       N       E                     dE             d eps       ncg     rms          rms(c)
DAV:   4    -0.139424887289E+02    0.79950E-05   -0.15455E-05  2540   0.329E-02    0.580E-03
DAV:   5    -0.139424868927E+02    0.18362E-05   -0.69050E-06  2552   0.195E-02    0.842E-04
DAV:   6    -0.139424866879E+02    0.20475E-06   -0.21443E-07  2708   0.288E-03
   1 F= -.13942487E+02 E0= -.13942487E+02  d E =-.756271E-20

Electric field gradients (V/A^2)
---------------------------------------------------------------------
 ion       V_xx      V_yy      V_zz      V_xy      V_xz      V_yz
---------------------------------------------------------------------
   1      -0.440    -7.159     7.599   -12.040   -19.398    14.728
   2      -0.331    -7.126     7.457   -12.091    19.404   -14.701
   3      -0.326    -7.136     7.462   -12.091    19.402   -14.700
   4      -0.428    -7.169     7.597   -12.036   -19.396    14.726
```

At H1, atom 1 of the table, the tensor's principal values are -16.02, -16.12 and 32.14 V/Å². As 1 V/Å² is 10²⁰ V/m², Vzz = 3.214×10²¹ V/m², and η = |-1.602 − (-1.612)|/3.214 = 0.00. Its coupling is C_Q = eQVzz/h = 0.02418 × (2.858) × (3.214) = 0.222 MHz.

| Site | Atoms | Vzz (10²¹ V/m²) | η |
| --- | --- | --- | --- |
| H1 | 2 | +3.214 ± 0.037 | 0.00 ± <0.01 |
| H2 | 2 | +3.214 ± 0.037 | 0.00 ± <0.01 |

| Site | Nucleus | C_Q (MHz) | Lines with no applied or hyperfine field (MHz) |
| --- | --- | --- | --- |
| H1 | ²H | +0.222 ± 0.003 | 0.166, 0.167 |
| H2 | ²H | +0.222 ± 0.003 | 0.166, 0.167 |

### Hg, a competing phase

Within 0.02 Å its space group is P-1, and its cell of 1 atom has these vectors in Å, which fix x, y and z: a₁ = (2.9345, -0.0119, -0.0844); a₂ = (0.3873, 3.1462, 0.0806); a₃ = (0.4677, 1.5320, 2.7335). Each atom's number in VASP's tables for this cell (a supercell has its own), its site and its fractional coordinates are:

```
  1 Hg1   0.00000 0.00000 0.00000
```

| Site | Atoms in the cell | Neighbours (within 1.2 times either atom's nearest, as they are or scaled by covalent radii, with no atom but hydrogen between; a cation among anions lists only those) |
| --- | --- | --- |
| Hg1 | 1 | 8 Hg at 2.94–3.17 Å |

The main run is in r²SCAN, on a 14×15×15 mesh of k-points. Its settings, its last cycles and its gradients are:

```
ENCUT = 600
LASPH = True
EDIFF = 2e-07
ISMEAR = 0
SIGMA = 0.1
METAGGA = R2SCAN
LEFG = True

       N       E                     dE             d eps       ncg     rms          rms(c)
DAV:   7    -0.492780346741E+02   -0.14538E-05   -0.55614E-07 50114   0.603E-03    0.280E-03
DAV:   8    -0.492780348853E+02   -0.21126E-06   -0.38330E-08 32756   0.360E-03    0.868E-04
DAV:   9    -0.492780348730E+02    0.12335E-07   -0.10264E-08 30507   0.138E-03
   1 F= -.49278035E+02 E0= -.49277275E+02  d E =-.151892E-02

Electric field gradients (V/A^2)
---------------------------------------------------------------------
 ion       V_xx      V_yy      V_zz      V_xy      V_xz      V_yz
---------------------------------------------------------------------
   1     -78.015    45.722    32.292   -26.404   -14.398    13.201
```

For an error bar it is repeated in LAK, on a 14×15×15 mesh of k-points. Its settings, its last cycles and its gradients are:

```
ENCUT = 600
LASPH = True
EDIFF = 2e-07
ISMEAR = 0
SIGMA = 0.1
METAGGA = LAK
LEFG = True

       N       E                     dE             d eps       ncg     rms          rms(c)
DAV:   9     0.583189898822E+02   -0.69903E-06   -0.11441E-07 48731   0.525E-03    0.399E-04
DAV:  10     0.583189896179E+02   -0.26424E-06   -0.17907E-08 30689   0.195E-03    0.527E-04
DAV:  11     0.583189897649E+02    0.14700E-06   -0.58947E-09 29580   0.126E-03
   1 F= 0.58318990E+02 E0= 0.58319836E+02  d E =-.169279E-02

Electric field gradients (V/A^2)
---------------------------------------------------------------------
 ion       V_xx      V_yy      V_zz      V_xy      V_xz      V_yz
---------------------------------------------------------------------
   1     -84.149    47.868    36.282   -25.203   -13.489    12.229
```

At Hg1, atom 1 of the table, the tensor's principal values are 24.21, 60.34 and -84.56 V/Å². As 1 V/Å² is 10²⁰ V/m², Vzz = -8.456×10²¹ V/m², and η = |2.421 − (6.034)|/8.456 = 0.43. Its coupling is C_Q = eQVzz/h = 0.02418 × (387) × (-8.456) = -79.124 MHz.

| Site | Atoms | Vzz (10²¹ V/m²) | η |
| --- | --- | --- | --- |
| Hg1 | 1 | -8.456 ± 0.522 | 0.43 ± 0.06 |

| Site | Nucleus | C_Q (MHz) | Lines with no applied or hyperfine field (MHz) |
| --- | --- | --- | --- |
| Hg1 | ²⁰¹Hg | -79.1 ± 4.9 | 40.7 |

### Pictures

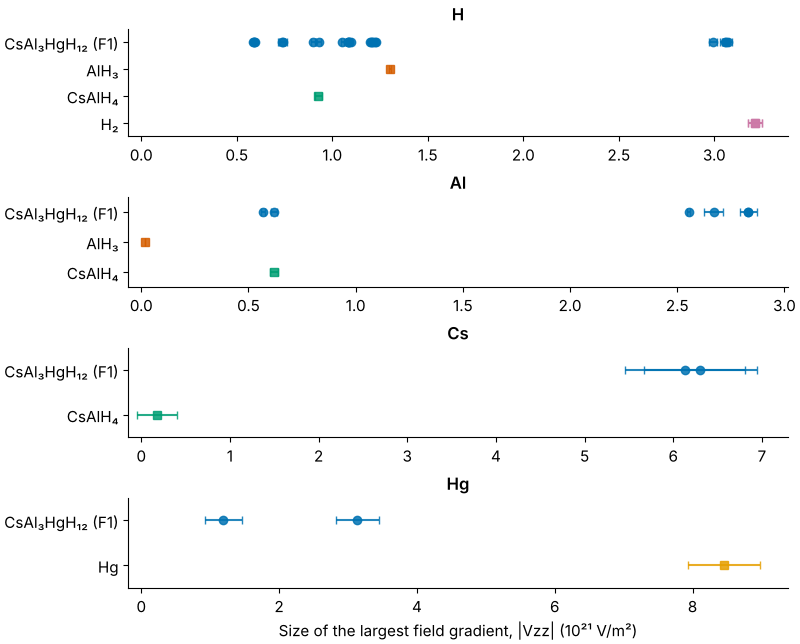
The size of the largest principal field gradient, |Vzz|, at each site of CsAl3HgH12 (F1), as circles, and of its competing phases, as squares, in VASP's r²SCAN. A bar is the change to LAK. Each element has its own scale.

### Wall times

Each is the whole time from the start to the converged result. Like runs can differ several times over from one machine to another.

```
VASP, r²SCAN, field gradients, CsAl3HgH12 (F1-1), 34 atoms, 600 eV, 4×3×3 k-points: 3.1 min on 16 virtual CPU cores (Intel(R) Xeon(R) Processor)
VASP, LAK, field gradients, CsAl3HgH12 (F1-1), 34 atoms, 600 eV, 4×3×3 k-points: 4.6 min on 16 virtual CPU cores (AMD EPYC)
VASP, r²SCAN, field gradients, AlH3, 8 atoms, 600 eV, 6×7×6 k-points: 1.3 min on 16 virtual CPU cores (AMD EPYC)
VASP, LAK, field gradients, AlH3, 8 atoms, 600 eV, 6×7×6 k-points: 0.82 min on 16 virtual CPU cores (AMD EPYC)
VASP, r²SCAN, field gradients, CsAlH4, 12 atoms, 600 eV, 5×5×4 k-points: 1.4 min on 16 virtual CPU cores (AMD EPYC)
VASP, LAK, field gradients, CsAlH4, 12 atoms, 600 eV, 5×5×4 k-points: 1.3 min on 16 virtual CPU cores (Intel(R) Xeon(R) Processor)
VASP, r²SCAN, field gradients, H2, 4 atoms, 600 eV, 7×7×5 k-points: 0.15 min on 16 virtual CPU cores (AMD EPYC)
VASP, LAK, field gradients, H2, 4 atoms, 600 eV, 7×7×5 k-points: 0.22 min on 16 virtual CPU cores (AMD EPYC)
VASP, r²SCAN, field gradients, Hg, 1 atoms, 600 eV, 14×15×15 k-points: 2.0 min on 16 virtual CPU cores (AMD EPYC)
VASP, LAK, field gradients, Hg, 1 atoms, 600 eV, 14×15×15 k-points: 1.1 min on 16 virtual CPU cores (AMD EPYC)
```

Further known sources of error: the PAW files or their frozen cores.

## Core-level photoemission of CsAl3HgH12, polymorph F1

A core electron's binding energy is the cost of taking it out, and has two parts. The first is the depth of its level in the ground state, which follows the electrostatic potential at the atom. The second is the energy that the other electrons gain as they screen the hole. The second's change between crystals can outweigh the first's, so both are calculated. What the hole adds to the depth is E(hole) − E(ground) + the level in that supercell + the images' correction, or in a metal less the Fermi level in place of that correction. Softer PAW files move the zero of all levels, so a supercell's level differs from that in the crystal's own cell.

The depths come from the crystal's own cell, in r²SCAN at a cutoff of 500 eV, on the structure that r²SCAN+rVV10 relaxed. They are repeated in LAK, a meta-GGA of another design, for an error bar. A level includes exchange and correlation, and feels the potential over its own shell, so its shifts differ from shell to shell, and from those of the electrostatic potential at the core. The holes are made one at a time in supercells, in the same functional at 450 eV with the atoms held, and with softer PAW files for the atoms that only screen. They are made on sites that are picked to differ in depth and in neighbours, and each other site takes the screening of the one that is most like it in both.

Every energy with a hole holds a constant of that atom's PAW file, so the sums below aren't binding energies, and only their differences between crystals or sites have meaning. Each crystal's energies are counted from its own valence top, or from its Fermi level if it has no gap. A spectrometer counts from the Fermi level, whose place in a gap depends on the sample, so a measurement would shift all of one insulator's lines together, and their spacings are the safer test. Spin–orbit partners, multiplets and satellites aren't calculated.

Ordering of polymorph F1: F1-1, P1, 34 atoms, standing for orderings with 96% of the polymorph's weight at 300 K. Taken as metals: Hg.

For reference, AlH3, CsAlH4, H2 and Hg are relaxed in the same way and put through the same calculation. They made up the lowest mixture of competing phases at 0 K in the learned potential of the structure search. DFT may favour another mixture, so a sample that split could hold other phases, with other spectra.

### CsAl3HgH12, polymorph F1, ordering F1-1

Within 0.02 Å its space group is P1, and its cell of 34 atoms has these vectors in Å, which fix x, y and z: a₁ = (5.8222, 0.0028, 0.0021); a₂ = (0.0124, 7.8691, -0.0092); a₃ = (0.0254, 1.4050, 9.1827). Each atom's number in VASP's tables for this cell (a supercell has its own), its site and its fractional coordinates are:

(This output is printed above, under “Field gradients at the nuclei of CsAl3HgH12, polymorph F1”.)

(This table is printed above, under “NMR shieldings of CsAl3HgH12, polymorph F1”.)

The ground state in r²SCAN, on a 4×3×3 mesh, where the highest filled level is at 0.6098 and the lowest empty one at 3.6932 eV. Its core levels, by atom, are:

```
       N       E                     dE             d eps       ncg     rms          rms(c)
DAV:   9    -0.278926551708E+03    0.21558E-05   -0.32660E-06  2412   0.111E-02
   1 F= -.27892655E+03 E0= -.27892655E+03  d E =-.216353E-45

the core state eigenenergies are
   1-
   2-
   3-
   4-
   5-
   6-
   7-
   8-
   9-
  10-
  11-
  12-
  13-
  14-
  15-
  16-
  17-
  18-
  19-
  20-
  21-
  22-
  23-
  24-
  25-  1s  -1528.6027  2s   -108.3072  2p    -69.2566
  26-  1s  -1528.5300  2s   -108.2222  2p    -69.1722
  27-  1s  -1528.9270  2s   -108.5786  2p    -69.5299
  28-  1s  -1528.6440  2s   -108.3460  2p    -69.2956
  29-  1s  -1528.5550  2s   -108.2369  2p    -69.1872
  30-  1s  -1528.9615  2s   -108.6063  2p    -69.5577
  31-  1s -35917.5402  2s  -5657.6224  2p  -5081.2590  3s  -1183.4951  3p   -996.8461
       3d   -723.2127  4s   -223.8598  4p   -163.5881  4d    -75.2900
  32-  1s -35917.5429  2s  -5657.6248  2p  -5081.2614  3s  -1183.4977  3p   -996.8486
       3d   -723.2152  4s   -223.8627  4p   -163.5910  4d    -75.2930
  33-  1s -83358.1921  2s -14813.3449  2p -12781.2008  3s  -3531.9568  3p  -2943.2328
       3d  -2325.8533  4s   -785.0535  4p   -590.9864  4d   -360.5071  4f   -104.7889
  34-  1s -83357.9818  2s -14813.1344  2p -12780.9902  3s  -3531.7464  3p  -2943.0224
       3d  -2325.6430  4s   -784.8432  4p   -590.7760  4d   -360.2968  4f   -104.5785
```

The ground state in LAK, on a 4×3×3 mesh, where the highest filled level is at 0.6067 and the lowest empty one at 3.8922 eV. Its core levels, by atom, are:

```
       N       E                     dE             d eps       ncg     rms          rms(c)
DAV:   9     0.809307646476E+02   -0.19832E-05   -0.21032E-05  3428   0.253E-02
   1 F= 0.80930765E+02 E0= 0.80930765E+02  d E =-.450757E-69

the core state eigenenergies are
   1-
   2-
   3-
   4-
   5-
   6-
   7-
   8-
   9-
  10-
  11-
  12-
  13-
  14-
  15-
  16-
  17-
  18-
  19-
  20-
  21-
  22-
  23-
  24-
  25-  1s  -1530.8431  2s   -110.1093  2p    -70.6576
  26-  1s  -1530.7603  2s   -110.0184  2p    -70.5668
  27-  1s  -1531.1854  2s   -110.4025  2p    -70.9522
  28-  1s  -1530.8824  2s   -110.1467  2p    -70.6951
  29-  1s  -1530.7855  2s   -110.0339  2p    -70.5824
  30-  1s  -1531.2163  2s   -110.4268  2p    -70.9764
  31-  1s -35943.2646  2s  -5672.2815  2p  -5097.1348  3s  -1189.4002  3p  -1002.9658
       3d   -730.1696  4s   -226.9578  4p   -166.5699  4d    -77.7926
  32-  1s -35943.2666  2s  -5672.2835  2p  -5097.1367  3s  -1189.4027  3p  -1002.9683
       3d   -730.1720  4s   -226.9611  4p   -166.5732  4d    -77.7961
  33-  1s -83392.8785  2s -14835.3057  2p -12805.3507  3s  -3541.8223  3p  -2953.6851
       3d  -2337.6690  4s   -789.7123  4p   -595.5849  4d   -365.1700  4f   -108.8532
  34-  1s -83392.6611  2s -14835.0882  2p -12805.1332  3s  -3541.6050  3p  -2953.4678
       3d  -2337.4517  4s   -789.4952  4p   -595.3677  4d   -364.9529  4f   -108.6361
```

A level's depth is the highest filled level less its own energy:

| Site | Shell | Depth in r²SCAN (eV) | Depth in LAK (eV) |
| --- | --- | --- | --- |
| Al1 | 2p | 69.866 | 71.264 |
| Al2 | 2p | 69.782 | 71.174 |
| Al3 | 2p | 70.140 | 71.559 |
| Al4 | 2p | 69.905 | 71.302 |
| Al5 | 2p | 69.797 | 71.189 |
| Al6 | 2p | 70.168 | 71.583 |
| Cs1 | 3d | 723.822 | 730.776 |
| Cs2 | 3d | 723.825 | 730.779 |
| Hg1 | 4f | 105.399 | 109.460 |
| Hg2 | 4f | 105.188 | 109.243 |

Its holes are made in a supercell of 68 atoms, in which a hole's images lie at least 9.8 Å away. The electron leaves the cell, whose charge a uniform background cancels.

The charge's images are screened by the electrons' permittivity, which r²SCAN gives, for independent particles and at zero frequency, as:

```
  frequency dependent      REAL DIELECTRIC FUNCTION (independent particle, no local field effects) density-density
     E(ev)        X           Y           Z
  ------------------------------------------------
    0.000000    4.234757    4.004096    3.858030
```

Only the diagonal is shown and used.

With it, Ewald's sum for a point charge in this supercell gives 0.544 eV, which the images have taken off the hole's energy and is added back.

A hole in Al2's 2p shell, on a 2×2×2 mesh. The settings with the hole are below, and then the last cycles without it and with it.

```
ENCUT = 450
LREAL = Auto
NBANDS = 95
ISMEAR = 0
SIGMA = 0.03
METAGGA = R2SCAN
ICORELEVEL = 2
CLNT = 2
CLN = 2
CLL = 1
CLZ = 1
NELECT = 168.0

       N       E                     dE             d eps       ncg     rms          rms(c)
DAV:   6    -0.551908873762E+03   -0.70856E-04   -0.21546E-03  1673   0.182E-01    0.120E-01
DAV:   7    -0.551908858052E+03    0.15710E-04   -0.32057E-04  1440   0.611E-02
   1 F= -.55190886E+03 E0= -.55190886E+03  d E =-.969628E-17
the core state eigenenergies are
  49-  1s  -1528.9256  2s   -108.6158  2p    -69.5658

       N       E                     dE             d eps       ncg     rms          rms(c)
DAV:  10    -0.554957557840E+03   -0.23778E-03   -0.21396E-03  1696   0.192E-01    0.841E-02
DAV:  11    -0.554957560830E+03   -0.29893E-05   -0.37003E-04  1592   0.610E-02
   1 F= -.55495756E+03 E0= -.55495756E+03  d E =-.200158E-15
```

VASP's list of core levels for the supercell without the hole has it at -69.5658 eV. So the hole adds (-554.958) − (-551.909) + (-69.566) + 0.544 = -72.070 eV to the level's depth.

A hole in Al4's 2p shell, on a 2×2×2 mesh. The settings with the hole are below, and then the last cycles without it and with it.

```
ENCUT = 450
LREAL = Auto
NBANDS = 95
ISMEAR = 0
SIGMA = 0.03
METAGGA = R2SCAN
ICORELEVEL = 2
CLNT = 2
CLN = 2
CLL = 1
CLZ = 1
NELECT = 168.0

       N       E                     dE             d eps       ncg     rms          rms(c)
DAV:   6    -0.551908585159E+03   -0.61177E-04   -0.21652E-03  1673   0.183E-01    0.116E-01
DAV:   7    -0.551908579738E+03    0.54215E-05   -0.32250E-04  1464   0.604E-02
   1 F= -.55190858E+03 E0= -.55190858E+03  d E =-.103118E-16
the core state eigenenergies are
  49-  1s  -1529.0417  2s   -108.7417  2p    -69.6913

       N       E                     dE             d eps       ncg     rms          rms(c)
DAV:  10    -0.554791526657E+03    0.93123E-04   -0.16332E-03  1696   0.185E-01    0.776E-02
DAV:  11    -0.554791567043E+03   -0.40386E-04   -0.60828E-04  1752   0.711E-02
   1 F= -.55479157E+03 E0= -.55479157E+03  d E =-.390055E-14
```

VASP's list of core levels for the supercell without the hole has it at -69.6913 eV. So the hole adds (-554.792) − (-551.909) + (-69.691) + 0.544 = -72.030 eV to the level's depth.

A hole in Al6's 2p shell, on a 2×2×2 mesh. The settings with the hole are below, and then the last cycles without it and with it.

```
ENCUT = 450
LREAL = Auto
NBANDS = 95
ISMEAR = 0
SIGMA = 0.03
METAGGA = R2SCAN
ICORELEVEL = 2
CLNT = 2
CLN = 2
CLL = 1
CLZ = 1
NELECT = 168.0

       N       E                     dE             d eps       ncg     rms          rms(c)
DAV:   6    -0.551908384289E+03   -0.63182E-04   -0.21797E-03  1674   0.184E-01    0.119E-01
DAV:   7    -0.551908373441E+03    0.10848E-04   -0.31962E-04  1448   0.609E-02
   1 F= -.55190837E+03 E0= -.55190837E+03  d E =-.844640E-17
the core state eigenenergies are
  49-  1s  -1529.3613  2s   -109.0032  2p    -69.9548

       N       E                     dE             d eps       ncg     rms          rms(c)
DAV:  11    -0.554631345935E+03   -0.96293E-04   -0.46079E-04  1536   0.750E-02    0.506E-02
DAV:  12    -0.554631352509E+03   -0.65738E-05   -0.43711E-05   928   0.245E-02
   1 F= -.55463135E+03 E0= -.55463135E+03  d E =-.164640E-19
```

VASP's list of core levels for the supercell without the hole has it at -69.9548 eV. So the hole adds (-554.631) − (-551.908) + (-69.955) + 0.544 = -72.133 eV to the level's depth.

A hole in Cs2's 3d shell, on a 2×2×2 mesh. The settings with the hole are below, and then the last cycles without it and with it.

```
ENCUT = 450
LREAL = Auto
NBANDS = 95
ISMEAR = 0
SIGMA = 0.03
METAGGA = R2SCAN
ICORELEVEL = 2
CLNT = 3
CLN = 3
CLL = 2
CLZ = 1
NELECT = 168.0

       N       E                     dE             d eps       ncg     rms          rms(c)
DAV:   6    -0.553619142409E+03   -0.30999E-04   -0.24052E-03  1673   0.221E-01    0.134E-01
DAV:   7    -0.553619099713E+03    0.42696E-04   -0.42058E-04  1544   0.734E-02
   1 F= -.55361910E+03 E0= -.55361910E+03  d E =-.532392E-17
the core state eigenenergies are
  61-  1s -35917.8315  2s  -5657.9137  2p  -5081.5503  3s  -1183.7870  3p   -997.1380
       3d   -723.5045  4s   -224.1527  4p   -163.8811  4d    -75.5832

       N       E                     dE             d eps       ncg     rms          rms(c)
DAV:  16    -0.564913335816E+03   -0.30827E-03   -0.85554E-04  1704   0.112E-01    0.466E-01
DAV:  17    -0.564913318293E+03    0.17523E-04   -0.18934E-04  1192   0.493E-02
   1 F= -.56491332E+03 E0= -.56491332E+03  d E =-.101278E-18
```

VASP's list of core levels for the supercell without the hole has it at -723.5045 eV. So the hole adds (-564.913) − (-553.619) + (-723.505) + 0.544 = -734.254 eV to the level's depth.

A hole in Hg1's 4f shell, on a 2×2×2 mesh. The settings with the hole are below, and then the last cycles without it and with it.

```
ENCUT = 450
LREAL = Auto
NBANDS = 99
ISMEAR = 0
SIGMA = 0.03
NELECT = 176.0
METAGGA = R2SCAN
ICORELEVEL = 2
CLNT = 4
CLN = 4
CLL = 3
CLZ = 1

       N       E                     dE             d eps       ncg     rms          rms(c)
DAV:   7    -0.551832940945E+03    0.92266E-04   -0.18315E-04  1296   0.725E-02    0.456E-02
DAV:   8    -0.551832934170E+03    0.67754E-05   -0.10039E-04  1056   0.574E-02
   1 F= -.55183293E+03 E0= -.55183293E+03  d E =-.267518E-68
the core state eigenenergies are
  65-  1s -83358.3686  2s -14813.5343  2p -12781.3891  3s  -3532.1640  3p  -2943.4402
       3d  -2326.0588  4s   -785.2864  4p   -591.2219  4d   -360.7450  4f   -105.0294

       N       E                     dE             d eps       ncg     rms          rms(c)
DAV:   8    -0.948927218403E+03   -0.15687E-02   -0.19380E-02  1767   0.525E-01    0.620E-01
DAV:   9    -0.948927219177E+03   -0.77468E-06   -0.58797E-04  1728   0.130E-01
   1 F= -.94892722E+03 E0= -.94892722E+03  d E =-.176845E-67
```

VASP's list of core levels for the supercell without the hole has it at -105.0294 eV. So the hole adds (-948.927) − (-551.833) + (-105.029) + 0.544 = -501.579 eV to the level's depth.

A hole in Hg2's 4f shell, on a 2×2×2 mesh. The settings with the hole are below, and then the last cycles without it and with it.

```
ENCUT = 450
LREAL = Auto
NBANDS = 99
ISMEAR = 0
SIGMA = 0.03
NELECT = 176.0
METAGGA = R2SCAN
ICORELEVEL = 2
CLNT = 4
CLN = 4
CLL = 3
CLZ = 1

       N       E                     dE             d eps       ncg     rms          rms(c)
DAV:   7    -0.551832761879E+03    0.10531E-03   -0.32532E-04  1552   0.746E-02    0.548E-02
DAV:   8    -0.551832780619E+03   -0.18741E-04   -0.11154E-04  1040   0.488E-02
   1 F= -.55183278E+03 E0= -.55183278E+03  d E =-.298250E-71
the core state eigenenergies are
  65-  1s -83358.1598  2s -14813.3252  2p -12781.1800  3s  -3531.9546  3p  -2943.2309
       3d  -2325.8495  4s   -785.0765  4p   -591.0119  4d   -360.5349  4f   -104.8193

       N       E                     dE             d eps       ncg     rms          rms(c)
DAV:  10    -0.949182545302E+03    0.16535E-03   -0.10550E-03  1912   0.164E-01    0.962E-02
DAV:  11    -0.949182597291E+03   -0.51989E-04   -0.45738E-04  1704   0.101E-01
   1 F= -.94918260E+03 E0= -.94918260E+03  d E =-.328896E-91
```

VASP's list of core levels for the supercell without the hole has it at -104.8193 eV. So the hole adds (-949.183) − (-551.833) + (-104.819) + 0.544 = -501.625 eV to the level's depth.

| Site | Depth (eV) | Hole taken from | What it adds (eV) | Sum (eV) |
| --- | --- | --- | --- | --- |
| Al1 | 69.866 | Al4 | -72.030 | -2.163 |
| Al2 | 69.782 | Al2 | -72.070 | -2.288 |
| Al3 | 70.140 | Al6 | -72.133 | -1.994 |
| Al4 | 69.905 | Al4 | -72.030 | -2.124 |
| Al5 | 69.797 | Al2 | -72.070 | -2.273 |
| Al6 | 70.168 | Al6 | -72.133 | -1.966 |
| Cs1 | 723.822 | Cs2 | -734.254 | -10.432 |
| Cs2 | 723.825 | Cs2 | -734.254 | -10.429 |
| Hg1 | 105.399 | Hg1 | -501.579 | -396.181 |
| Hg2 | 105.188 | Hg2 | -501.625 | -396.436 |

### AlH3, a competing phase

Within 0.02 Å its space group is R-3c, and its cell of 8 atoms has these vectors in Å, which fix x, y and z: a₁ = (-2.1958, 3.8033, 0.0000); a₂ = (2.1958, 3.8033, 0.0000); a₃ = (-2.1958, -1.2678, -3.9137). Each atom's number in VASP's tables for this cell (a supercell has its own), its site and its fractional coordinates are:

```
  1 H1    0.75000 0.13443 0.75000
  2 H1    0.38443 0.86557 0.75000
  3 H1    0.88443 0.50000 0.25000
  4 H1    0.61557 0.13443 0.25000
  5 H1    0.25000 0.86557 0.25000
  6 H1    0.11557 0.50000 0.75000
  7 Al1   0.00000 0.00000 0.00000
  8 Al1   0.50000 0.00000 0.50000
```

| Site | Atoms in the cell | Neighbours (within 1.2 times either atom's nearest, as they are or scaled by covalent radii, with no atom but hydrogen between; a cation among anions lists only those) |
| --- | --- | --- |
| H1 | 6 | 2 Al at 1.71 Å |
| Al1 | 2 | 6 H at 1.71 Å |

The ground state in r²SCAN, on a 6×7×6 mesh, where the highest filled level is at 0.1320 and the lowest empty one at 3.2465 eV. Its core levels, by atom, are:

```
       N       E                     dE             d eps       ncg     rms          rms(c)
DAV:   6    -0.346908659849E+02   -0.11228E-05   -0.37293E-06  4272   0.121E-02
   1 F= -.34690866E+02 E0= -.34690866E+02  d E =-.104061E-21

the core state eigenenergies are
   1-
   2-
   3-
   4-
   5-
   6-
   7-  1s  -1528.6445  2s   -108.2848  2p    -69.2363
   8-  1s  -1528.6445  2s   -108.2848  2p    -69.2363
```

The ground state in LAK, on a 6×7×6 mesh, where the highest filled level is at 0.0976 and the lowest empty one at 3.3537 eV. Its core levels, by atom, are:

```
       N       E                     dE             d eps       ncg     rms          rms(c)
DAV:   7    -0.272113364281E+02    0.12377E-05   -0.17129E-06  2768   0.983E-03
   1 F= -.27211336E+02 E0= -.27211336E+02  d E =-.579191E-19

the core state eigenenergies are
   1-
   2-
   3-
   4-
   5-
   6-
   7-  1s  -1530.9065  2s   -110.1135  2p    -70.6634
   8-  1s  -1530.9065  2s   -110.1135  2p    -70.6634
```

A level's depth is the highest filled level less its own energy:

| Site | Shell | Depth in r²SCAN (eV) | Depth in LAK (eV) |
| --- | --- | --- | --- |
| Al1 | 2p | 69.368 | 70.761 |

Its holes are made in a supercell of 64 atoms, in which a hole's images lie at least 8.8 Å away. The electron leaves the cell, whose charge a uniform background cancels.

The charge's images are screened by the electrons' permittivity, which r²SCAN gives, for independent particles and at zero frequency, as:

```
  frequency dependent      REAL DIELECTRIC FUNCTION (independent particle, no local field effects) density-density
     E(ev)        X           Y           Z          XY          YZ          ZX
  --------------------------------------------------------------------------------------------------------------
    0.000000    4.101894    4.101894    4.206222    0.000000    0.000000   -0.000000
```

With it, Ewald's sum for a point charge in this supercell gives 0.623 eV, which the images have taken off the hole's energy and is added back.

A hole in Al1's 2p shell, on a 3×3×2 mesh. The settings with the hole are below, and then the last cycles without it and with it.

```
ENCUT = 450
LREAL = Auto
NBANDS = 58
ISMEAR = 0
SIGMA = 0.03
METAGGA = R2SCAN
ICORELEVEL = 2
CLNT = 2
CLN = 2
CLL = 1
CLZ = 1
NELECT = 96.0

       N       E                     dE             d eps       ncg     rms          rms(c)
DAV:   6    -0.278120045306E+03   -0.23843E-03   -0.18493E-05   672   0.203E-02    0.104E-02
DAV:   7    -0.278120051659E+03   -0.63536E-05   -0.27602E-06   626   0.778E-03
   1 F= -.27812005E+03 E0= -.27812005E+03  d E =-.543031E-15
the core state eigenenergies are
  49-  1s  -1528.0485  2s   -107.6872  2p    -68.6388

       N       E                     dE             d eps       ncg     rms          rms(c)
DAV:  12    -0.282190952980E+03   -0.96158E-04   -0.89681E-04  1040   0.116E-01    0.505E-02
DAV:  13    -0.282190940079E+03    0.12900E-04   -0.15788E-05   664   0.314E-02
   1 F= -.28219094E+03 E0= -.28219094E+03  d E =-.351223E-13
```

VASP's list of core levels for the supercell without the hole has it at -68.6388 eV. So the hole adds (-282.191) − (-278.120) + (-68.639) + 0.623 = -72.086 eV to the level's depth.

| Site | Depth (eV) | Hole taken from | What it adds (eV) | Sum (eV) |
| --- | --- | --- | --- | --- |
| Al1 | 69.368 | Al1 | -72.086 | -2.718 |

### CsAlH4, a competing phase

Within 0.02 Å its space group is I41/amd, and its cell of 12 atoms has these vectors in Å, which fix x, y and z: a₁ = (0.0000, -5.5670, 0.0000); a₂ = (-5.5670, 0.0000, 0.0000); a₃ = (2.7835, -2.7835, -7.0957). Each atom's number in VASP's tables for this cell (a supercell has its own), its site and its fractional coordinates are:

(This output is printed above, under “NMR shieldings of CsAl3HgH12, polymorph F1”.)

(This table is printed above, under “NMR shieldings of CsAl3HgH12, polymorph F1”.)

The ground state in r²SCAN, on a 5×5×4 mesh, where the highest filled level is at -1.6254 and the lowest empty one at 3.0002 eV. Its core levels, by atom, are:

```
       N       E                     dE             d eps       ncg     rms          rms(c)
DAV:   6    -0.980049248871E+02   -0.65925E-06   -0.11486E-05  2228   0.168E-02
   1 F= -.98004925E+02 E0= -.98004925E+02  d E =-.100289E-11

the core state eigenenergies are
   1-
   2-
   3-
   4-
   5-
   6-
   7-
   8-
   9-  1s  -1528.2901  2s   -108.3255  2p    -69.2623
  10-  1s  -1528.2901  2s   -108.3255  2p    -69.2623
  11-  1s -35918.0946  2s  -5658.1780  2p  -5081.8145  3s  -1184.0513  3p   -997.4022
       3d   -723.7688  4s   -224.4164  4p   -164.1447  4d    -75.8468
  12-  1s -35918.0946  2s  -5658.1780  2p  -5081.8145  3s  -1184.0513  3p   -997.4022
       3d   -723.7688  4s   -224.4164  4p   -164.1447  4d    -75.8468
```

The ground state in LAK, on a 5×5×4 mesh, where the highest filled level is at -1.6639 and the lowest empty one at 2.9663 eV. Its core levels, by atom, are:

```
       N       E                     dE             d eps       ncg     rms          rms(c)
DAV:   8     0.325080674952E+02   -0.15885E-06   -0.24442E-06  1524   0.771E-03
   1 F= 0.32508067E+02 E0= 0.32508067E+02  d E =-.207812E-11

the core state eigenenergies are
   1-
   2-
   3-
   4-
   5-
   6-
   7-
   8-
   9-  1s  -1530.5483  2s   -110.1376  2p    -70.6770
  10-  1s  -1530.5483  2s   -110.1376  2p    -70.6770
  11-  1s -35943.8288  2s  -5672.8461  2p  -5097.6994  3s  -1189.9641  3p  -1003.5297
       3d   -730.7335  4s   -227.5202  4p   -167.1322  4d    -78.3549
  12-  1s -35943.8288  2s  -5672.8461  2p  -5097.6994  3s  -1189.9641  3p  -1003.5297
       3d   -730.7335  4s   -227.5202  4p   -167.1322  4d    -78.3549
```

A level's depth is the highest filled level less its own energy:

| Site | Shell | Depth in r²SCAN (eV) | Depth in LAK (eV) |
| --- | --- | --- | --- |
| Al1 | 2p | 67.637 | 69.013 |
| Cs1 | 3d | 722.143 | 729.070 |

Its holes are made in a supercell of 60 atoms, in which a hole's images lie at least 11.3 Å away. The electron leaves the cell, whose charge a uniform background cancels.

The charge's images are screened by the electrons' permittivity, which r²SCAN gives, for independent particles and at zero frequency, as:

```
  frequency dependent      REAL DIELECTRIC FUNCTION (independent particle, no local field effects) density-density
     E(ev)        X           Y           Z          XY          YZ          ZX
  --------------------------------------------------------------------------------------------------------------
    0.000000    2.768781    2.768781    2.765459   -0.000000   -0.000000   -0.000000
```

With it, Ewald's sum for a point charge in this supercell gives 0.728 eV, which the images have taken off the hole's energy and is added back.

A hole in Al1's 2p shell, on a 2×2×2 mesh. The settings with the hole are below, and then the last cycles without it and with it.

```
ENCUT = 450
LREAL = Auto
NBANDS = 89
ISMEAR = 0
SIGMA = 0.03
METAGGA = R2SCAN
ICORELEVEL = 2
CLNT = 2
CLN = 2
CLL = 1
CLZ = 1
NELECT = 160.0

       N       E                     dE             d eps       ncg     rms          rms(c)
DAV:  13    -0.473398117938E+03    0.11798E-03   -0.12444E-04   424   0.286E-02    0.237E-02
DAV:  14    -0.473398100540E+03    0.17398E-04   -0.32996E-05   404   0.175E-02
   1 F= -.47339810E+03 E0= -.47339810E+03  d E =-.739619E-11
the core state eigenenergies are
  41-  1s  -1528.6908  2s   -108.7262  2p    -69.6630

       N       E                     dE             d eps       ncg     rms          rms(c)
DAV:  10    -0.475909634923E+03    0.44015E-04   -0.61089E-04   776   0.834E-02    0.250E-02
DAV:  11    -0.475909656547E+03   -0.21623E-04   -0.16800E-04   600   0.431E-02
   1 F= -.47590966E+03 E0= -.47590966E+03  d E =-.768959E-22
```

VASP's list of core levels for the supercell without the hole has it at -69.6630 eV. So the hole adds (-475.910) − (-473.398) + (-69.663) + 0.728 = -71.447 eV to the level's depth.

A hole in Cs1's 3d shell, on a 2×2×2 mesh. The settings with the hole are below, and then the last cycles without it and with it.

```
ENCUT = 450
LREAL = Auto
NBANDS = 89
ISMEAR = 0
SIGMA = 0.03
METAGGA = R2SCAN
ICORELEVEL = 2
CLNT = 3
CLN = 3
CLL = 2
CLZ = 1
NELECT = 160.0

       N       E                     dE             d eps       ncg     rms          rms(c)
DAV:  16    -0.475094750529E+03    0.59852E-04   -0.19590E-02   832   0.335E-01    0.290E-01
DAV:  17    -0.475094740133E+03    0.10396E-04   -0.31482E-04   660   0.742E-02
   1 F= -.47509474E+03 E0= -.47509474E+03  d E =-.125148E-10
the core state eigenenergies are
  51-  1s -35918.4376  2s  -5658.5192  2p  -5082.1559  3s  -1184.3896  3p   -997.7405
       3d   -724.1074  4s   -224.7504  4p   -164.4784  4d    -76.1798

       N       E                     dE             d eps       ncg     rms          rms(c)
DAV:  18    -0.485627083621E+03   -0.11979E-03   -0.10468E-03   736   0.831E-02    0.614E-01
DAV:  19    -0.485627090413E+03   -0.67913E-05   -0.24036E-05   512   0.184E-02
   1 F= -.48562709E+03 E0= -.48562709E+03  d E =-.221146E-24
```

VASP's list of core levels for the supercell without the hole has it at -724.1074 eV. So the hole adds (-485.627) − (-475.095) + (-724.107) + 0.728 = -733.912 eV to the level's depth.

| Site | Depth (eV) | Hole taken from | What it adds (eV) | Sum (eV) |
| --- | --- | --- | --- | --- |
| Al1 | 67.637 | Al1 | -71.447 | -3.810 |
| Cs1 | 722.143 | Cs1 | -733.912 | -11.768 |

### H2, a competing phase

None of its elements has a core line that is calculated here.

### Hg, a competing phase

Within 0.02 Å its space group is P-1, and its cell of 1 atom has these vectors in Å, which fix x, y and z: a₁ = (2.9345, -0.0119, -0.0844); a₂ = (0.3873, 3.1462, 0.0806); a₃ = (0.4677, 1.5320, 2.7335). Each atom's number in VASP's tables for this cell (a supercell has its own), its site and its fractional coordinates are:

```
  1 Hg1   0.00000 0.00000 0.00000
```

| Site | Atoms in the cell | Neighbours (within 1.2 times either atom's nearest, as they are or scaled by covalent radii, with no atom but hydrogen between; a cation among anions lists only those) |
| --- | --- | --- |
| Hg1 | 1 | 8 Hg at 2.94–3.17 Å |

The ground state in r²SCAN, on a 11×12×12 mesh, where the Fermi level is at 5.3900 eV. Its core levels, by atom, are:

```
       N       E                     dE             d eps       ncg     rms          rms(c)
DAV:   9    -0.492750377219E+02    0.16355E-07   -0.10014E-08 15329   0.133E-03
   1 F= -.49275038E+02 E0= -.49274520E+02  d E =-.103629E-02

the core state eigenenergies are
   1-  1s -83355.2418  2s -14810.4028  2p -12778.2575  3s  -3529.0251  3p  -2940.3012
       3d  -2322.9212  4s   -782.1316  4p   -588.0651  4d   -357.5867  4f   -101.8698
```

The ground state in LAK, on a 11×12×12 mesh, where the Fermi level is at 5.9004 eV. Its core levels, by atom, are:

```
       N       E                     dE             d eps       ncg     rms          rms(c)
DAV:  10     0.583230900451E+02   -0.99430E-07   -0.90180E-09 15273   0.160E-03
   1 F= 0.58323090E+02 E0= 0.58323985E+02  d E =-.179020E-02

the core state eigenenergies are
   1-  1s -83389.6348  2s -14832.0752  2p -12802.1188  3s  -3538.6070  3p  -2950.4699
       3d  -2334.4527  4s   -786.5165  4p   -592.3907  4d   -361.9776  4f   -105.6643
```

A level's depth is the Fermi level less its own energy:

| Site | Shell | Depth in r²SCAN (eV) | Depth in LAK (eV) |
| --- | --- | --- | --- |
| Hg1 | 4f | 107.260 | 111.565 |

Its holes are made in a supercell of 27 atoms, in which a hole's images lie at least 9.5 Å away. It has no gap, so the electron stays in the cell, at the Fermi level.

A hole in Hg1's 4f shell, on a 4×4×4 mesh. The settings with the hole are below, and then the last cycles without it and with it.

```
ENCUT = 450
LREAL = Auto
NBANDS = 179
ISMEAR = 0
SIGMA = 0.1
NELECT = 333.0
METAGGA = R2SCAN
ICORELEVEL = 2
CLNT = 1
CLN = 4
CLL = 3
CLZ = 1

       N       E                     dE             d eps       ncg     rms          rms(c)
DAV:   4    -0.133235649401E+04   -0.55946E-03   -0.35550E-03 18134   0.207E-01    0.132E-01
DAV:   5    -0.133235648921E+04    0.48015E-05   -0.17805E-04 12629   0.205E-01
   1 F= -.13323565E+04 E0= -.13323383E+04  d E =-.363119E-01
the core state eigenenergies are
   1-  1s -83358.0870  2s -14813.2624  2p -12781.1159  3s  -3531.9038  3p  -2943.1802
       3d  -2325.7980  4s   -785.0381  4p   -590.9745  4d   -360.4986  4f   -104.7847

       N       E                     dE             d eps       ncg     rms          rms(c)
DAV:  10    -0.172802087744E+04    0.10567E-04   -0.23278E-03 17072   0.183E-01    0.159E+00
DAV:  11    -0.172802088177E+04   -0.43310E-05   -0.11620E-04  9289   0.403E-02
   1 F= -.17280209E+04 E0= -.17279974E+04  d E =-.469026E-01
```

VASP's list of core levels for the supercell without the hole has it at -104.7847 eV, and that run has its Fermi level at 2.5211 eV. So the hole adds (-1727.997) − (-1332.338) + (-104.785) − (2.521) = -502.965 eV to the level's depth.

| Site | Depth (eV) | Hole taken from | What it adds (eV) | Sum (eV) |
| --- | --- | --- | --- | --- |
| Hg1 | 107.260 | Hg1 | -502.965 | -395.705 |

### Shifts

The mean of Al's sums in AlH3, weighted by atoms, is -2.718 eV. So Al1's line lies at -2.163 − (-2.718) = +0.55 eV from it. The column without the hole is the same difference of the depths alone, and the error bar is how much that changes in LAK.

| Element | Reference | Mean of its sums (eV) |
| --- | --- | --- |
| Al | AlH3 | -2.718 |
| Cs | CsAlH4 | -11.768 |
| Hg | Hg | -395.705 |

| Line | Phase | Site | Atoms | Reference | Shift (eV) | That shell's level, without the hole (eV) | Own hole |
| --- | --- | --- | --- | --- | --- | --- | --- |
| Al 2p | F1-1 | Al1 | 1 | AlH3 | +0.55 ± 0.01 | +0.50 | no |
| Al 2p | F1-1 | Al2 | 1 | AlH3 | +0.43 ± <0.01 | +0.41 | yes |
| Al 2p | F1-1 | Al3 | 1 | AlH3 | +0.72 ± 0.03 | +0.77 | no |
| Al 2p | F1-1 | Al4 | 1 | AlH3 | +0.59 ± <0.01 | +0.54 | yes |
| Al 2p | F1-1 | Al5 | 1 | AlH3 | +0.44 ± <0.01 | +0.43 | no |
| Al 2p | F1-1 | Al6 | 1 | AlH3 | +0.75 ± 0.02 | +0.80 | yes |
| Al 2p | CsAlH4 | Al1 | 2 | AlH3 | -1.09 ± 0.02 | -1.73 | yes |
| Cs 3d | F1-1 | Cs1 | 1 | CsAlH4 | +1.34 ± 0.03 | +1.68 | no |
| Cs 3d | F1-1 | Cs2 | 1 | CsAlH4 | +1.34 ± 0.03 | +1.68 | yes |
| Hg 4f | F1-1 | Hg1 | 1 | Hg | -0.48 ± 0.24 | -1.86 | yes |
| Hg 4f | F1-1 | Hg2 | 1 | Hg | -0.73 ± 0.25 | -2.07 | yes |

The spacing of two elements' lines needs no valence top, and no correction for images while both holes stay compact, so its change from a competing phase is the surer mark. Its error bar is how much the same change, taken from the depths alone, differs in LAK.

| Lines | Phase | Competing phase | Difference of the mean sums (eV) | The same in the competing phase (eV) | Change (eV) |
| --- | --- | --- | --- | --- | --- |
| Cs 3d − Al 2p | F1-1 | CsAlH4 | -8.296 | -7.959 | -0.34 ± <0.01 |

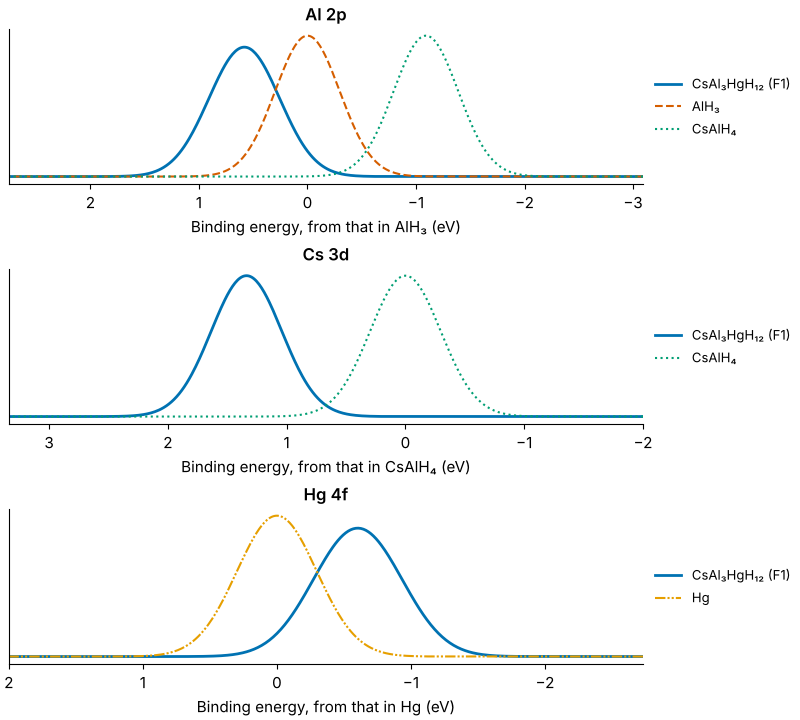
The core-level photoemission lines of CsAl3HgH12 (F1) and of its competing phases, with a core hole, in r²SCAN. Each crystal's energies are counted from its own valence top, or Fermi level if it has no gap, so unless both are metals, an offset between two crystals' lines includes the difference between those zeros. Each panel's zero is the mean line of the phase that its axis names. Lines are drawn 0.7 eV wide, without spin–orbit partners or satellites.

### Wall times

Each is the whole time from the start to the converged result. Like runs can differ several times over from one machine to another.

```
VASP, r²SCAN, core levels, CsAl3HgH12 (F1-1), 34 atoms, 500 eV, 4×3×3 k-points: 3.5 min on 16 virtual CPU cores (Intel(R) Xeon(R) Processor @ 2.80GHz)
VASP, LAK, core levels, CsAl3HgH12 (F1-1), 34 atoms, 500 eV, 4×3×3 k-points: 2.6 min on 16 virtual CPU cores (AMD EPYC)
VASP, r²SCAN, permittivity, CsAl3HgH12 (F1-1), 34 atoms, 450 eV, 4×3×3 k-points: 4.7 min on 16 virtual CPU cores (AMD EPYC)
VASP, r²SCAN, ground state and a hole in Al2's 2p, CsAl3HgH12 (F1-1), 68 atoms, 450 eV, 2×2×2 k-points: 3.5 min on 16 virtual CPU cores (AMD EPYC)
VASP, r²SCAN, ground state and a hole in Al4's 2p, CsAl3HgH12 (F1-1), 68 atoms, 450 eV, 2×2×2 k-points: 2.9 min on 16 virtual CPU cores (Intel(R) Xeon(R) Processor)
VASP, r²SCAN, ground state and a hole in Al6's 2p, CsAl3HgH12 (F1-1), 68 atoms, 450 eV, 2×2×2 k-points: 3.1 min on 16 virtual CPU cores (Intel(R) Xeon(R) Processor)
VASP, r²SCAN, ground state and a hole in Cs2's 3d, CsAl3HgH12 (F1-1), 68 atoms, 450 eV, 2×2×2 k-points: 3.9 min on 16 virtual CPU cores (Intel(R) Xeon(R) Processor)
VASP, r²SCAN, ground state and a hole in Hg1's 4f, CsAl3HgH12 (F1-1), 68 atoms, 450 eV, 2×2×2 k-points: 1.3 min on 16 virtual CPU cores (AMD EPYC)
VASP, r²SCAN, ground state and a hole in Hg2's 4f, CsAl3HgH12 (F1-1), 68 atoms, 450 eV, 2×2×2 k-points: 2.9 min on 16 virtual CPU cores (AMD EPYC)
VASP, r²SCAN, core levels, AlH3, 8 atoms, 500 eV, 6×7×6 k-points: 0.40 min on 16 virtual CPU cores (Intel(R) Xeon(R) Processor)
VASP, LAK, core levels, AlH3, 8 atoms, 500 eV, 6×7×6 k-points: 0.50 min on 16 virtual CPU cores (Intel(R) Xeon(R) Processor)
VASP, r²SCAN, permittivity, AlH3, 8 atoms, 450 eV, 6×7×6 k-points: 1.6 min on 16 virtual CPU cores (AMD EPYC)
VASP, r²SCAN, ground state and a hole in Al1's 2p, AlH3, 64 atoms, 450 eV, 3×3×2 k-points: 1.5 min on 16 virtual CPU cores (AMD EPYC)
VASP, r²SCAN, core levels, CsAlH4, 12 atoms, 500 eV, 5×5×4 k-points: 0.85 min on 16 virtual CPU cores (AMD EPYC)
VASP, LAK, core levels, CsAlH4, 12 atoms, 500 eV, 5×5×4 k-points: 0.82 min on 16 virtual CPU cores (AMD EPYC)
VASP, r²SCAN, permittivity, CsAlH4, 12 atoms, 450 eV, 4×4×3 k-points: 1.1 min on 16 virtual CPU cores (AMD EPYC)
VASP, r²SCAN, ground state and a hole in Al1's 2p, CsAlH4, 60 atoms, 450 eV, 2×2×2 k-points: 4.3 min on 16 virtual CPU cores (AMD EPYC)
VASP, r²SCAN, ground state and a hole in Cs1's 3d, CsAlH4, 60 atoms, 450 eV, 2×2×2 k-points: 6.0 min on 16 virtual CPU cores (AMD EPYC)
VASP, r²SCAN, core levels, Hg, 1 atoms, 500 eV, 11×12×12 k-points: 5.5 min on 16 virtual CPU cores (Intel(R) Xeon(R) Processor)
VASP, LAK, core levels, Hg, 1 atoms, 500 eV, 11×12×12 k-points: 0.72 min on 16 virtual CPU cores (AMD EPYC)
VASP, r²SCAN, ground state and a hole in Hg1's 4f, Hg, 27 atoms, 450 eV, 4×4×4 k-points: 15.2 min on 16 virtual CPU cores (Intel(R) Xeon(R) Processor)
```

## Valence photoemission of CsAl3HgH12, polymorph F1

An X-ray ejects a valence electron from close to a nucleus, where its orbital is much as in the free atom. So the spectrum is the density of filled states, with each element's s, p, d and f parts weighted by that atomic shell's cross-section: I(E) = Σ (σ/s) × D(E), with s the share that is explained below. The weights fall at different rates as the photons harden, so two photon energies tell the orbitals apart.

The states are from r²SCAN, at a cutoff of 500 eV, on the structure that r²SCAN+rVV10 relaxed, and are repeated in LAK, a meta-GGA of another design, for an error bar. Their energies are Kohn–Sham levels, which put localised bands at too small a binding energy. Spin–orbit splitting, satellites, lifetimes and the angle of emission are left out. Spectra are broadened to 0.6 eV at half height.

A cross-section is for a whole electron, while D(E) counts only the part of each state that lies inside the atoms' spheres. So each cross-section is divided by the share of the free atom's orbital that lies inside the same sphere. That is rough where the share is small, as for a cation's empty outer shells.

Nothing bound by more than 34 eV is shown.

Ordering of polymorph F1: F1-1, P1, 34 atoms, standing for orderings with 96% of the polymorph's weight at 300 K. Taken as metals: Hg.

For reference, AlH3, CsAlH4, H2 and Hg are relaxed in the same way and put through the same calculation. They made up the lowest mixture of competing phases at 0 K in the learned potential of the structure search. DFT may favour another mixture, so a sample that split could hold other phases, with other spectra.

The cross-sections are calculated for free atoms in their ground configurations, in the Hartree–Fock–Slater model, without relativity. For each electron of a shell l they are σ = (4π²αω/3)[l R(l − 1)² + (l + 1) R(l + 1)²]/(2l + 1), with R the radial dipole integral to the continuum. Each orbital is given the cross-section of the element's outermost shell of that kind. Where the filled s or p shell beneath is in the valence too, states within 6 eV of that deep band's peak are given the deep shell's cross-section instead. A d or f part with no such shell in the valence is mostly the neighbours' tails, and gets no weight.

| Shell | Level in the free atom (eV) | Barns per electron at 1.5 keV | Barns per electron at 6 keV | Radius set for the sphere (Å) | Share inside it |
| --- | --- | --- | --- | --- | --- |
| H 1s | -13.6 | 2.94 | 0.0263 | 0.6 | 0.396 |
| Al 3s | -10.1 | 357 | 10.2 | 1.21 | 0.498 |
| Al 3p | -4.9 | 43.9 | 0.338 | 1.21 | 0.254 |
| Cs 6s | -3.6 | 82.7 | 5.76 | 1.45 | 0.0378 |
| Cs 5s | -28.9 | 1290 | 89.7 | 1.45 | 0.938 |
| Cs 6p | -2.4 | 39.5 | 1.93 | 1.45 | 0.0165 |
| Cs 5p | -17.1 | 1140 | 55.5 | 1.45 | 0.856 |
| Hg 6s | -7.7 | 355 | 27.6 | 1.32 | 0.361 |
| Hg 5d | -17.3 | 2990 | 113 | 1.32 | 0.955 |
| Cs 5d | -2.4 | 231 | 3.8 | 1.45 | 0.261 |
| H 2p | -3.4 | 0.000827 | 0.00000186 | 0.6 | 0.00616 |
| Hg 6p | -3.6 | 130 | 9.32 | 1.32 | 0.107 |

### CsAl3HgH12, polymorph F1, ordering F1-1

In r²SCAN, on a 5×4×3 mesh, the highest filled level is at 0.9044 eV. The settings and the last cycles are below, and then, as a sample of VASP's projections, those of the highest filled band at the first k-point. The atoms are 24 H, 6 Al, 2 Cs, 2 Hg, in that order.

```
ENCUT = 500
ISMEAR = 0
SIGMA = 0.03
METAGGA = R2SCAN
LORBIT = 1
RWIGS = 0.6 1.21 1.45 1.32

       N       E                     dE             d eps       ncg     rms          rms(c)
DAV:   7    -0.279062333813E+03   -0.15146E-03   -0.13359E-04  5772   0.597E-02    0.530E-02
DAV:   8    -0.279062303443E+03    0.30370E-04   -0.47428E-05  4396   0.470E-02
   1 F= -.27906230E+03 E0= -.27906230E+03  d E =-.186836E-46

band    50 # energy    0.90439333 # occ.  2.00000000
ion      s     py     pz     px    dxy    dyz    dz2    dxz  x2-y2  fy3x2   fxyz   fyz2    fz3   fxz2   fzx2    fx3    tot
    1  0.030  0.000  0.000  0.000  0.000  0.000  0.000  0.000  0.000  0.000  0.000  0.000  0.000  0.000  0.000  0.000  0.030
    2  0.000  0.000  0.000  0.000  0.000  0.000  0.000  0.000  0.000  0.000  0.000  0.000  0.000  0.000  0.000  0.000  0.000
    3  0.028  0.000  0.000  0.000  0.000  0.000  0.000  0.000  0.000  0.000  0.000  0.000  0.000  0.000  0.000  0.000  0.029
    4  0.027  0.000  0.000  0.000  0.000  0.000  0.000  0.000  0.000  0.000  0.000  0.000  0.000  0.000  0.000  0.000  0.027
    5  0.001  0.000  0.000  0.000  0.000  0.000  0.000  0.000  0.000  0.000  0.000  0.000  0.000  0.000  0.000  0.000  0.001
    6  0.001  0.000  0.000  0.000  0.000  0.000  0.000  0.000  0.000  0.000  0.000  0.000  0.000  0.000  0.000  0.000  0.001
    7  0.009  0.000  0.000  0.000  0.000  0.000  0.000  0.000  0.000  0.000  0.000  0.000  0.000  0.000  0.000  0.000  0.009
    8  0.000  0.000  0.000  0.000  0.000  0.000  0.000  0.000  0.000  0.000  0.000  0.000  0.000  0.000  0.000  0.000  0.000
    9  0.000  0.000  0.000  0.000  0.000  0.000  0.000  0.000  0.000  0.000  0.000  0.000  0.000  0.000  0.000  0.000  0.000
   10  0.014  0.000  0.000  0.000  0.000  0.000  0.000  0.000  0.000  0.000  0.000  0.000  0.000  0.000  0.000  0.000  0.014
   11  0.034  0.000  0.000  0.000  0.000  0.000  0.000  0.000  0.000  0.000  0.000  0.000  0.000  0.000  0.000  0.000  0.034
   12  0.000  0.000  0.000  0.000  0.000  0.000  0.000  0.000  0.000  0.000  0.000  0.000  0.000  0.000  0.000  0.000  0.000
   13  0.017  0.000  0.000  0.000  0.000  0.000  0.000  0.000  0.000  0.000  0.000  0.000  0.000  0.000  0.000  0.000  0.017
   14  0.000  0.000  0.000  0.000  0.000  0.000  0.000  0.000  0.000  0.000  0.000  0.000  0.000  0.000  0.000  0.000  0.000
   15  0.003  0.000  0.000  0.000  0.000  0.000  0.000  0.000  0.000  0.000  0.000  0.000  0.000  0.000  0.000  0.000  0.003
   16  0.011  0.000  0.000  0.000  0.000  0.000  0.000  0.000  0.000  0.000  0.000  0.000  0.000  0.000  0.000  0.000  0.011
   17  0.020  0.000  0.000  0.000  0.000  0.000  0.000  0.000  0.000  0.000  0.000  0.000  0.000  0.000  0.000  0.000  0.020
   18  0.003  0.000  0.000  0.000  0.000  0.000  0.000  0.000  0.000  0.000  0.000  0.000  0.000  0.000  0.000  0.000  0.003
   19  0.021  0.000  0.000  0.000  0.000  0.000  0.000  0.000  0.000  0.000  0.000  0.000  0.000  0.000  0.000  0.000  0.021
   20  0.001  0.000  0.000  0.000  0.000  0.000  0.000  0.000  0.000  0.000  0.000  0.000  0.000  0.000  0.000  0.000  0.001
   21  0.001  0.000  0.000  0.000  0.000  0.000  0.000  0.000  0.000  0.000  0.000  0.000  0.000  0.000  0.000  0.000  0.001
   22  0.003  0.000  0.000  0.000  0.000  0.000  0.000  0.000  0.000  0.000  0.000  0.000  0.000  0.000  0.000  0.000  0.003
   23  0.033  0.000  0.000  0.000  0.000  0.000  0.000  0.000  0.000  0.000  0.000  0.000  0.000  0.000  0.000  0.000  0.033
   24  0.000  0.000  0.000  0.000  0.000  0.000  0.000  0.000  0.000  0.000  0.000  0.000  0.000  0.000  0.000  0.000  0.000
   25  0.002  0.000  0.000  0.000  0.000  0.000  0.015  0.000  0.002  0.000  0.000  0.000  0.000  0.000  0.000  0.000  0.020
   26  0.002  0.001  0.002  0.000  0.000  0.000  0.009  0.000  0.003  0.000  0.000  0.000  0.000  0.000  0.000  0.000  0.017
   27  0.001  0.009  0.000  0.000  0.000  0.000  0.000  0.000  0.000  0.000  0.000  0.000  0.000  0.000  0.000  0.000  0.011
   28  0.001  0.000  0.000  0.000  0.000  0.000  0.012  0.000  0.001  0.000  0.000  0.000  0.000  0.000  0.000  0.000  0.014
   29  0.000  0.003  0.000  0.000  0.000  0.001  0.008  0.000  0.001  0.000  0.000  0.000  0.000  0.000  0.000  0.000  0.013
   30  0.002  0.007  0.001  0.000  0.000  0.001  0.000  0.000  0.000  0.000  0.000  0.000  0.000  0.000  0.000  0.000  0.011
   31  0.000  0.002  0.000  0.000  0.000  0.000  0.000  0.000  0.000  0.000  0.000  0.000  0.000  0.000  0.000  0.000  0.002
   32  0.000  0.001  0.000  0.000  0.000  0.000  0.000  0.000  0.000  0.000  0.000  0.000  0.000  0.000  0.000  0.000  0.001
   33  0.059  0.000  0.000  0.000  0.000  0.000  0.000  0.000  0.002  0.000  0.000  0.000  0.000  0.000  0.000  0.000  0.062
   34  0.108  0.000  0.000  0.000  0.000  0.000  0.000  0.000  0.003  0.000  0.000  0.000  0.000  0.000  0.000  0.000  0.111
tot    0.432  0.023  0.005  0.000  0.000  0.002  0.046  0.000  0.013  0.000  0.000  0.001  0.000  0.000  0.001  0.000  0.524
```

In LAK, on a 5×4×3 mesh, the highest filled level is at 0.9046 eV. The settings and the last cycles are below, and then, as a sample of VASP's projections, those of the highest filled band at the first k-point. The atoms are 24 H, 6 Al, 2 Cs, 2 Hg, in that order.

```
ENCUT = 500
ISMEAR = 0
SIGMA = 0.03
METAGGA = LAK
LORBIT = 1
RWIGS = 0.6 1.21 1.45 1.32

       N       E                     dE             d eps       ncg     rms          rms(c)
DAV:   7     0.807807090218E+02    0.51645E-04   -0.12595E-04  6300   0.711E-02    0.406E-02
DAV:   8     0.807807308250E+02    0.21803E-04   -0.89645E-05  5340   0.722E-02
   1 F= 0.80780731E+02 E0= 0.80780731E+02  d E =-.127259E-61

band    50 # energy    0.90456333 # occ.  2.00000000
ion      s     py     pz     px    dxy    dyz    dz2    dxz  x2-y2  fy3x2   fxyz   fyz2    fz3   fxz2   fzx2    fx3    tot
    1  0.029  0.000  0.000  0.000  0.000  0.000  0.000  0.000  0.000  0.000  0.000  0.000  0.000  0.000  0.000  0.000  0.029
    2  0.000  0.000  0.000  0.000  0.000  0.000  0.000  0.000  0.000  0.000  0.000  0.000  0.000  0.000  0.000  0.000  0.000
    3  0.028  0.000  0.000  0.000  0.000  0.000  0.000  0.000  0.000  0.000  0.000  0.000  0.000  0.000  0.000  0.000  0.028
    4  0.026  0.000  0.000  0.000  0.000  0.000  0.000  0.000  0.000  0.000  0.000  0.000  0.000  0.000  0.000  0.000  0.027
    5  0.001  0.000  0.000  0.000  0.000  0.000  0.000  0.000  0.000  0.000  0.000  0.000  0.000  0.000  0.000  0.000  0.001
    6  0.001  0.000  0.000  0.000  0.000  0.000  0.000  0.000  0.000  0.000  0.000  0.000  0.000  0.000  0.000  0.000  0.001
    7  0.009  0.000  0.000  0.000  0.000  0.000  0.000  0.000  0.000  0.000  0.000  0.000  0.000  0.000  0.000  0.000  0.009
    8  0.000  0.000  0.000  0.000  0.000  0.000  0.000  0.000  0.000  0.000  0.000  0.000  0.000  0.000  0.000  0.000  0.000
    9  0.000  0.000  0.000  0.000  0.000  0.000  0.000  0.000  0.000  0.000  0.000  0.000  0.000  0.000  0.000  0.000  0.000
   10  0.013  0.000  0.000  0.000  0.000  0.000  0.000  0.000  0.000  0.000  0.000  0.000  0.000  0.000  0.000  0.000  0.013
   11  0.032  0.000  0.000  0.000  0.000  0.000  0.000  0.000  0.000  0.000  0.000  0.000  0.000  0.000  0.000  0.000  0.032
   12  0.000  0.000  0.000  0.000  0.000  0.000  0.000  0.000  0.000  0.000  0.000  0.000  0.000  0.000  0.000  0.000  0.000
   13  0.016  0.000  0.000  0.000  0.000  0.000  0.000  0.000  0.000  0.000  0.000  0.000  0.000  0.000  0.000  0.000  0.016
   14  0.000  0.000  0.000  0.000  0.000  0.000  0.000  0.000  0.000  0.000  0.000  0.000  0.000  0.000  0.000  0.000  0.000
   15  0.003  0.000  0.000  0.000  0.000  0.000  0.000  0.000  0.000  0.000  0.000  0.000  0.000  0.000  0.000  0.000  0.003
   16  0.011  0.000  0.000  0.000  0.000  0.000  0.000  0.000  0.000  0.000  0.000  0.000  0.000  0.000  0.000  0.000  0.011
   17  0.019  0.000  0.000  0.000  0.000  0.000  0.000  0.000  0.000  0.000  0.000  0.000  0.000  0.000  0.000  0.000  0.019
   18  0.003  0.000  0.000  0.000  0.000  0.000  0.000  0.000  0.000  0.000  0.000  0.000  0.000  0.000  0.000  0.000  0.003
   19  0.019  0.000  0.000  0.000  0.000  0.000  0.000  0.000  0.000  0.000  0.000  0.000  0.000  0.000  0.000  0.000  0.019
   20  0.000  0.000  0.000  0.000  0.000  0.000  0.000  0.000  0.000  0.000  0.000  0.000  0.000  0.000  0.000  0.000  0.000
   21  0.001  0.000  0.000  0.000  0.000  0.000  0.000  0.000  0.000  0.000  0.000  0.000  0.000  0.000  0.000  0.000  0.001
   22  0.003  0.000  0.000  0.000  0.000  0.000  0.000  0.000  0.000  0.000  0.000  0.000  0.000  0.000  0.000  0.000  0.003
   23  0.031  0.000  0.000  0.000  0.000  0.000  0.000  0.000  0.000  0.000  0.000  0.000  0.000  0.000  0.000  0.000  0.031
   24  0.000  0.000  0.000  0.000  0.000  0.000  0.000  0.000  0.000  0.000  0.000  0.000  0.000  0.000  0.000  0.000  0.000
   25  0.002  0.000  0.000  0.000  0.000  0.000  0.015  0.000  0.002  0.000  0.000  0.000  0.000  0.000  0.000  0.000  0.020
   26  0.002  0.001  0.002  0.000  0.000  0.000  0.009  0.000  0.003  0.000  0.000  0.000  0.000  0.000  0.000  0.000  0.017
   27  0.001  0.009  0.000  0.000  0.000  0.000  0.000  0.000  0.000  0.000  0.000  0.000  0.000  0.000  0.000  0.000  0.011
   28  0.001  0.000  0.000  0.000  0.000  0.000  0.012  0.000  0.001  0.000  0.000  0.000  0.000  0.000  0.000  0.000  0.014
   29  0.000  0.003  0.000  0.000  0.000  0.001  0.008  0.000  0.001  0.000  0.000  0.000  0.000  0.000  0.000  0.000  0.013
   30  0.001  0.006  0.001  0.000  0.000  0.001  0.000  0.000  0.000  0.000  0.000  0.000  0.000  0.000  0.000  0.000  0.010
   31  0.000  0.002  0.000  0.000  0.000  0.000  0.000  0.000  0.000  0.000  0.000  0.000  0.000  0.000  0.000  0.000  0.002
   32  0.000  0.001  0.000  0.000  0.000  0.000  0.000  0.000  0.000  0.000  0.000  0.000  0.000  0.000  0.000  0.000  0.001
   33  0.063  0.000  0.000  0.000  0.000  0.000  0.000  0.000  0.002  0.000  0.000  0.000  0.000  0.000  0.000  0.000  0.066
   34  0.117  0.000  0.000  0.000  0.000  0.000  0.000  0.000  0.002  0.000  0.000  0.000  0.000  0.000  0.000  0.000  0.120
tot    0.433  0.022  0.005  0.000  0.000  0.002  0.044  0.000  0.012  0.000  0.000  0.001  0.000  0.000  0.001  0.000  0.521
```

The filled states of r²SCAN, per eV and atom, summed from VASP's projections with a Gaussian of standard deviation 0.15 eV, and the two spectra in barns per eV and atom, are below. Rows with next to no filled states are left out.

| Binding energy (eV) | H s | Al s | Al p | Al d | Cs s | Cs p | Hg s | Hg d | At 1.5 keV | At 6 keV |
| --- | --- | --- | --- | --- | --- | --- | --- | --- | --- | --- |
| 0.0 | 0.005 | 0.000 | 0.000 | 0.001 | 0.000 | 0.000 | 0.005 | 0.000 | 8.05 | 0.555 |
| 0.2 | 0.019 | 0.001 | 0.002 | 0.004 | 0.000 | 0.000 | 0.013 | 0.000 | 15.8 | 1.06 |
| 0.4 | 0.048 | 0.001 | 0.005 | 0.010 | 0.000 | 0.001 | 0.018 | 0.001 | 23.3 | 1.5 |
| 0.6 | 0.072 | 0.002 | 0.008 | 0.015 | 0.000 | 0.001 | 0.019 | 0.002 | 27.9 | 1.75 |
| 0.8 | 0.060 | 0.002 | 0.008 | 0.012 | 0.000 | 0.001 | 0.019 | 0.001 | 29.6 | 1.8 |
| 1.0 | 0.062 | 0.002 | 0.010 | 0.012 | 0.000 | 0.001 | 0.017 | 0.001 | 30.9 | 1.82 |
| 1.2 | 0.086 | 0.003 | 0.016 | 0.016 | 0.000 | 0.002 | 0.018 | 0.002 | 33.3 | 1.89 |
| 1.4 | 0.076 | 0.004 | 0.017 | 0.013 | 0.000 | 0.002 | 0.017 | 0.002 | 35.4 | 1.96 |
| 1.6 | 0.069 | 0.004 | 0.018 | 0.010 | 0.000 | 0.002 | 0.018 | 0.002 | 35.8 | 1.96 |
| 1.8 | 0.062 | 0.004 | 0.018 | 0.009 | 0.000 | 0.002 | 0.017 | 0.002 | 33.3 | 1.77 |
| 2.0 | 0.052 | 0.003 | 0.017 | 0.006 | 0.000 | 0.001 | 0.009 | 0.002 | 29 | 1.46 |
| 2.2 | 0.063 | 0.003 | 0.023 | 0.007 | 0.000 | 0.002 | 0.008 | 0.002 | 27.2 | 1.29 |
| 2.4 | 0.058 | 0.003 | 0.023 | 0.006 | 0.000 | 0.002 | 0.009 | 0.003 | 28.8 | 1.33 |
| 2.6 | 0.057 | 0.003 | 0.024 | 0.004 | 0.000 | 0.003 | 0.009 | 0.004 | 32.2 | 1.45 |
| 2.8 | 0.067 | 0.004 | 0.031 | 0.004 | 0.000 | 0.003 | 0.009 | 0.005 | 34.3 | 1.49 |
| 3.0 | 0.057 | 0.004 | 0.027 | 0.003 | 0.000 | 0.003 | 0.006 | 0.004 | 33.4 | 1.38 |
| 3.2 | 0.057 | 0.004 | 0.028 | 0.003 | 0.000 | 0.003 | 0.004 | 0.005 | 31.5 | 1.22 |
| 3.4 | 0.062 | 0.004 | 0.032 | 0.003 | 0.000 | 0.002 | 0.003 | 0.005 | 30.1 | 1.11 |
| 3.6 | 0.050 | 0.004 | 0.026 | 0.002 | 0.000 | 0.002 | 0.002 | 0.004 | 30.4 | 1.1 |
| 3.8 | 0.050 | 0.004 | 0.027 | 0.001 | 0.000 | 0.002 | 0.002 | 0.006 | 34.6 | 1.27 |
| 4.0 | 0.055 | 0.005 | 0.029 | 0.001 | 0.000 | 0.003 | 0.004 | 0.009 | 40.5 | 1.52 |
| 4.2 | 0.039 | 0.004 | 0.021 | 0.001 | 0.000 | 0.002 | 0.003 | 0.008 | 54.3 | 2.05 |
| 4.4 | 0.021 | 0.004 | 0.011 | 0.001 | 0.000 | 0.001 | 0.001 | 0.009 | 144 | 5.42 |
| 4.6 | 0.019 | 0.007 | 0.006 | 0.001 | 0.000 | 0.002 | 0.000 | 0.055 | 475 | 17.9 |
| 4.8 | 0.028 | 0.011 | 0.006 | 0.001 | 0.000 | 0.003 | 0.001 | 0.328 | 1120 | 42.2 |
| 5.0 | 0.039 | 0.015 | 0.009 | 0.001 | 0.000 | 0.006 | 0.002 | 0.694 | 1740 | 65.8 |
| 5.2 | 0.046 | 0.015 | 0.009 | 0.001 | 0.000 | 0.007 | 0.002 | 0.699 | 1880 | 70.8 |
| 5.4 | 0.050 | 0.017 | 0.008 | 0.001 | 0.000 | 0.006 | 0.002 | 0.514 | 1440 | 54.5 |
| 5.6 | 0.059 | 0.017 | 0.006 | 0.001 | 0.000 | 0.005 | 0.001 | 0.170 | 793 | 29.9 |
| 5.8 | 0.064 | 0.017 | 0.005 | 0.001 | 0.000 | 0.005 | 0.001 | 0.043 | 323 | 12.2 |
| 6.0 | 0.057 | 0.014 | 0.004 | 0.000 | 0.000 | 0.006 | 0.000 | 0.016 | 122 | 4.58 |
| 6.2 | 0.057 | 0.013 | 0.005 | 0.000 | 0.000 | 0.009 | 0.001 | 0.008 | 60.4 | 2.3 |
| 6.4 | 0.053 | 0.014 | 0.004 | 0.000 | 0.000 | 0.010 | 0.001 | 0.004 | 40.9 | 1.57 |
| 6.6 | 0.039 | 0.016 | 0.004 | 0.000 | 0.000 | 0.007 | 0.001 | 0.003 | 29.1 | 1.11 |
| 6.8 | 0.015 | 0.009 | 0.002 | 0.000 | 0.000 | 0.003 | 0.000 | 0.001 | 19.9 | 0.74 |
| 7.0 | 0.010 | 0.009 | 0.002 | 0.000 | 0.000 | 0.003 | 0.000 | 0.001 | 16.4 | 0.61 |
| 7.2 | 0.012 | 0.011 | 0.002 | 0.000 | 0.000 | 0.005 | 0.000 | 0.001 | 21.1 | 0.842 |
| 7.4 | 0.008 | 0.009 | 0.002 | 0.000 | 0.000 | 0.008 | 0.000 | 0.000 | 47.7 | 2.11 |
| 7.6 | 0.016 | 0.018 | 0.003 | 0.000 | 0.000 | 0.040 | 0.000 | 0.001 | 131 | 6.13 |
| 7.8 | 0.019 | 0.021 | 0.003 | 0.000 | 0.000 | 0.184 | 0.000 | 0.002 | 282 | 13.5 |
| 8.0 | 0.015 | 0.012 | 0.002 | 0.000 | 0.000 | 0.396 | 0.001 | 0.002 | 410 | 19.7 |
| 8.2 | 0.016 | 0.009 | 0.002 | 0.000 | 0.000 | 0.353 | 0.001 | 0.002 | 398 | 19.2 |
| 8.4 | 0.016 | 0.012 | 0.002 | 0.000 | 0.000 | 0.172 | 0.000 | 0.001 | 266 | 12.8 |
| 8.6 | 0.015 | 0.015 | 0.002 | 0.000 | 0.000 | 0.056 | 0.000 | 0.000 | 133 | 6.27 |
| 8.8 | 0.014 | 0.015 | 0.001 | 0.000 | 0.000 | 0.018 | 0.000 | 0.000 | 57.6 | 2.59 |
| 9.0 | 0.011 | 0.013 | 0.001 | 0.000 | 0.000 | 0.008 | 0.000 | 0.000 | 27 | 1.12 |
| 9.2 | 0.010 | 0.011 | 0.001 | 0.000 | 0.000 | 0.005 | 0.000 | 0.000 | 14.6 | 0.567 |
| 9.4 | 0.003 | 0.004 | 0.000 | 0.000 | 0.000 | 0.001 | 0.000 | 0.000 | 7.07 | 0.267 |
| 21.0 | 0.000 | 0.000 | 0.000 | 0.000 | 0.001 | 0.000 | 0.000 | 0.000 | 34.6 | 2.4 |
| 21.2 | 0.000 | 0.000 | 0.000 | 0.000 | 0.041 | 0.000 | 0.000 | 0.000 | 116 | 8.05 |
| 21.4 | 0.000 | 0.000 | 0.000 | 0.000 | 0.229 | 0.000 | 0.000 | 0.000 | 210 | 14.6 |
| 21.6 | 0.000 | 0.000 | 0.000 | 0.000 | 0.214 | 0.000 | 0.000 | 0.000 | 205 | 14.2 |
| 21.8 | 0.000 | 0.000 | 0.000 | 0.000 | 0.034 | 0.000 | 0.000 | 0.000 | 108 | 7.52 |
| 22.0 | 0.000 | 0.000 | 0.000 | 0.000 | 0.001 | 0.000 | 0.000 | 0.000 | 30.9 | 2.15 |

The peaks at 1.5 keV are below. A peak's place in LAK is the energy that has the same share of the electrons above it.

| Phase | Binding energy (eV) | In LAK (eV) | Height (b/eV per atom) | Made of |
| --- | --- | --- | --- | --- |
| F1-1 | 5.1 ± 0.1 | 5.0 | 1890 | Hg d 99% |
| F1-1 | 8.1 ± 0.1 | 8.0 | 424 | Cs p 96% |
| F1-1 | 21.5 ± 0.1 | 21.4 | 224 | Cs s 100% |

### AlH3, a competing phase

In r²SCAN, on a 8×9×7 mesh, the highest filled level is at 0.7722 eV. The settings and the last cycles are below, and then, as a sample of VASP's projections, those of the highest filled band at the first k-point. The atoms are 6 H, 2 Al, in that order.

```
ENCUT = 500
ISMEAR = 0
SIGMA = 0.03
METAGGA = R2SCAN
LORBIT = 1
RWIGS = 0.6 1.21

       N       E                     dE             d eps       ncg     rms          rms(c)
DAV:   6    -0.347387858434E+02   -0.48610E-04   -0.18735E-06  4520   0.117E-02    0.844E-03
DAV:   7    -0.347387883320E+02   -0.24886E-05   -0.16470E-07  3866   0.328E-03
   1 F= -.34738788E+02 E0= -.34738788E+02  d E =-.219273E-13

band     6 # energy    0.66747986 # occ.  2.00000000
ion      s     py     pz     px    dxy    dyz    dz2    dxz  x2-y2    tot
    1  0.002  0.000  0.000  0.000  0.000  0.000  0.000  0.000  0.000  0.002
    2  0.113  0.000  0.000  0.000  0.000  0.000  0.000  0.000  0.000  0.113
    3  0.083  0.000  0.000  0.000  0.000  0.000  0.000  0.000  0.000  0.083
    4  0.113  0.000  0.000  0.000  0.000  0.000  0.000  0.000  0.000  0.113
    5  0.002  0.000  0.000  0.000  0.000  0.000  0.000  0.000  0.000  0.002
    6  0.083  0.000  0.000  0.000  0.000  0.000  0.000  0.000  0.000  0.083
    7  0.000  0.000  0.000  0.000  0.022  0.036  0.000  0.000  0.002  0.061
    8  0.000  0.000  0.000  0.000  0.005  0.015  0.000  0.021  0.018  0.061
tot    0.397  0.000  0.000  0.000  0.027  0.052  0.000  0.021  0.020  0.518
```

In LAK, on a 8×9×7 mesh, the highest filled level is at 0.7414 eV. The settings and the last cycles are below, and then, as a sample of VASP's projections, those of the highest filled band at the first k-point. The atoms are 6 H, 2 Al, in that order.

```
ENCUT = 500
ISMEAR = 0
SIGMA = 0.03
METAGGA = LAK
LORBIT = 1
RWIGS = 0.6 1.21

       N       E                     dE             d eps       ncg     rms          rms(c)
DAV:   7    -0.272666543865E+02   -0.99946E-05   -0.25549E-06  4388   0.124E-02    0.102E-02
DAV:   8    -0.272666524785E+02    0.19080E-05   -0.51987E-07  3764   0.649E-03
   1 F= -.27266652E+02 E0= -.27266652E+02  d E =-.217108E-11

band     6 # energy    0.63079351 # occ.  2.00000000
ion      s     py     pz     px    dxy    dyz    dz2    dxz  x2-y2    tot
    1  0.116  0.000  0.000  0.000  0.000  0.000  0.000  0.000  0.000  0.116
    2  0.004  0.000  0.000  0.000  0.000  0.000  0.000  0.000  0.000  0.004
    3  0.078  0.000  0.000  0.000  0.000  0.000  0.000  0.000  0.000  0.078
    4  0.004  0.000  0.000  0.000  0.000  0.000  0.000  0.000  0.000  0.004
    5  0.116  0.000  0.000  0.000  0.000  0.000  0.000  0.000  0.000  0.116
    6  0.078  0.000  0.000  0.000  0.000  0.000  0.000  0.000  0.000  0.078
    7  0.000  0.000  0.000  0.000  0.006  0.003  0.000  0.034  0.018  0.061
    8  0.000  0.000  0.000  0.000  0.014  0.013  0.000  0.024  0.010  0.061
tot    0.395  0.000  0.000  0.000  0.019  0.016  0.000  0.058  0.028  0.518
```

The filled states of r²SCAN, per eV and atom, summed from VASP's projections with a Gaussian of standard deviation 0.15 eV, and the two spectra in barns per eV and atom, are below. Rows with next to no filled states are left out.

| Binding energy (eV) | H s | Al s | Al p | Al d | At 1.5 keV | At 6 keV |
| --- | --- | --- | --- | --- | --- | --- |
| -0.4 | 0.001 | 0.000 | 0.000 | 0.000 | 0.304 | 0.00363 |
| -0.2 | 0.018 | 0.000 | 0.001 | 0.005 | 1.17 | 0.014 |
| 0.0 | 0.095 | 0.001 | 0.009 | 0.025 | 2.76 | 0.0331 |
| 0.2 | 0.142 | 0.001 | 0.018 | 0.035 | 4.3 | 0.0523 |
| 0.4 | 0.107 | 0.002 | 0.020 | 0.024 | 4.97 | 0.0626 |
| 0.6 | 0.075 | 0.002 | 0.017 | 0.015 | 5.16 | 0.0699 |
| 0.8 | 0.067 | 0.003 | 0.018 | 0.013 | 5.71 | 0.0851 |
| 1.0 | 0.066 | 0.004 | 0.020 | 0.011 | 6.95 | 0.11 |
| 1.2 | 0.083 | 0.005 | 0.027 | 0.013 | 8.57 | 0.14 |
| 1.4 | 0.088 | 0.006 | 0.032 | 0.012 | 9.84 | 0.161 |
| 1.6 | 0.079 | 0.006 | 0.032 | 0.009 | 10.6 | 0.172 |
| 1.8 | 0.085 | 0.006 | 0.037 | 0.009 | 11.1 | 0.179 |
| 2.0 | 0.084 | 0.006 | 0.038 | 0.008 | 11.3 | 0.179 |
| 2.2 | 0.073 | 0.006 | 0.035 | 0.006 | 11 | 0.172 |
| 2.4 | 0.072 | 0.005 | 0.037 | 0.004 | 10.9 | 0.163 |
| 2.6 | 0.077 | 0.005 | 0.041 | 0.004 | 11.2 | 0.164 |
| 2.8 | 0.078 | 0.005 | 0.043 | 0.004 | 11.5 | 0.169 |
| 3.0 | 0.075 | 0.006 | 0.042 | 0.003 | 11.5 | 0.173 |
| 3.2 | 0.063 | 0.006 | 0.036 | 0.002 | 11.1 | 0.178 |
| 3.4 | 0.054 | 0.007 | 0.030 | 0.002 | 11 | 0.194 |
| 3.6 | 0.050 | 0.009 | 0.027 | 0.002 | 11.1 | 0.214 |
| 3.8 | 0.043 | 0.010 | 0.022 | 0.001 | 10.9 | 0.226 |
| 4.0 | 0.035 | 0.009 | 0.018 | 0.001 | 10.9 | 0.238 |
| 4.2 | 0.035 | 0.012 | 0.017 | 0.001 | 11.4 | 0.265 |
| 4.4 | 0.031 | 0.013 | 0.014 | 0.001 | 12.1 | 0.295 |
| 4.6 | 0.026 | 0.015 | 0.010 | 0.001 | 12.6 | 0.321 |
| 4.8 | 0.022 | 0.016 | 0.007 | 0.001 | 13 | 0.342 |
| 5.0 | 0.021 | 0.017 | 0.006 | 0.001 | 13.7 | 0.366 |
| 5.2 | 0.023 | 0.019 | 0.006 | 0.001 | 14.9 | 0.403 |
| 5.4 | 0.024 | 0.021 | 0.006 | 0.001 | 16.5 | 0.448 |
| 5.6 | 0.027 | 0.024 | 0.006 | 0.001 | 18.2 | 0.497 |
| 5.8 | 0.029 | 0.027 | 0.006 | 0.001 | 19.4 | 0.533 |
| 6.0 | 0.027 | 0.025 | 0.005 | 0.001 | 20.2 | 0.556 |
| 6.2 | 0.029 | 0.029 | 0.005 | 0.001 | 21 | 0.581 |
| 6.4 | 0.030 | 0.030 | 0.005 | 0.001 | 21.1 | 0.583 |
| 6.6 | 0.026 | 0.026 | 0.004 | 0.001 | 19.6 | 0.543 |
| 6.8 | 0.023 | 0.023 | 0.004 | 0.000 | 17.7 | 0.489 |
| 7.0 | 0.021 | 0.021 | 0.003 | 0.000 | 16.1 | 0.447 |
| 7.2 | 0.020 | 0.020 | 0.003 | 0.000 | 14.9 | 0.413 |
| 7.4 | 0.018 | 0.019 | 0.002 | 0.000 | 13.7 | 0.381 |
| 7.6 | 0.015 | 0.016 | 0.002 | 0.000 | 12.5 | 0.35 |
| 7.8 | 0.015 | 0.016 | 0.002 | 0.000 | 11.7 | 0.327 |
| 8.0 | 0.014 | 0.015 | 0.001 | 0.000 | 10.6 | 0.298 |
| 8.2 | 0.010 | 0.011 | 0.001 | 0.000 | 9.24 | 0.26 |
| 8.4 | 0.010 | 0.012 | 0.001 | 0.000 | 7.93 | 0.224 |
| 8.6 | 0.008 | 0.009 | 0.000 | 0.000 | 6.29 | 0.178 |
| 8.8 | 0.005 | 0.006 | 0.000 | 0.000 | 4.19 | 0.119 |
| 9.0 | 0.002 | 0.002 | 0.000 | 0.000 | 2.16 | 0.0614 |
| 9.2 | 0.000 | 0.000 | 0.000 | 0.000 | 0.779 | 0.0221 |

The peaks at 1.5 keV are below. A peak's place in LAK is the energy that has the same share of the electrons above it.

| Phase | Binding energy (eV) | In LAK (eV) | Height (b/eV per atom) | Made of |
| --- | --- | --- | --- | --- |
| AlH3 | 6.3 ± 0.1 | 6.2 | 21.2 | Al s 95% |

### CsAlH4, a competing phase

In r²SCAN, on a 5×5×4 mesh, the highest filled level is at -1.4339 eV. The settings and the last cycles are below, and then, as a sample of VASP's projections, those of the highest filled band at the first k-point. The atoms are 8 H, 2 Al, 2 Cs, in that order.

```
ENCUT = 500
ISMEAR = 0
SIGMA = 0.03
METAGGA = R2SCAN
LORBIT = 1
RWIGS = 0.6 1.21 1.45

       N       E                     dE             d eps       ncg     rms          rms(c)
DAV:   7    -0.980303815445E+02    0.16196E-04   -0.22184E-06  1252   0.118E-02    0.207E-02
DAV:   8    -0.980303775087E+02    0.40358E-05   -0.10878E-06  1220   0.799E-03
   1 F= -.98030378E+02 E0= -.98030378E+02  d E =-.210567E-11

band    16 # energy   -1.58505235 # occ.  2.00000000
ion      s     py     pz     px    dxy    dyz    dz2    dxz  x2-y2  fy3x2   fxyz   fyz2    fz3   fxz2   fzx2    fx3    tot
    1  0.038  0.000  0.000  0.000  0.000  0.000  0.000  0.000  0.000  0.000  0.000  0.000  0.000  0.000  0.000  0.000  0.038
    2  0.039  0.000  0.000  0.000  0.000  0.000  0.000  0.000  0.000  0.000  0.000  0.000  0.000  0.000  0.000  0.000  0.039
    3  0.039  0.000  0.000  0.000  0.000  0.000  0.000  0.000  0.000  0.000  0.000  0.000  0.000  0.000  0.000  0.000  0.039
    4  0.038  0.000  0.000  0.000  0.000  0.000  0.000  0.000  0.000  0.000  0.000  0.000  0.000  0.000  0.000  0.000  0.038
    5  0.038  0.000  0.000  0.000  0.000  0.000  0.000  0.000  0.000  0.000  0.000  0.000  0.000  0.000  0.000  0.000  0.038
    6  0.039  0.000  0.000  0.000  0.000  0.000  0.000  0.000  0.000  0.000  0.000  0.000  0.000  0.000  0.000  0.000  0.039
    7  0.039  0.000  0.000  0.000  0.000  0.000  0.000  0.000  0.000  0.000  0.000  0.000  0.000  0.000  0.000  0.000  0.039
    8  0.038  0.000  0.000  0.000  0.000  0.000  0.000  0.000  0.000  0.000  0.000  0.000  0.000  0.000  0.000  0.000  0.038
    9  0.000  0.033  0.000  0.032  0.000  0.005  0.000  0.004  0.000  0.000  0.000  0.000  0.000  0.000  0.000  0.000  0.075
   10  0.000  0.033  0.000  0.032  0.000  0.005  0.000  0.004  0.000  0.000  0.000  0.000  0.000  0.000  0.000  0.000  0.075
   11  0.000  0.001  0.000  0.001  0.000  0.000  0.000  0.000  0.000  0.000  0.000  0.000  0.000  0.000  0.000  0.000  0.003
   12  0.000  0.001  0.000  0.001  0.000  0.000  0.000  0.000  0.000  0.000  0.000  0.000  0.000  0.000  0.000  0.000  0.003
tot    0.306  0.069  0.001  0.068  0.000  0.010  0.000  0.009  0.000  0.001  0.000  0.001  0.000  0.000  0.000  0.001  0.465
```

In LAK, on a 5×5×4 mesh, the highest filled level is at -1.4691 eV. The settings and the last cycles are below, and then, as a sample of VASP's projections, those of the highest filled band at the first k-point. The atoms are 8 H, 2 Al, 2 Cs, in that order.

```
ENCUT = 500
ISMEAR = 0
SIGMA = 0.03
METAGGA = LAK
LORBIT = 1
RWIGS = 0.6 1.21 1.45

       N       E                     dE             d eps       ncg     rms          rms(c)
DAV:   6     0.324930680487E+02   -0.22723E-04   -0.84722E-05  2480   0.556E-02    0.599E-02
DAV:   7     0.324930670675E+02   -0.98117E-06   -0.24901E-05  1796   0.314E-02
   1 F= 0.32493067E+02 E0= 0.32493067E+02  d E =-.257079E-26

band    16 # energy   -1.61567131 # occ.  2.00000000
ion      s     py     pz     px    dxy    dyz    dz2    dxz  x2-y2  fy3x2   fxyz   fyz2    fz3   fxz2   fzx2    fx3    tot
    1  0.037  0.000  0.000  0.000  0.000  0.000  0.000  0.000  0.000  0.000  0.000  0.000  0.000  0.000  0.000  0.000  0.038
    2  0.039  0.000  0.000  0.000  0.000  0.000  0.000  0.000  0.000  0.000  0.000  0.000  0.000  0.000  0.000  0.000  0.040
    3  0.039  0.000  0.000  0.000  0.000  0.000  0.000  0.000  0.000  0.000  0.000  0.000  0.000  0.000  0.000  0.000  0.040
    4  0.037  0.000  0.000  0.000  0.000  0.000  0.000  0.000  0.000  0.000  0.000  0.000  0.000  0.000  0.000  0.000  0.038
    5  0.037  0.000  0.000  0.000  0.000  0.000  0.000  0.000  0.000  0.000  0.000  0.000  0.000  0.000  0.000  0.000  0.038
    6  0.039  0.000  0.000  0.000  0.000  0.000  0.000  0.000  0.000  0.000  0.000  0.000  0.000  0.000  0.000  0.000  0.040
    7  0.039  0.000  0.000  0.000  0.000  0.000  0.000  0.000  0.000  0.000  0.000  0.000  0.000  0.000  0.000  0.000  0.040
    8  0.037  0.000  0.000  0.000  0.000  0.000  0.000  0.000  0.000  0.000  0.000  0.000  0.000  0.000  0.000  0.000  0.038
    9  0.000  0.033  0.000  0.032  0.000  0.005  0.000  0.005  0.000  0.000  0.000  0.000  0.000  0.000  0.000  0.000  0.075
   10  0.000  0.033  0.000  0.032  0.000  0.005  0.000  0.005  0.000  0.000  0.000  0.000  0.000  0.000  0.000  0.000  0.075
   11  0.000  0.001  0.000  0.001  0.000  0.000  0.000  0.000  0.000  0.000  0.000  0.000  0.000  0.000  0.000  0.000  0.003
   12  0.000  0.001  0.000  0.001  0.000  0.000  0.000  0.000  0.000  0.000  0.000  0.000  0.000  0.000  0.000  0.000  0.003
tot    0.306  0.069  0.001  0.066  0.000  0.010  0.000  0.010  0.000  0.001  0.000  0.001  0.000  0.000  0.000  0.001  0.465
```

The filled states of r²SCAN, per eV and atom, summed from VASP's projections with a Gaussian of standard deviation 0.15 eV, and the two spectra in barns per eV and atom, are below. Rows with next to no filled states are left out.

| Binding energy (eV) | H s | Al s | Al p | Al d | Cs s | Cs p | Cs d | At 1.5 keV | At 6 keV |
| --- | --- | --- | --- | --- | --- | --- | --- | --- | --- |
| -0.4 | 0.000 | 0.000 | 0.000 | 0.000 | 0.000 | 0.000 | 0.000 | 1.11 | 0.025 |
| -0.2 | 0.012 | 0.000 | 0.004 | 0.001 | 0.000 | 0.000 | 0.000 | 5.06 | 0.125 |
| 0.0 | 0.085 | 0.000 | 0.032 | 0.006 | 0.000 | 0.001 | 0.001 | 15.1 | 0.413 |
| 0.2 | 0.183 | 0.001 | 0.071 | 0.012 | 0.000 | 0.005 | 0.002 | 32.4 | 0.967 |
| 0.4 | 0.271 | 0.001 | 0.106 | 0.017 | 0.000 | 0.019 | 0.004 | 52.8 | 1.68 |
| 0.6 | 0.370 | 0.001 | 0.143 | 0.023 | 0.001 | 0.037 | 0.006 | 64.9 | 2.17 |
| 0.8 | 0.274 | 0.001 | 0.104 | 0.017 | 0.002 | 0.028 | 0.005 | 58 | 2.02 |
| 1.0 | 0.130 | 0.001 | 0.049 | 0.008 | 0.002 | 0.013 | 0.002 | 38.7 | 1.42 |
| 1.2 | 0.065 | 0.001 | 0.024 | 0.004 | 0.002 | 0.006 | 0.001 | 20.6 | 0.805 |
| 1.4 | 0.018 | 0.000 | 0.007 | 0.001 | 0.001 | 0.002 | 0.000 | 8.68 | 0.356 |
| 1.6 | 0.001 | 0.000 | 0.001 | 0.000 | 0.000 | 0.000 | 0.000 | 2.59 | 0.109 |
| 3.2 | 0.000 | 0.000 | 0.000 | 0.000 | 0.000 | 0.000 | 0.000 | 10.7 | 0.372 |
| 3.4 | 0.011 | 0.014 | 0.000 | 0.000 | 0.000 | 0.003 | 0.000 | 41 | 1.44 |
| 3.6 | 0.070 | 0.094 | 0.000 | 0.000 | 0.000 | 0.024 | 0.001 | 91.7 | 3.23 |
| 3.8 | 0.123 | 0.164 | 0.000 | 0.000 | 0.001 | 0.044 | 0.001 | 121 | 4.29 |
| 4.0 | 0.067 | 0.090 | 0.000 | 0.000 | 0.001 | 0.027 | 0.000 | 97.6 | 3.49 |
| 4.2 | 0.021 | 0.028 | 0.000 | 0.000 | 0.001 | 0.009 | 0.000 | 51.5 | 1.87 |
| 4.4 | 0.007 | 0.009 | 0.000 | 0.000 | 0.000 | 0.003 | 0.000 | 19.8 | 0.729 |
| 4.6 | 0.002 | 0.002 | 0.000 | 0.000 | 0.000 | 0.000 | 0.000 | 6.03 | 0.223 |
| 5.8 | 0.000 | 0.000 | 0.000 | 0.000 | 0.000 | 0.029 | 0.000 | 213 | 10.4 |
| 6.0 | 0.001 | 0.000 | 0.000 | 0.000 | 0.000 | 0.344 | 0.000 | 605 | 29.5 |
| 6.2 | 0.003 | 0.001 | 0.001 | 0.000 | 0.000 | 1.004 | 0.000 | 1060 | 51.6 |
| 6.4 | 0.009 | 0.005 | 0.001 | 0.000 | 0.000 | 1.128 | 0.000 | 1220 | 59.2 |
| 6.6 | 0.013 | 0.007 | 0.001 | 0.000 | 0.000 | 0.796 | 0.000 | 958 | 46.6 |
| 6.8 | 0.006 | 0.004 | 0.000 | 0.000 | 0.000 | 0.301 | 0.000 | 521 | 25.3 |
| 7.0 | 0.001 | 0.001 | 0.000 | 0.000 | 0.000 | 0.032 | 0.000 | 186 | 9.03 |
| 7.2 | 0.000 | 0.000 | 0.000 | 0.000 | 0.000 | 0.001 | 0.000 | 40.8 | 1.98 |
| 19.4 | 0.000 | 0.000 | 0.000 | 0.000 | 0.018 | 0.000 | 0.000 | 170 | 11.8 |
| 19.6 | 0.000 | 0.000 | 0.000 | 0.000 | 0.283 | 0.000 | 0.000 | 446 | 30.9 |
| 19.8 | 0.000 | 0.000 | 0.000 | 0.000 | 0.777 | 0.000 | 0.000 | 634 | 44 |
| 20.0 | 0.000 | 0.000 | 0.000 | 0.000 | 0.366 | 0.000 | 0.000 | 488 | 33.9 |
| 20.2 | 0.000 | 0.000 | 0.000 | 0.000 | 0.030 | 0.000 | 0.000 | 203 | 14.1 |

The peaks at 1.5 keV are below. A peak's place in LAK is the energy that has the same share of the electrons above it.

| Phase | Binding energy (eV) | In LAK (eV) | Height (b/eV per atom) | Made of |
| --- | --- | --- | --- | --- |
| CsAlH4 | 0.6 ± <0.1 | 0.6 | 64.9 | Cs p 57%, Al p 30% |
| CsAlH4 | 3.8 ± <0.1 | 3.8 | 121 | Al s 65%, Cs p 33% |
| CsAlH4 | 6.4 ± 0.1 | 6.3 | 1220 | Cs p 100% |
| CsAlH4 | 19.8 ± 0.1 | 19.7 | 634 | Cs s 100% |

### H2, a competing phase

In r²SCAN, on a 8×8×6 mesh, the highest filled level is at -8.9793 eV. The settings and the last cycles are below, and then, as a sample of VASP's projections, those of the highest filled band at the first k-point. The atoms are 4 H, in that order.

```
ENCUT = 500
ISMEAR = 0
SIGMA = 0.03
METAGGA = R2SCAN
LORBIT = 1
RWIGS = 0.6

       N       E                     dE             d eps       ncg     rms          rms(c)
DAV:   4    -0.137842931747E+02   -0.37402E-06   -0.31323E-06  5047   0.156E-02    0.219E-03
DAV:   5    -0.137842919721E+02    0.12026E-05   -0.80766E-07  3727   0.703E-03
   1 F= -.13784292E+02 E0= -.13784292E+02  d E =-.191942E-17

band     2 # energy   -9.01149084 # occ.  2.00000000
ion      s     py     pz     px    dxy    dyz    dz2    dxz  x2-y2    tot
    1  0.152  0.001  0.003  0.002  0.000  0.000  0.000  0.000  0.000  0.159
    2  0.152  0.001  0.003  0.002  0.000  0.000  0.000  0.000  0.000  0.159
    3  0.152  0.001  0.003  0.002  0.000  0.000  0.000  0.000  0.000  0.159
    4  0.152  0.001  0.003  0.002  0.000  0.000  0.000  0.000  0.000  0.159
tot    0.607  0.004  0.013  0.008  0.001  0.001  0.000  0.002  0.000  0.635
```

In LAK, on a 8×8×6 mesh, the highest filled level is at -9.0788 eV. The settings and the last cycles are below, and then, as a sample of VASP's projections, those of the highest filled band at the first k-point. The atoms are 4 H, in that order.

```
ENCUT = 500
ISMEAR = 0
SIGMA = 0.03
METAGGA = LAK
LORBIT = 1
RWIGS = 0.6

       N       E                     dE             d eps       ncg     rms          rms(c)
DAV:   5    -0.139236418987E+02   -0.29559E-04   -0.68723E-06  3756   0.218E-02    0.905E-04
DAV:   6    -0.139236418446E+02    0.54104E-07   -0.24592E-07  2961   0.322E-03
   1 F= -.13923642E+02 E0= -.13923642E+02  d E =-.200155E-11

band     2 # energy   -9.11208446 # occ.  2.00000000
ion      s     py     pz     px    dxy    dyz    dz2    dxz  x2-y2    tot
    1  0.152  0.001  0.003  0.002  0.000  0.000  0.000  0.000  0.000  0.159
    2  0.152  0.001  0.003  0.002  0.000  0.000  0.000  0.000  0.000  0.159
    3  0.152  0.001  0.003  0.002  0.000  0.000  0.000  0.000  0.000  0.159
    4  0.152  0.001  0.003  0.002  0.000  0.000  0.000  0.000  0.000  0.159
tot    0.607  0.004  0.013  0.008  0.001  0.001  0.000  0.002  0.000  0.635
```

The filled states of r²SCAN, per eV and atom, summed from VASP's projections with a Gaussian of standard deviation 0.15 eV, and the two spectra in barns per eV and atom, are below. Rows with next to no filled states are left out.

| Binding energy (eV) | H s | H p | At 1.5 keV | At 6 keV |
| --- | --- | --- | --- | --- |
| -0.4 | 0.002 | 0.000 | 0.242 | 0.00217 |
| -0.2 | 0.045 | 0.002 | 0.958 | 0.00858 |
| 0.0 | 0.298 | 0.012 | 2.31 | 0.0207 |
| 0.2 | 0.606 | 0.024 | 3.59 | 0.0321 |
| 0.4 | 0.605 | 0.023 | 3.87 | 0.0346 |
| 0.6 | 0.434 | 0.017 | 3.18 | 0.0285 |
| 0.8 | 0.267 | 0.010 | 2.25 | 0.0202 |
| 1.0 | 0.197 | 0.007 | 1.55 | 0.0139 |
| 1.2 | 0.131 | 0.005 | 1.09 | 0.00975 |
| 1.4 | 0.105 | 0.004 | 0.784 | 0.00702 |
| 1.6 | 0.072 | 0.002 | 0.546 | 0.00488 |
| 1.8 | 0.043 | 0.001 | 0.333 | 0.00298 |
| 2.0 | 0.015 | 0.001 | 0.161 | 0.00144 |
| 2.2 | 0.002 | 0.000 | 0.0549 | 0.000492 |

The peaks at 1.5 keV are below. A peak's place in LAK is the energy that has the same share of the electrons above it.

| Phase | Binding energy (eV) | In LAK (eV) | Height (b/eV per atom) | Made of |
| --- | --- | --- | --- | --- |
| H2 | 0.3 ± <0.1 | 0.3 | 3.88 | H s 100% |

### Hg, a competing phase

In r²SCAN, on a 13×14×14 mesh, the Fermi level is at 5.4791 eV. The settings and the last cycles are below, and then, as a sample of VASP's projections, those of the highest filled band at the first k-point. The atoms are 1 Hg, in that order.

```
ENCUT = 500
ISMEAR = 0
SIGMA = 0.1
METAGGA = R2SCAN
LORBIT = 1
RWIGS = 1.32

       N       E                     dE             d eps       ncg     rms          rms(c)
DAV:   5    -0.492750659062E+02    0.20242E-04   -0.21460E-05 66068   0.559E-02    0.141E-02
DAV:   6    -0.492750668155E+02   -0.90932E-06   -0.69595E-07 33499   0.889E-03
   1 F= -.49275067E+02 E0= -.49274579E+02  d E =-.975035E-03

band    10 # energy   -0.87092881 # occ.  2.00000000
ion      s     py     pz     px    dxy    dyz    dz2    dxz  x2-y2  fy3x2   fxyz   fyz2    fz3   fxz2   fzx2    fx3    tot
    1  0.000  0.000  0.000  0.000  0.262  0.000  0.009  0.672  0.000  0.000  0.000  0.000  0.000  0.000  0.000  0.000  0.943
```

In LAK, on a 13×14×14 mesh, the Fermi level is at 6.0276 eV. The settings and the last cycles are below, and then, as a sample of VASP's projections, those of the highest filled band at the first k-point. The atoms are 1 Hg, in that order.

```
ENCUT = 500
ISMEAR = 0
SIGMA = 0.1
METAGGA = LAK
LORBIT = 1
RWIGS = 1.32

       N       E                     dE             d eps       ncg     rms          rms(c)
DAV:   8     0.583210721929E+02   -0.26958E-05   -0.22725E-07 39705   0.571E-03    0.184E-03
DAV:   9     0.583210719447E+02   -0.24813E-06   -0.70624E-08 24869   0.361E-03
   1 F= 0.58321072E+02 E0= 0.58321571E+02  d E =-.997737E-03

band    10 # energy   -0.64548210 # occ.  2.00000000
ion      s     py     pz     px    dxy    dyz    dz2    dxz  x2-y2  fy3x2   fxyz   fyz2    fz3   fxz2   fzx2    fx3    tot
    1  0.000  0.000  0.000  0.000  0.261  0.000  0.009  0.672  0.000  0.000  0.000  0.000  0.000  0.000  0.000  0.000  0.942
```

The filled states of r²SCAN, per eV and atom, summed from VASP's projections with a Gaussian of standard deviation 0.15 eV, and the two spectra in barns per eV and atom, are below. Rows with next to no filled states are left out.

| Binding energy (eV) | Hg s | Hg p | Hg d | At 1.5 keV | At 6 keV |
| --- | --- | --- | --- | --- | --- |
| -0.4 | 0.000 | 0.000 | 0.000 | 7.18 | 0.439 |
| -0.2 | 0.003 | 0.004 | 0.001 | 25.5 | 1.56 |
| 0.0 | 0.017 | 0.015 | 0.006 | 60.7 | 3.75 |
| 0.2 | 0.040 | 0.026 | 0.012 | 107 | 6.6 |
| 0.4 | 0.061 | 0.034 | 0.017 | 151 | 9.36 |
| 0.6 | 0.080 | 0.042 | 0.023 | 179 | 11.1 |
| 0.8 | 0.081 | 0.039 | 0.022 | 179 | 11.1 |
| 1.0 | 0.061 | 0.024 | 0.017 | 166 | 10.2 |
| 1.2 | 0.066 | 0.019 | 0.018 | 177 | 10.8 |
| 1.4 | 0.109 | 0.025 | 0.030 | 217 | 13.1 |
| 1.6 | 0.126 | 0.022 | 0.036 | 257 | 15.3 |
| 1.8 | 0.130 | 0.017 | 0.043 | 289 | 16.8 |
| 2.0 | 0.139 | 0.016 | 0.054 | 320 | 18.2 |
| 2.2 | 0.145 | 0.018 | 0.062 | 342 | 19.1 |
| 2.4 | 0.136 | 0.019 | 0.062 | 343 | 18.9 |
| 2.6 | 0.121 | 0.021 | 0.059 | 328 | 18 |
| 2.8 | 0.102 | 0.020 | 0.056 | 314 | 17 |
| 3.0 | 0.101 | 0.020 | 0.060 | 311 | 16.6 |
| 3.2 | 0.102 | 0.020 | 0.064 | 305 | 16.1 |
| 3.4 | 0.088 | 0.017 | 0.056 | 285 | 15 |
| 3.6 | 0.085 | 0.017 | 0.049 | 255 | 13.5 |
| 3.8 | 0.072 | 0.015 | 0.040 | 227 | 12.1 |
| 4.0 | 0.058 | 0.012 | 0.037 | 222 | 11.6 |
| 4.2 | 0.072 | 0.015 | 0.052 | 249 | 12.8 |
| 4.4 | 0.079 | 0.016 | 0.063 | 281 | 14.2 |
| 4.6 | 0.081 | 0.016 | 0.071 | 286 | 14.3 |
| 4.8 | 0.063 | 0.012 | 0.057 | 253 | 12.5 |
| 5.0 | 0.047 | 0.009 | 0.039 | 218 | 10.8 |
| 5.2 | 0.051 | 0.009 | 0.044 | 236 | 11.3 |
| 5.4 | 0.055 | 0.009 | 0.061 | 372 | 16.5 |
| 5.6 | 0.061 | 0.010 | 0.139 | 752 | 30.9 |
| 5.8 | 0.053 | 0.008 | 0.397 | 1540 | 60.3 |
| 6.0 | 0.041 | 0.008 | 0.740 | 2970 | 114 |
| 6.2 | 0.044 | 0.009 | 1.444 | 5450 | 208 |
| 6.4 | 0.047 | 0.011 | 2.821 | 8920 | 338 |
| 6.6 | 0.045 | 0.014 | 4.299 | 12200 | 462 |
| 6.8 | 0.036 | 0.015 | 4.766 | 13900 | 526 |
| 7.0 | 0.036 | 0.016 | 4.524 | 14000 | 529 |
| 7.2 | 0.059 | 0.021 | 4.247 | 13200 | 502 |
| 7.4 | 0.074 | 0.024 | 3.877 | 12200 | 465 |
| 7.6 | 0.057 | 0.021 | 3.441 | 11500 | 437 |
| 7.8 | 0.089 | 0.020 | 3.582 | 11200 | 428 |
| 8.0 | 0.144 | 0.018 | 3.691 | 10600 | 405 |
| 8.2 | 0.150 | 0.011 | 2.983 | 8660 | 332 |
| 8.4 | 0.115 | 0.004 | 1.699 | 5610 | 216 |
| 8.6 | 0.070 | 0.002 | 0.561 | 2720 | 106 |
| 8.8 | 0.038 | 0.001 | 0.088 | 946 | 37.4 |
| 9.0 | 0.018 | 0.000 | 0.007 | 231 | 9.59 |
| 9.2 | 0.004 | 0.000 | 0.000 | 41.2 | 1.9 |

The peaks at 1.5 keV are below. A peak's place in LAK is the energy that has the same share of the electrons above it.

| Phase | Binding energy (eV) | In LAK (eV) | Height (b/eV per atom) | Made of |
| --- | --- | --- | --- | --- |
| Hg | 6.9 ± 0.3 | 7.2 | 14100 | Hg d 100% |

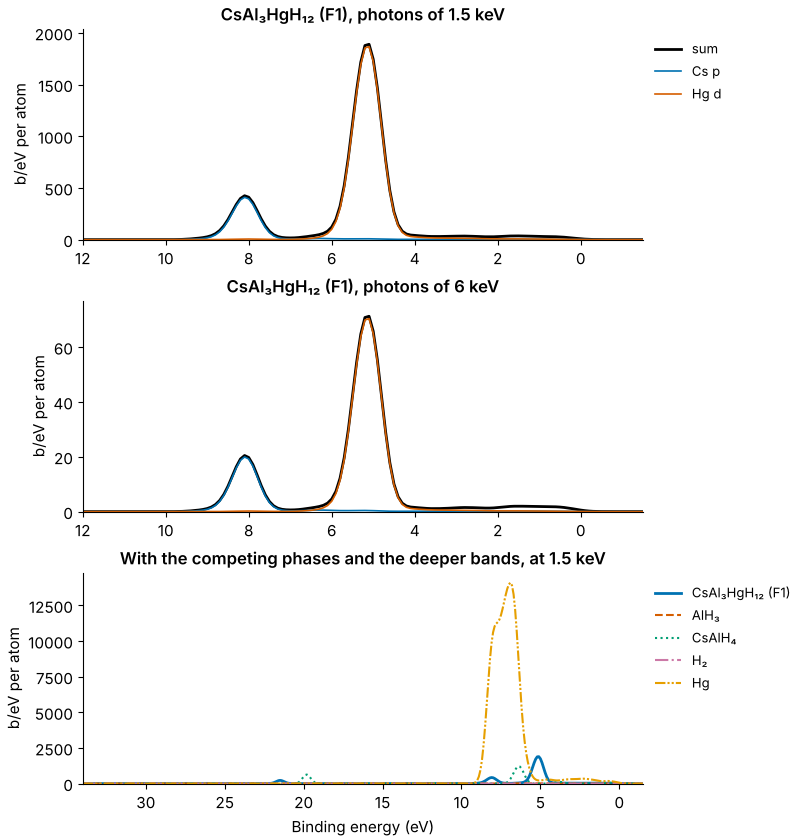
The valence photoemission of CsAl3HgH12 (F1) in r²SCAN without spin–orbit coupling, by orbital at two photon energies, and beside its competing phases. Each crystal's energies are counted from its own valence top, or Fermi level if it has no gap, and lines are drawn 0.6 eV wide. The first two panels are scaled to the upper band, so a deeper peak may run off them.

### Wall times

Each is the whole time from the start to the converged result. Like runs can differ several times over from one machine to another.

```
VASP, r²SCAN, valence states, CsAl3HgH12 (F1-1), 34 atoms, 500 eV, 5×4×3 k-points: 3.8 min on 16 virtual CPU cores (AMD EPYC)
VASP, LAK, valence states, CsAl3HgH12 (F1-1), 34 atoms, 500 eV, 5×4×3 k-points: 6.5 min on 16 virtual CPU cores (AMD EPYC)
VASP, r²SCAN, valence states, AlH3, 8 atoms, 500 eV, 8×9×7 k-points: 0.90 min on 16 virtual CPU cores (Intel(R) Xeon(R) Processor)
VASP, LAK, valence states, AlH3, 8 atoms, 500 eV, 8×9×7 k-points: 0.87 min on 16 virtual CPU cores (AMD EPYC)
VASP, r²SCAN, valence states, CsAlH4, 12 atoms, 500 eV, 5×5×4 k-points: 0.85 min on 16 virtual CPU cores (AMD EPYC)
VASP, LAK, valence states, CsAlH4, 12 atoms, 500 eV, 5×5×4 k-points: 0.92 min on 16 virtual CPU cores (AMD EPYC)
VASP, r²SCAN, valence states, H2, 4 atoms, 500 eV, 8×8×6 k-points: 0.20 min on 16 virtual CPU cores (AMD EPYC)
VASP, LAK, valence states, H2, 4 atoms, 500 eV, 8×8×6 k-points: 0.22 min on 16 virtual CPU cores (AMD EPYC)
VASP, r²SCAN, valence states, Hg, 1 atoms, 500 eV, 13×14×14 k-points: 0.67 min on 16 virtual CPU cores (AMD EPYC)
VASP, LAK, valence states, Hg, 1 atoms, 500 eV, 13×14×14 k-points: 1.9 min on 16 virtual CPU cores (Intel(R) Xeon(R) Processor)
```

## X-ray absorption at the K edges of CsAl3HgH12, polymorph F1

At a K edge an X-ray lifts a 1s electron into the empty states that have p character at the same atom. The edge's place follows the atom's charge, and its shape the neighbours' arrangement, so it is a fingerprint of the site that needs no long-range order. An electron-loss spectrum at small angles has the same shape.

The hole pulls those states down, so it is put in. For each absorbing site a supercell is converged in r²SCAN at a cutoff of 450 eV, with the atoms held and one electron taken from that atom's 1s shell. With that density held, many more bands are found on a mesh at least as fine, and VASP sums the dipole transitions into the imaginary permittivity ε₂. It prints that multiplied by the factor CH_AMPLIFICATION, and the cross-section is σ = ωε₂V/c, with V the supercell's volume.

A transition's energy is the cost of making the hole, plus the empty level's own energy, which in a metal is counted from the Fermi level. That holds a constant of the absorber's PAW file, so only differences between crystals have meaning. The absorbing atom can have a fuller PAW file than the others, with its hole or without, so one supercell's energy and count of electrons can differ from one absorbing element to the next. The holes are made on sites that are picked to differ in the ground state's core levels and in neighbours, and each stands for the sites that are most like it in both. Quadrupole transitions, spin–orbit coupling, vibrations, multiplets and the hole's lifetime are left out.

Ordering of polymorph F1: F1-1, P1, 34 atoms, standing for orderings with 96% of the polymorph's weight at 300 K. Taken as metals: Hg.

For reference, AlH3, CsAlH4, H2 and Hg are relaxed in the same way and put through the same calculation. They made up the lowest mixture of competing phases at 0 K in the learned potential of the structure search. DFT may favour another mixture, so a sample that split could hold other phases, with other spectra.

### CsAl3HgH12, polymorph F1, ordering F1-1

Within 0.02 Å its space group is P1, and its cell of 34 atoms has these vectors in Å, which fix x, y and z: a₁ = (5.8222, 0.0028, 0.0021); a₂ = (0.0124, 7.8691, -0.0092); a₃ = (0.0254, 1.4050, 9.1827). Each atom's number in VASP's tables for this cell (a supercell has its own), its site and its fractional coordinates are:

(This output is printed above, under “Field gradients at the nuclei of CsAl3HgH12, polymorph F1”.)

(This table is printed above, under “NMR shieldings of CsAl3HgH12, polymorph F1”.)

Its holes are made in a supercell of 68 atoms, in which a hole's images lie at least 9.8 Å away. The electron leaves the cell, whose charge a uniform background cancels.

With this electronic permittivity, from r²SCAN for independent particles, the images' energy is 0.544 eV.

```
  frequency dependent      REAL DIELECTRIC FUNCTION (independent particle, no local field effects) density-density
     E(ev)        X           Y           Z
  ------------------------------------------------
    0.000000    4.234757    4.004096    3.858030
```

Only the diagonal is shown and used.

A hole in Al2's 1s shell, on a 2×2×2 mesh. The settings with the hole are below, and then the last cycles without it and with it.

```
ENCUT = 450
LREAL = Auto
NBANDS = 99
ISMEAR = 0
SIGMA = 0.03
NELECT = 176.0
METAGGA = R2SCAN
ICORELEVEL = 2
CLNT = 2
CLN = 1
CLL = 0
CLZ = 1

       N       E                     dE             d eps       ncg     rms          rms(c)
DAV:  11    -0.551913385632E+03    0.23483E-03   -0.72566E-05  1125   0.460E-02    0.278E-01
DAV:  12    -0.551913323128E+03    0.62504E-04   -0.81949E-06   846   0.201E-02
   1 F= -.55191332E+03 E0= -.55191332E+03  d E =-.134248E-58
the core state eigenenergies are
  49-  1s  -1528.6004

       N       E                     dE             d eps       ncg     rms          rms(c)
DAV:  25    -0.939179663159E+03    0.13355E-03   -0.39636E-04  1155   0.446E-02    0.314E-01
DAV:  26    -0.939179730779E+03   -0.67620E-04   -0.20907E-04  1029   0.386E-02
   1 F= -.93917973E+03 E0= -.93917973E+03  d E =-.721856E-17
```

The transitions use 576 bands on a 3×3×3 mesh, and are amplified 90000 times. These are VASP's rows round the strongest, with the energy in eV on its own scale and ε₂ along xx, yy and zz, cut of the off-diagonal columns, which aren't used:

```
   1517.139980785508      0.479720869168      0.606770566102      0.536224293631
   1517.175372801658      0.390327052859      0.634456416973      0.533064403370
   1517.210764817809      0.325147992701      0.531788483290      0.498677433769
   1517.246156833959      0.234130497000      0.430797594868      0.510961079452
   1517.281548850110      0.285450452232      0.424617694943      0.688663164289
   1517.316940866260      0.480324672941      0.427438395364      1.098497970168
   1517.352332882411      0.532204791829      0.357484781298      1.310545001376
   1517.387724898562      0.374398591001      0.315558536604      1.196105297188
   1517.423116914712      0.233013154829      0.312450549352      1.112435927200
   1517.458508930863      0.187804163720      0.232033742975      0.855882220230
   1517.493900947013      0.226204331167      0.189265507881      0.571279659564
   1517.529292963164      0.271651754799      0.251948269988      0.466994084815
   1517.564684979315      0.280866114128      0.322845728944      0.464811662300
```

In the strongest row the mean of xx, yy and zz is 0.733, so before any further broadening σ = 1517.4 eV × (0.733/90000) × 842 Å³/(ħc = 1973.3 eV Å) = 0.527 Mb, as 1 Å² is 100 Mb. The table's scale differs from the bands' by a constant, and on theirs that row is at 5.81 eV.

With the PAW file's arbitrary constant, the hole changes the energy by (-939.180) − (-551.913) = -387.266 eV, and the lowest empty level is at 2.809 eV. So on the scale with that constant, which isn't the photon's energy, the transitions begin at -384.458 eV. This site stands for Al2, Al5.

A hole in Al4's 1s shell, on a 2×2×2 mesh. The settings with the hole are below, and then the last cycles without it and with it.

```
ENCUT = 450
LREAL = Auto
NBANDS = 99
ISMEAR = 0
SIGMA = 0.03
NELECT = 176.0
METAGGA = R2SCAN
ICORELEVEL = 2
CLNT = 2
CLN = 1
CLL = 0
CLZ = 1

       N       E                     dE             d eps       ncg     rms          rms(c)
DAV:   9    -0.551911100701E+03   -0.73799E-04   -0.10234E-04  1165   0.482E-02    0.677E-02
DAV:  10    -0.551911056302E+03    0.44399E-04   -0.17129E-05   880   0.396E-02
   1 F= -.55191106E+03 E0= -.55191106E+03  d E =-.179255E-55
the core state eigenenergies are
  49-  1s  -1528.6979

       N       E                     dE             d eps       ncg     rms          rms(c)
DAV:  26    -0.939008776969E+03    0.95878E-04   -0.30811E-04  1285   0.570E-02    0.151E+00
DAV:  27    -0.939008748250E+03    0.28719E-04   -0.18872E-04  1256   0.463E-02
   1 F= -.93900875E+03 E0= -.93900875E+03  d E =-.521391E-20
```

The transitions use 576 bands on a 3×3×3 mesh, and are amplified 90000 times. These are VASP's rows round the strongest, with the energy in eV on its own scale and ε₂ along xx, yy and zz, cut of the off-diagonal columns, which aren't used:

```
   1515.118863664774      0.297720194644      0.209515776957      0.063605285291
   1515.154287227597      0.374169930222      0.324579347000      0.147830476091
   1515.189710790420      0.469657164355      0.421377306022      0.183052470430
   1515.225134353243      0.789843109232      0.485501600276      0.147381842626
   1515.260557916065      1.580549447431      0.450732532369      0.111504376293
   1515.295981478888      2.695856551914      0.249596471609      0.071315641103
   1515.331405041711      3.309615014734      0.117424724587      0.041967806890
   1515.366828604534      2.416333646972      0.218215077297      0.078891507877
   1515.402252167357      0.972097103372      0.525421029824      0.193393568050
   1515.437675730180      0.294743468717      0.688686576980      0.259587589230
   1515.473099293003      0.218975111038      0.588715071929      0.245328756036
   1515.508522855826      0.472046913877      0.635481308007      0.259670244008
   1515.543946418648      0.815226566393      0.786894124449      0.265006311481
```

In the strongest row the mean of xx, yy and zz is 1.16, so before any further broadening σ = 1515.3 eV × (1.16/90000) × 842 Å³/(ħc = 1973.3 eV Å) = 0.83 Mb, as 1 Å² is 100 Mb. The table's scale differs from the bands' by a constant, and on theirs that row is at 3.79 eV.

With the PAW file's arbitrary constant, the hole changes the energy by (-939.009) − (-551.911) = -387.098 eV, and the lowest empty level is at 2.718 eV. So on the scale with that constant, which isn't the photon's energy, the transitions begin at -384.380 eV. This site stands for Al1, Al4.

A hole in Al6's 1s shell, on a 2×2×2 mesh. The settings with the hole are below, and then the last cycles without it and with it.

```
ENCUT = 450
LREAL = Auto
NBANDS = 99
ISMEAR = 0
SIGMA = 0.03
NELECT = 176.0
METAGGA = R2SCAN
ICORELEVEL = 2
CLNT = 2
CLN = 1
CLL = 0
CLZ = 1

       N       E                     dE             d eps       ncg     rms          rms(c)
DAV:   4    -0.551912337971E+03    0.67389E-03   -0.78269E-05  1376   0.298E-02    0.531E-02
DAV:   5    -0.551912357859E+03   -0.19888E-04   -0.45440E-05  1112   0.323E-02
   1 F= -.55191236E+03 E0= -.55191236E+03  d E =-.513960E-57
the core state eigenenergies are
  49-  1s  -1528.9900

       N       E                     dE             d eps       ncg     rms          rms(c)
DAV:  42    -0.938848730716E+03    0.25906E-03   -0.19183E-04  1208   0.115E-01    0.907E-01
DAV:  43    -0.938848719886E+03    0.10830E-04   -0.20341E-04  1090   0.989E-02
   1 F= -.93884872E+03 E0= -.93884872E+03  d E =-.697341-113
```

The transitions use 576 bands on a 3×3×3 mesh, and are amplified 90000 times. These are VASP's rows round the strongest, with the energy in eV on its own scale and ε₂ along xx, yy and zz, cut of the off-diagonal columns, which aren't used:

```
   1515.884816457768      0.209762699092      0.429073269107      1.084940278740
   1515.920228909420      0.190062024125      0.408214731041      0.915880172344
   1515.955641361072      0.187169523399      0.318187772975      0.551685377226
   1515.991053812724      0.322909857535      0.466499416205      0.407444039793
   1516.026466264376      0.471204640632      0.815193753350      0.624241096184
   1516.061878716027      0.523180393677      1.059156506048      0.928880139732
   1516.097291167679      0.579367417264      1.049187108004      0.912762092219
   1516.132703619331      0.650692913919      0.786624861673      0.541919641576
   1516.168116070983      0.769706504770      0.545287803606      0.331974791777
   1516.203528522635      0.813169078372      0.450019746375      0.432526665523
   1516.238940974287      0.834872669809      0.339423838393      0.560693393425
   1516.274353425938      0.915594947773      0.227135385261      0.465847298482
   1516.309765877590      1.094142947710      0.279119386168      0.457200891805
```

In the strongest row the mean of xx, yy and zz is 0.847, so before any further broadening σ = 1516.1 eV × (0.847/90000) × 842 Å³/(ħc = 1973.3 eV Å) = 0.609 Mb, as 1 Å² is 100 Mb. The table's scale differs from the bands' by a constant, and on theirs that row is at 4.55 eV.

With the PAW file's arbitrary constant, the hole changes the energy by (-938.849) − (-551.912) = -386.936 eV, and the lowest empty level is at 2.783 eV. So on the scale with that constant, which isn't the photon's energy, the transitions begin at -384.154 eV. This site stands for Al3, Al6.

A hole in Cs2's 1s shell, on a 2×2×2 mesh. The settings with the hole are below, and then the last cycles without it and with it.

```
ENCUT = 450
LREAL = Auto
NBANDS = 95
ISMEAR = 0
SIGMA = 0.03
METAGGA = R2SCAN
ICORELEVEL = 2
CLNT = 3
CLN = 1
CLL = 0
CLZ = 1
NELECT = 168.0

       N       E                     dE             d eps       ncg     rms          rms(c)
DAV:   6    -0.553619142409E+03   -0.30999E-04   -0.24052E-03  1673   0.221E-01    0.134E-01
DAV:   7    -0.553619099713E+03    0.42696E-04   -0.42058E-04  1544   0.734E-02
   1 F= -.55361910E+03 E0= -.55361910E+03  d E =-.532392E-17
the core state eigenenergies are
  61-  1s -35917.8315  2s  -5657.9137  2p  -5081.5503  3s  -1183.7870  3p   -997.1380
       3d   -723.5045  4s   -224.1527  4p   -163.8811  4d    -75.5832

       N       E                     dE             d eps       ncg     rms          rms(c)
DAV:  24     0.272162288425E+02    0.80110E-04   -0.26847E-04  1344   0.347E-02    0.610E-02
DAV:  25     0.272162204989E+02   -0.83436E-05   -0.25420E-05  1096   0.210E-02
   1 F= 0.27216220E+02 E0= 0.27216220E+02  d E =-.600425E-12
```

The transitions use 560 bands on a 3×3×3 mesh, and are amplified 5e+07 times. These are VASP's rows round the strongest, with the energy in eV on its own scale and ε₂ along xx, yy and zz, cut of the off-diagonal columns, which aren't used:

```
  35807.701534802196      0.253647294387      0.254787559148      0.212671573617
  35807.726317380992      0.259930771827      0.278012261970      0.212029711124
  35807.751099959794      0.251104795008      0.273531264140      0.209417378649
  35807.775882538590      0.277429221638      0.263646160284      0.214165994489
  35807.800665117386      0.359860548643      0.302125507706      0.222319033205
  35807.825447696188      0.444111374846      0.396819391056      0.234698406326
  35807.850230274984      0.445140519294      0.466689329225      0.244302586437
  35807.875012853787      0.359149005521      0.440526201196      0.240640373721
  35807.899795432582      0.259866481466      0.350318083549      0.224325983767
  35807.924578011385      0.196227848765      0.263158548424      0.199895137058
  35807.949360590181      0.170435937726      0.205846145873      0.173946278809
  35807.974143168976      0.172552552272      0.178024042266      0.152890429438
  35807.998925747779      0.189198588885      0.169111865076      0.135688038389
```

In the strongest row the mean of xx, yy and zz is 0.385, so before any further broadening σ = 35807.9 eV × (0.385/5e+07) × 842 Å³/(ħc = 1973.3 eV Å) = 0.0118 Mb, as 1 Å² is 100 Mb. The table's scale differs from the bands' by a constant, and on theirs that row is at 17.24 eV.

With the PAW file's arbitrary constant, the hole changes the energy by (27.216) − (-553.619) = 580.835 eV, and the lowest empty level is at 3.161 eV. So on the scale with that constant, which isn't the photon's energy, the transitions begin at 583.996 eV. This site stands for Cs1, Cs2.

### AlH3, a competing phase

Within 0.02 Å its space group is R-3c, and its cell of 8 atoms has these vectors in Å, which fix x, y and z: a₁ = (-2.1958, 3.8033, 0.0000); a₂ = (2.1958, 3.8033, 0.0000); a₃ = (-2.1958, -1.2678, -3.9137). Each atom's number in VASP's tables for this cell (a supercell has its own), its site and its fractional coordinates are:

```
  1 H1    0.75000 0.13443 0.75000
  2 H1    0.38443 0.86557 0.75000
  3 H1    0.88443 0.50000 0.25000
  4 H1    0.61557 0.13443 0.25000
  5 H1    0.25000 0.86557 0.25000
  6 H1    0.11557 0.50000 0.75000
  7 Al1   0.00000 0.00000 0.00000
  8 Al1   0.50000 0.00000 0.50000
```

| Site | Atoms in the cell | Neighbours (within 1.2 times either atom's nearest, as they are or scaled by covalent radii, with no atom but hydrogen between; a cation among anions lists only those) |
| --- | --- | --- |
| H1 | 6 | 2 Al at 1.71 Å |
| Al1 | 2 | 6 H at 1.71 Å |

Its holes are made in a supercell of 64 atoms, in which a hole's images lie at least 8.8 Å away. The electron leaves the cell, whose charge a uniform background cancels.

With this electronic permittivity, from r²SCAN for independent particles, the images' energy is 0.623 eV.

(This output is printed above, under “Core-level photoemission of CsAl3HgH12, polymorph F1”.)

A hole in Al1's 1s shell, on a 3×3×2 mesh. The settings with the hole are below, and then the last cycles without it and with it.

```
ENCUT = 450
LREAL = Auto
NBANDS = 62
ISMEAR = 0
SIGMA = 0.03
NELECT = 104.0
METAGGA = R2SCAN
ICORELEVEL = 2
CLNT = 2
CLN = 1
CLL = 0
CLZ = 1

       N       E                     dE             d eps       ncg     rms          rms(c)
DAV:  12    -0.278126991385E+03   -0.19109E-02   -0.15373E-03  1182   0.248E-01    0.577E-01
DAV:  13    -0.278126940146E+03    0.51239E-04   -0.25481E-05   644   0.311E-02
   1 F= -.27812694E+03 E0= -.27812694E+03  d E =-.919862E-15
the core state eigenenergies are
  49-  1s  -1527.7733

       N       E                     dE             d eps       ncg     rms          rms(c)
DAV:  20    -0.666409701418E+03    0.53571E-05   -0.70193E-04   848   0.594E-02    0.251E-01
DAV:  21    -0.666409726109E+03   -0.24692E-04   -0.12218E-04   808   0.762E-02
   1 F= -.66640973E+03 E0= -.66640973E+03  d E =-.169060E-33
```

The transitions use 352 bands on a 4×4×3 mesh, and are amplified 90000 times. These are VASP's rows round the strongest, with the energy in eV on its own scale and ε₂ along xx, yy and zz, cut of the off-diagonal columns, which aren't used:

```
   1517.213370890642      1.218352731035      1.218352731027      1.306433063371
   1517.248620301664      0.718718085833      0.718718085829      0.646205328954
   1517.283869712686      0.479407334110      0.479407334107      0.423610504715
   1517.319119123708      0.666714909534      0.666714909530      0.507415473178
   1517.354368534730      1.103636862569      1.103636862562      0.878674126022
   1517.389617945752      1.354528825544      1.354528825536      1.552949806483
   1517.424867356773      1.370802359275      1.370802359267      1.714527587576
   1517.460116767795      1.295576306171      1.295576306163      1.246187725928
   1517.495366178817      1.432014931967      1.432014931958      1.108831164015
   1517.530615589839      1.456014138252      1.456014138243      1.262914601405
   1517.565865000861      1.379365447954      1.379365447945      1.400049269550
   1517.601114411882      1.298372161456      1.298372161448      1.217989193102
   1517.636363822904      0.975177103285      0.975177103279      0.986341136572
```

In the strongest row the mean of xx, yy and zz is 1.49, so before any further broadening σ = 1517.4 eV × (1.49/90000) × 523 Å³/(ħc = 1973.3 eV Å) = 0.664 Mb, as 1 Å² is 100 Mb. The table's scale differs from the bands' by a constant, and on theirs that row is at 5.88 eV.

With the PAW file's arbitrary constant, the hole changes the energy by (-666.410) − (-278.127) = -388.283 eV, and the lowest empty level is at 3.208 eV. So on the scale with that constant, which isn't the photon's energy, the transitions begin at -385.075 eV. This site stands for Al1.

### CsAlH4, a competing phase

Within 0.02 Å its space group is I41/amd, and its cell of 12 atoms has these vectors in Å, which fix x, y and z: a₁ = (0.0000, -5.5670, 0.0000); a₂ = (-5.5670, 0.0000, 0.0000); a₃ = (2.7835, -2.7835, -7.0957). Each atom's number in VASP's tables for this cell (a supercell has its own), its site and its fractional coordinates are:

(This output is printed above, under “NMR shieldings of CsAl3HgH12, polymorph F1”.)

(This table is printed above, under “NMR shieldings of CsAl3HgH12, polymorph F1”.)

Its holes are made in a supercell of 60 atoms, in which a hole's images lie at least 11.3 Å away. The electron leaves the cell, whose charge a uniform background cancels.

With this electronic permittivity, from r²SCAN for independent particles, the images' energy is 0.728 eV.

(This output is printed above, under “Core-level photoemission of CsAl3HgH12, polymorph F1”.)

A hole in Al1's 1s shell, on a 2×2×2 mesh. The settings with the hole are below, and then the last cycles without it and with it.

```
ENCUT = 450
LREAL = Auto
NBANDS = 93
ISMEAR = 0
SIGMA = 0.03
NELECT = 168.0
METAGGA = R2SCAN
ICORELEVEL = 2
CLNT = 2
CLN = 1
CLL = 0
CLZ = 1

       N       E                     dE             d eps       ncg     rms          rms(c)
DAV:   9    -0.473392827541E+03   -0.12037E-03   -0.63509E-06   440   0.183E-02    0.389E-03
DAV:  10    -0.473392864006E+03   -0.36465E-04   -0.44714E-06   408   0.132E-02
   1 F= -.47339286E+03 E0= -.47339286E+03  d E =-.381875E-51
the core state eigenenergies are
  41-  1s  -1528.5150

       N       E                     dE             d eps       ncg     rms          rms(c)
DAV:  17    -0.860219241789E+03   -0.48315E-04   -0.73082E-04   656   0.436E-02    0.904E-01
DAV:  18    -0.860219224005E+03    0.17784E-04   -0.44196E-04   552   0.225E-02
   1 F= -.86021922E+03 E0= -.86021922E+03  d E =-.106505E-10
```

The transitions use 704 bands on a 3×3×3 mesh, and are amplified 90000 times. These are VASP's rows round the strongest, with the energy in eV on its own scale and ε₂ along xx, yy and zz, cut of the off-diagonal columns, which aren't used:

```
   1514.201954477268      0.000020468176      0.000020468176      0.005685392020
   1514.237370828459      0.000664038432      0.000664038432      0.000122436327
   1514.272787179650      0.020623726240      0.020623726240      0.000523329351
   1514.308203530841      0.261234472272      0.261234472272      0.005730154590
   1514.343619882032      1.397303212832      1.397303212832      0.025293588105
   1514.379036233223      3.426964387150      3.426964387150      0.048128561509
   1514.414452584414      4.580919893825      4.580919893825      0.045617853030
   1514.449868935605      3.819903181208      3.819903181208      0.025292735074
   1514.485285286796      1.851548085891      1.851548085891      0.012943741911
   1514.520701637987      0.483328259441      0.483328259441      0.027915604613
   1514.556117989178      0.113887745005      0.113887745005      0.049016500130
   1514.591534340369      0.058486366883      0.058486366883      0.034962551688
   1514.626950691560      0.023461529255      0.023461529255      0.010624011506
```

In the strongest row the mean of xx, yy and zz is 3.07, so before any further broadening σ = 1514.4 eV × (3.07/90000) × 1100 Å³/(ħc = 1973.3 eV Å) = 2.88 Mb, as 1 Å² is 100 Mb. The table's scale differs from the bands' by a constant, and on theirs that row is at 2.87 eV.

With the PAW file's arbitrary constant, the hole changes the energy by (-860.219) − (-473.393) = -386.826 eV, and the lowest empty level is at 2.275 eV. So on the scale with that constant, which isn't the photon's energy, the transitions begin at -384.551 eV. This site stands for Al1.

A hole in Cs1's 1s shell, on a 2×2×2 mesh. The settings with the hole are below, and then the last cycles without it and with it.

```
ENCUT = 450
LREAL = Auto
NBANDS = 89
ISMEAR = 0
SIGMA = 0.03
METAGGA = R2SCAN
ICORELEVEL = 2
CLNT = 3
CLN = 1
CLL = 0
CLZ = 1
NELECT = 160.0

       N       E                     dE             d eps       ncg     rms          rms(c)
DAV:  16    -0.475094750530E+03    0.59851E-04   -0.19590E-02   832   0.335E-01    0.290E-01
DAV:  17    -0.475094740134E+03    0.10396E-04   -0.31482E-04   660   0.742E-02
   1 F= -.47509474E+03 E0= -.47509474E+03  d E =-.125148E-10
the core state eigenenergies are
  51-  1s -35918.4376  2s  -5658.5192  2p  -5082.1559  3s  -1184.3896  3p   -997.7405
       3d   -724.1074  4s   -224.7504  4p   -164.4784  4d    -76.1798

       N       E                     dE             d eps       ncg     rms          rms(c)
DAV:  16     0.106494133853E+03    0.54662E-03   -0.19961E-03   896   0.100E-01    0.158E-01
DAV:  17     0.106494105141E+03   -0.28712E-04   -0.35421E-04   736   0.490E-02
   1 F= 0.10649411E+03 E0= 0.10649411E+03  d E =-.314303E-16
```

The transitions use 704 bands on a 3×3×3 mesh, and are amplified 5e+07 times. These are VASP's rows round the strongest, with the energy in eV on its own scale and ε₂ along xx, yy and zz, cut of the off-diagonal columns, which aren't used:

```
  35796.757753204081      0.301437364704      0.301437364704      0.145808818366
  35796.782541507317      0.224389521411      0.224389521411      0.163127131053
  35796.807329810559      0.211129391790      0.211129391790      0.192613272783
  35796.832118113802      0.262500698761      0.262500698761      0.213526197004
  35796.856906417044      0.351530444933      0.351530444933      0.223553684971
  35796.881694720287      0.438043764444      0.438043764444      0.233276318499
  35796.906483023529      0.448666811051      0.448666811051      0.230753060044
  35796.931271326772      0.368092507562      0.368092507562      0.203364909764
  35796.956059630007      0.282580882835      0.282580882835      0.167840287229
  35796.980847933250      0.249656447134      0.249656447134      0.140717659926
  35797.005636236492      0.238583391519      0.238583391519      0.125331288431
  35797.030424539735      0.217020351836      0.217020351836      0.130747851602
  35797.055212842977      0.202558205711      0.202558205711      0.163810450553
```

In the strongest row the mean of xx, yy and zz is 0.376, so before any further broadening σ = 35796.9 eV × (0.376/5e+07) × 1100 Å³/(ħc = 1973.3 eV Å) = 0.015 Mb, as 1 Å² is 100 Mb. The table's scale differs from the bands' by a constant, and on theirs that row is at 6.29 eV.

With the PAW file's arbitrary constant, the hole changes the energy by (106.494) − (-475.095) = 581.589 eV, and the lowest empty level is at 2.462 eV. So on the scale with that constant, which isn't the photon's energy, the transitions begin at 584.051 eV. This site stands for Cs1.

### H2, a competing phase

It has no runs with a core hole.

### Hg, a competing phase

Within 0.02 Å its space group is P-1, and its cell of 1 atom has these vectors in Å, which fix x, y and z: a₁ = (2.9345, -0.0119, -0.0844); a₂ = (0.3873, 3.1462, 0.0806); a₃ = (0.4677, 1.5320, 2.7335). Each atom's number in VASP's tables for this cell (a supercell has its own), its site and its fractional coordinates are:

```
  1 Hg1   0.00000 0.00000 0.00000
```

| Site | Atoms in the cell | Neighbours (within 1.2 times either atom's nearest, as they are or scaled by covalent radii, with no atom but hydrogen between; a cation among anions lists only those) |
| --- | --- | --- |
| Hg1 | 1 | 8 Hg at 2.94–3.17 Å |

Its holes are made in a supercell of 27 atoms, in which a hole's images lie at least 9.5 Å away. It has no gap, so the electron stays in the cell, at the Fermi level.

### The spectra

Each is the mean over directions and sites, broadened by a Gaussian of 0.7 eV and a Lorentzian of 0.4 eV. Energies are counted from where the reference's curve first reaches half its greatest height. Two crystals' maxima need not be the same features. So the reference's whole curve is moved, in steps of 0.01 eV up to 4 either way, and scaled, until it fits the other best by least squares, leaving out the last 4 eV. The misfit is the root mean square of what is left, as a share of the curve's own, and the shift is given only where that is under 15%. Transitions are kept up to 20 eV above the lowest empty level, or until bands run out, so an edge with weak low states ends soon after its main peak. A charged cell's images would raise a tightly bound final state by their energy and lower a free one by as much, so they aren't corrected for. The error bar is the largest of the difference between two crystals' image energies, the fit's own uncertainty, taken as half the range of shifts whose misfit is within a tenth of the best, and the spectra's step of 0.05 eV. Hg's edge in CsAl3HgH12 wasn't calculated. In F1-1 these sites' edges stand in for their element's other sites: Al2, Al4 and Al6 (of 6 sites); Cs2 (of 2 sites).

#### Al

The curves' zero, the half height of AlH3's, lies at -383.01 eV on the scale with the file's constant. The cross-sections are in Mb per atom.

| Energy (eV) | CsAl3HgH12 (F1) | AlH3 | CsAlH4 |
| --- | --- | --- | --- |
| -5.05 | 0.00111 | 0.000895 | 0.00241 |
| -4.80 | 0.00137 | 0.00122 | 0.0028 |
| -4.55 | 0.00168 | 0.00152 | 0.0033 |
| -4.30 | 0.00205 | 0.00182 | 0.00395 |
| -4.05 | 0.00245 | 0.00215 | 0.00473 |
| -3.80 | 0.00287 | 0.00253 | 0.00571 |
| -3.55 | 0.00337 | 0.00293 | 0.00695 |
| -3.30 | 0.00396 | 0.00345 | 0.00863 |
| -3.05 | 0.00469 | 0.00407 | 0.011 |
| -2.80 | 0.00563 | 0.00479 | 0.0146 |
| -2.55 | 0.00687 | 0.00575 | 0.0206 |
| -2.30 | 0.00865 | 0.00705 | 0.0324 |
| -2.05 | 0.0115 | 0.00893 | 0.059 |
| -1.80 | 0.0163 | 0.0116 | 0.117 |
| -1.55 | 0.0244 | 0.0153 | 0.217 |
| -1.30 | 0.0376 | 0.0201 | 0.335 |
| -1.05 | 0.0609 | 0.0277 | 0.405 |
| -0.80 | 0.103 | 0.0425 | 0.365 |
| -0.55 | 0.162 | 0.0713 | 0.253 |
| -0.30 | 0.218 | 0.121 | 0.16 |
| -0.05 | 0.252 | 0.19 | 0.118 |
| +0.20 | 0.265 | 0.27 | 0.115 |
| +0.45 | 0.27 | 0.341 | 0.129 |
| +0.70 | 0.274 | 0.384 | 0.146 |
| +0.95 | 0.279 | 0.385 | 0.162 |
| +1.20 | 0.284 | 0.351 | 0.183 |
| +1.45 | 0.281 | 0.307 | 0.204 |
| +1.70 | 0.264 | 0.269 | 0.21 |
| +1.95 | 0.237 | 0.243 | 0.2 |
| +2.20 | 0.211 | 0.228 | 0.182 |
| +2.45 | 0.193 | 0.221 | 0.165 |
| +2.70 | 0.183 | 0.215 | 0.153 |
| +2.95 | 0.176 | 0.203 | 0.146 |
| +3.20 | 0.171 | 0.191 | 0.144 |
| +3.45 | 0.167 | 0.179 | 0.143 |
| +3.70 | 0.164 | 0.166 | 0.142 |
| +3.95 | 0.161 | 0.154 | 0.14 |
| +4.20 | 0.161 | 0.146 | 0.135 |
| +4.45 | 0.162 | 0.142 | 0.127 |
| +4.70 | 0.164 | 0.137 | 0.12 |
| +4.95 | 0.164 | 0.132 | 0.12 |
| +5.20 | 0.158 | 0.13 | 0.123 |
| +5.45 | 0.146 | 0.131 | 0.127 |
| +5.70 | 0.134 | 0.131 | 0.128 |
| +5.95 | 0.126 | 0.128 | 0.126 |
| +6.20 | 0.123 | 0.12 | 0.122 |
| +6.45 | 0.124 | 0.116 | 0.117 |
| +6.70 | 0.126 | 0.119 | 0.115 |
| +6.95 | 0.126 | 0.125 | 0.115 |
| +7.20 | 0.126 | 0.128 | 0.116 |
| +7.45 | 0.126 | 0.125 | 0.119 |
| +7.70 | 0.126 | 0.121 | 0.118 |
| +7.95 | 0.125 | 0.119 | 0.113 |
| +8.20 | 0.123 | 0.117 | 0.111 |
| +8.45 | 0.121 | 0.112 | 0.118 |
| +8.70 | 0.121 | 0.106 | 0.127 |
| +8.95 | 0.122 | 0.104 | 0.133 |
| +9.20 | 0.125 | 0.108 | 0.136 |
| +9.45 | 0.129 | 0.114 | 0.136 |
| +9.70 | 0.132 | 0.117 | 0.131 |
| +9.95 | 0.135 | 0.122 | 0.123 |
| +10.20 | 0.134 | 0.129 | 0.118 |
| +10.45 | 0.132 | 0.133 | 0.119 |
| +10.70 | 0.129 | 0.13 | 0.127 |
| +10.95 | 0.126 | 0.121 | 0.134 |
| +11.20 | 0.125 | 0.113 | 0.138 |
| +11.45 | 0.125 | 0.11 | 0.142 |
| +11.70 | 0.126 | 0.109 | 0.144 |
| +11.95 | 0.126 | 0.108 | 0.145 |
| +12.20 | 0.125 | 0.11 | 0.144 |
| +12.45 | 0.124 | 0.116 | 0.143 |
| +12.70 | 0.121 | 0.123 | 0.142 |
| +12.95 | 0.117 | 0.131 | 0.141 |
| +13.20 | 0.115 | 0.137 | 0.138 |
| +13.45 | 0.115 | 0.139 | 0.133 |
| +13.70 | 0.116 | 0.137 | 0.126 |
| +13.95 | 0.117 | 0.136 | 0.116 |
| +14.20 | 0.116 | 0.132 | 0.106 |
| +14.45 | 0.115 | 0.124 | 0.101 |
| +14.70 | 0.113 | 0.114 | 0.099 |
| +14.95 | 0.112 | 0.107 | 0.0974 |
| +15.20 | 0.112 | 0.104 | 0.0946 |
| +15.45 | 0.112 | 0.103 | 0.0934 |
| +15.70 | 0.11 | 0.103 | 0.0952 |
| +15.95 | 0.108 | 0.102 | 0.0983 |
| +16.20 | 0.107 | 0.102 | 0.102 |
| +16.45 | 0.107 | 0.1 | 0.104 |
| +16.70 | 0.105 | 0.0966 | 0.103 |
| +16.95 | 0.103 |  | 0.099 |
| +17.20 | 0.101 |  | 0.0954 |
| +17.45 | 0.1 |  |  |

#### Cs

The curves' zero, the half height of CsAlH4's, lies at 585.61 eV on the scale with the file's constant. The cross-sections are in Mb per atom.

| Energy (eV) | CsAl3HgH12 (F1) | CsAlH4 |
| --- | --- | --- |
| -4.60 | 0.0000403 | 0.0000266 |
| -4.35 | 0.0000488 | 0.0000328 |
| -4.10 | 0.0000586 | 0.0000403 |
| -3.85 | 0.0000701 | 0.0000501 |
| -3.60 | 0.0000841 | 0.0000616 |
| -3.35 | 0.000102 | 0.0000745 |
| -3.10 | 0.000124 | 0.0000887 |
| -2.85 | 0.000156 | 0.000105 |
| -2.60 | 0.000205 | 0.000125 |
| -2.35 | 0.000294 | 0.000149 |
| -2.10 | 0.000475 | 0.000183 |
| -1.85 | 0.000803 | 0.000233 |
| -1.60 | 0.00124 | 0.000308 |
| -1.35 | 0.00167 | 0.000426 |
| -1.10 | 0.00209 | 0.000611 |
| -0.85 | 0.00266 | 0.000938 |
| -0.60 | 0.00341 | 0.00155 |
| -0.35 | 0.00425 | 0.00261 |
| -0.10 | 0.00496 | 0.00407 |
| +0.15 | 0.00534 | 0.00544 |
| +0.40 | 0.0054 | 0.00618 |
| +0.65 | 0.00542 | 0.0063 |
| +0.90 | 0.00558 | 0.00632 |
| +1.15 | 0.00581 | 0.00663 |
| +1.40 | 0.006 | 0.00716 |
| +1.65 | 0.00606 | 0.00785 |
| +1.90 | 0.00599 | 0.00855 |
| +2.15 | 0.00582 | 0.0089 |
| +2.40 | 0.00561 | 0.00866 |
| +2.65 | 0.00535 | 0.00791 |
| +2.90 | 0.00511 | 0.00695 |
| +3.15 | 0.00502 | 0.00612 |
| +3.40 | 0.00508 | 0.00563 |
| +3.65 | 0.00516 | 0.00552 |
| +3.90 | 0.0052 | 0.00566 |
| +4.15 | 0.00527 | 0.00582 |
| +4.40 | 0.00549 | 0.00588 |
| +4.65 | 0.0058 | 0.0059 |
| +4.90 | 0.00611 | 0.00611 |
| +5.15 | 0.00639 | 0.00654 |
| +5.40 | 0.00661 | 0.00689 |
| +5.65 | 0.00673 | 0.00698 |
| +5.90 | 0.00678 | 0.00691 |
| +6.15 | 0.00684 | 0.00688 |
| +6.40 | 0.00688 | 0.00691 |
| +6.65 | 0.00686 | 0.00689 |
| +6.90 | 0.00688 | 0.00676 |
| +7.15 | 0.00706 | 0.00657 |
| +7.40 | 0.00734 | 0.00636 |
| +7.65 | 0.00763 | 0.00609 |
| +7.90 | 0.00787 | 0.00589 |
| +8.15 | 0.00798 | 0.00588 |
| +8.40 | 0.00784 | 0.00597 |
| +8.65 | 0.00751 | 0.00606 |
| +8.90 | 0.00732 | 0.00622 |
| +9.15 | 0.00741 | 0.00641 |
| +9.40 | 0.00759 | 0.00652 |
| +9.65 | 0.00761 | 0.00648 |
| +9.90 | 0.00742 | 0.00634 |
| +10.15 | 0.00721 | 0.00619 |
| +10.40 | 0.00711 | 0.00613 |
| +10.65 | 0.00706 | 0.00622 |
| +10.90 | 0.00705 | 0.00643 |
| +11.15 | 0.00709 | 0.00663 |
| +11.40 | 0.00711 | 0.00672 |
| +11.65 | 0.00706 | 0.00671 |
| +11.90 | 0.00701 | 0.00675 |
| +12.15 | 0.00703 | 0.00685 |
| +12.40 | 0.00711 | 0.00678 |
| +12.65 | 0.00712 | 0.00656 |
| +12.90 | 0.00705 | 0.00641 |
| +13.15 | 0.00702 | 0.00635 |
| +13.40 | 0.00701 | 0.0063 |
| +13.65 | 0.00691 | 0.00629 |
| +13.90 | 0.00676 | 0.00635 |
| +14.15 | 0.00669 | 0.00637 |
| +14.40 | 0.00667 | 0.00642 |
| +14.65 | 0.00658 | 0.00666 |
| +14.90 | 0.00642 | 0.00705 |
| +15.15 | 0.00628 | 0.00732 |
| +15.40 | 0.00621 | 0.00737 |
| +15.65 | 0.00625 | 0.0072 |
| +15.90 | 0.0063 | 0.00694 |
| +16.15 | 0.00624 | 0.00682 |
| +16.40 | 0.00605 | 0.00678 |
| +16.65 | 0.00586 | 0.00655 |
| +16.90 | 0.00572 | 0.00626 |
| +17.15 | 0.00557 | 0.00617 |

| Element | Phase | Reference | Up to five most prominent maxima, in eV (height in Mb) | Misfit to the reference (%) | Shift that aligns them (eV) |
| --- | --- | --- | --- | --- | --- |
| Al | CsAl3HgH12 (F1) | AlH3 | +1.2 (0.284), +10.1 (0.135) | 16.7 | shapes differ |
| Al | AlH3 | AlH3 | +0.9 (0.39), +7.2 (0.128), +10.5 (0.133), +13.4 (0.139) | the reference |  |
| Al | CsAlH4 | AlH3 | -1.0 (0.406), +1.7 (0.21), +9.3 (0.137), +11.8 (0.145) | 24.1 | shapes differ |
| Cs | CsAl3HgH12 (F1) | CsAlH4 | +1.6 (0.00606), +8.1 (0.00798), +9.5 (0.00763) | 17.6 | shapes differ |
| Cs | CsAlH4 | CsAlH4 | +2.2 (0.00891), +5.6 (0.00698), +9.4 (0.00653), +12.2 (0.00685), +15.3 (0.00738) | the reference |  |

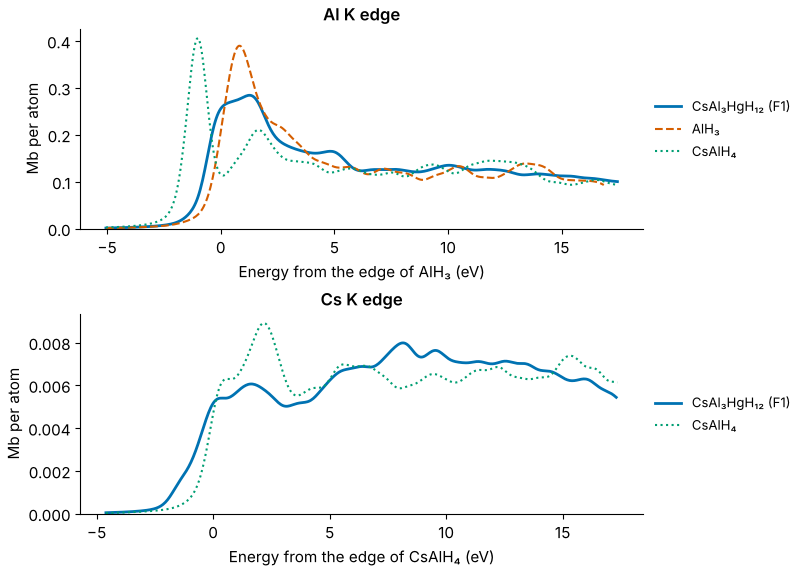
The K edges of a powder of CsAl3HgH12 (F1) and of its competing phases, with a whole core hole, in r²SCAN. Lines are broadened by a Gaussian of 0.7 eV and a Lorentzian of 0.4 eV. The hole's lifetime isn't included, and would blur a heavy element's edge much more.

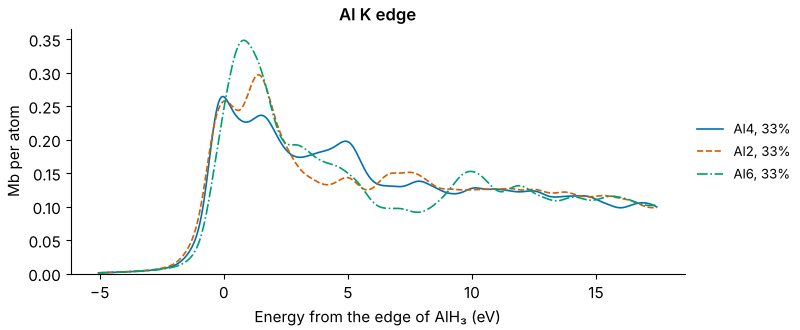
The K edges of single sites of CsAl3HgH12 (F1-1), each with the share of the element's atoms that it stands for.

### Wall times

Each is the whole time from the start to the converged result. Like runs can differ several times over from one machine to another.

```
VASP, r²SCAN, ground state, a hole in Al2's 1s and its K edge, CsAl3HgH12 (F1-1), 68 atoms, 450 eV, 2×2×2 k-points, then 576 bands on 3×3×3: 17.2 min on 16 virtual CPU cores (AMD EPYC)
VASP, r²SCAN, ground state, a hole in Al4's 1s and its K edge, CsAl3HgH12 (F1-1), 68 atoms, 450 eV, 2×2×2 k-points, then 576 bands on 3×3×3: 22.9 min on 16 virtual CPU cores (Intel(R) Xeon(R) Processor)
VASP, r²SCAN, ground state, a hole in Al6's 1s and its K edge, CsAl3HgH12 (F1-1), 68 atoms, 450 eV, 2×2×2 k-points, then 576 bands on 3×3×3: 44.1 min on 16 virtual CPU cores (AMD EPYC)
VASP, r²SCAN, ground state, a hole in Cs2's 1s and its K edge, CsAl3HgH12 (F1-1), 68 atoms, 450 eV, 2×2×2 k-points, then 560 bands on 3×3×3: 11.3 min on 16 virtual CPU cores (Intel(R) Xeon(R) Processor)
VASP, r²SCAN, ground state, a hole in Al1's 1s and its K edge, AlH3, 64 atoms, 450 eV, 3×3×2 k-points, then 352 bands on 4×4×3: 15.0 min on 16 virtual CPU cores (AMD EPYC)
VASP, r²SCAN, ground state, a hole in Al1's 1s and its K edge, CsAlH4, 60 atoms, 450 eV, 2×2×2 k-points, then 704 bands on 3×3×3: 10.7 min on 16 virtual CPU cores (AMD EPYC)
VASP, r²SCAN, ground state, a hole in Cs1's 1s and its K edge, CsAlH4, 60 atoms, 450 eV, 2×2×2 k-points, then 704 bands on 3×3×3: 14.8 min on 16 virtual CPU cores (Intel(R) Xeon(R) Processor)
```

## Surface energies, cleavage and equilibrium shape of CsAl₃HgH₁₂, polymorph F1

### Set-up

The slabs are cut from F1-1, the ordering of polymorph F1 that stands for the most weight at 300 K, 96%. Miller indices refer to the conventional P1 cell with a = 5.822, b = 7.869 and c = 9.290 Å, α = 81.4°, β = 89.8° and γ = 89.9°.

A face's energy γ is what it costs to make a unit of its area, found from a slab with two faces: γ = (E_slab − N e_crystal)/2A, where the slab has N atoms and A is the area of one side. It sets which faces a crystal shows, where it cleaves, and how much small particles or thin films pay for their surface.

The many faces and cuts are ranked first in PET-MAD, an open machine-learned potential trained on r²SCAN, with the D3 dispersion correction added. The faces tried are the lattice's densest planes and those whose planes of atoms lie furthest apart. Each is cut between every two planes of atoms, through a plane whose atoms can be shared between the two sides, and along the path that breaks the weakest bonds, which needn't be flat. Every slab has the crystal's own composition. The lowest cuts are relaxed with their middle held, first in their own symmetry and then after a random shake of 0.1 Å.

### The ranking in PET-MAD

| Face | Spacing of lattice planes (Å) | Widest empty space between planes of atoms (Å) | Faces of its kind, with their opposites |
| --- | --- | --- | --- |
| (001) | 9.18 | 2.06 | 2 |
| (010) | 7.78 | 1.07 | 2 |
| (011) | 6.43 | 0.92 | 2 |
| (100) | 5.82 | 1.16 | 2 |
| (0 1 −1) | 5.54 | 0.88 | 2 |
| (101) | 4.92 | 0.41 | 2 |
| (1 0 −1) | 4.91 | 0.44 | 2 |
| (110) | 4.67 | 0.91 | 2 |
| (1 −1 0) | 4.66 | 0.92 | 2 |
| (111) | 4.32 | 0.59 | 2 |

For the cuts that were relaxed the program returned the following, with energies in J/m². Each relaxation has at most 90 steps, and a shake is kept only if it gains over 0.02 J/m² and 4%. A result is rejected if an atom moves over 3 Å, atoms come too close, the slab swells by 2.4 Å or its surface energy falls below −0.03 J/m², which may also drop a real reconstruction. Broken bonds are counted for one surface cell, whose area is given. A bond's cutoff is put in the widest gap among that pair's distances in the crystal, between 1.15 and 1.4 times the shortest, which gives 3.48 Å for Cs–H, 2.08 Å for Al–H and 3.36 Å for Hg–H.

| Face | Atoms | Area (Å²) | Like sides | Broken bonds | Largest move (Å) | As cut | Relaxed | Shaken |
| --- | --- | --- | --- | --- | --- | --- | --- | --- |
| (001) | 68 | 45.8 | no | 8 Cs–H, 1 Hg–H | 1.34 | 0.496 | 0.294 | 0.294 |
| (001) | 136 | 91.6 | no | 20 Cs–H, 2 Hg–H | 0.55 | 0.361 | 0.301 | 0.295 |
| (001) | 68 | 45.8 | no | 10 Cs–H, 1 Hg–H | 0.55 | 0.361 | 0.301 | 0.294 |
| (011) | 68 | 65.4 | no | 2 Al–H, 8 Hg–H, 6 Cs–H | 1.23 | 0.514 | 0.347 | 0.347 |
| (010) | 136 | 108.2 | no | 4 Al–H, 12 Cs–H, 14 Hg–H | 1.64 | 0.600 | 0.357 | 0.353 |
| (011) | 68 | 65.4 | no | 2 Al–H, 3 Cs–H, 3 Hg–H | 1.36 | 0.533 | 0.366 | 0.360 |
| (011) | 136 | 130.9 | no | 4 Al–H, 16 Hg–H, 12 Cs–H | 2.36 | 0.574 | 0.367 | 0.367 |
| (0 1 −1) | 68 | 75.9 | no | 5 Al–H, 3 Hg–H, 5 Cs–H | 1.84 | 0.789 | 0.387 | 0.384 |
| (011) | 68 | 65.4 | no | 3 Hg–H, 2 Al–H, 6 Cs–H | 1.18 | 0.578 | 0.388 | 0.388 |
| (010) | 136 | 108.2 | no | 10 Cs–H, 14 Hg–H, 4 Al–H | 1.54 | 0.593 | 0.389 | 0.385 |
| (011) | 136 | 130.9 | no | 4 Al–H, 16 Hg–H, 12 Cs–H | 1.37 | 0.597 | 0.393 | 0.392 |
| (0 1 −1) | 136 | 151.9 | no | 10 Al–H, 14 Hg–H, 18 Cs–H | 1.41 | 0.834 | 0.393 | 0.392 |
| (0 1 −1) | 68 | 75.9 | no | 8 Cs–H, 5 Al–H, 9 Hg–H | 1.69 | 0.790 | 0.394 | 0.394 |
| (011) | 68 | 65.4 | no | 3 Hg–H, 2 Al–H, 6 Cs–H | 2.17 | 0.703 | 0.437 | 0.412 |
| (0 1 −1) | 68 | 75.9 | no | 2 Al–H, 5 Hg–H, 12 Cs–H | 1.29 | 0.551 | 0.421 | 0.421 |
| (1 −1 0) | 68 | 90.3 | no | 6 Al–H, 5 Hg–H, 5 Cs–H | 1.47 | 0.840 | 0.428 | 0.428 |
| (110) | 68 | 90.2 | no | 6 Al–H, 5 Hg–H, 6 Cs–H | 1.31 | 0.834 | 0.435 | 0.435 |
| (111) | 102 | 97.3 | no | 8 Cs–H, 6 Al–H, 8 Hg–H | 1.54 | 0.707 | 0.439 | 0.439 |
| (1 −1 0) | 136 | 180.7 | no | 12 Al–H, 8 Hg–H, 10 Cs–H | 1.99 | 0.853 | 0.439 | 0.439 |
| (1 −1 0) | 68 | 90.3 | no | 6 Al–H, 4 Hg–H, 5 Cs–H | 1.99 | 0.853 | 0.439 | 0.439 |
| (110) | 68 | 90.2 | no | 6 Al–H, 4 Cs–H, 7 Hg–H | 2.01 | 0.760 | 0.441 | 0.441 |
| (100) | 68 | 72.3 | no | 3 Hg–H, 4 Cs–H, 4 Al–H | 1.32 | 0.744 | 0.441 | 0.440 |
| (110) | 136 | 180.4 | no | 12 Al–H, 8 Hg–H, 12 Cs–H | 1.91 | 0.846 | 0.443 | 0.441 |
| (110) | 68 | 90.2 | no | 6 Al–H, 4 Hg–H, 6 Cs–H | 1.91 | 0.846 | 0.443 | 0.441 |
| (111) | 102 | 97.3 | no | 8 Cs–H, 8 Hg–H, 6 Al–H | 1.29 | 0.707 | 0.444 | 0.444 |
| (010) | 68 | 54.1 | no | 2 Al–H, 4 Hg–H, 4 Cs–H | 0.56 | 0.611 | 0.444 | 0.444 |
| (100) | 68 | 72.3 | no | 4 Al–H, 3 Hg–H, 4 Cs–H | 1.89 | 0.743 | 0.448 | 0.446 |
| (111) | 102 | 97.3 | no | 8 Cs–H, 5 Hg–H, 6 Al–H | 1.79 | 0.898 | 0.463 | 0.462 |
| (100) | 68 | 72.3 | no | 3 Cs–H, 3 Hg–H, 4 Al–H | 1.35 | 0.737 | 0.463 | 0.463 |
| (100) | 68 | 72.3 | no | 3 Hg–H, 4 Al–H, 3 Cs–H | 1.33 | 0.738 | 0.463 | 0.463 |
| (101) | 136 | 170.9 | no | 12 Hg–H, 10 Al–H, 14 Cs–H | 2.92 | 0.949 | 0.488 | 0.464 |
| (0 1 −1) | 68 | 75.9 | no | 19 Hg–H, 8 Cs–H, 2 Al–H | 2.65 | 0.685 | 0.466 | rejected |
| (1 0 −1) | 68 | 85.7 | no | 8 Cs–H, 4 Al–H, 4 Hg–H | 1.91 | 0.772 | 0.470 | 0.467 |
| (1 −1 0) | 68 | 90.3 | no | 7 Hg–H, 6 Al–H, 3 Cs–H | 1.26 | 0.758 | 0.472 | 0.472 |
| (101) | 68 | 85.5 | no | 4 Hg–H, 4 Al–H, 8 Cs–H | 1.88 | 0.773 | 0.476 | 0.473 |
| (1 0 −1) | 68 | 85.7 | no | 5 Al–H, 6 Hg–H, 6 Cs–H | 2.34 | 0.945 | 0.479 | 0.478 |
| (1 0 −1) | 136 | 171.4 | no | 10 Al–H, 12 Hg–H, 14 Cs–H | 2.38 | 0.941 | 0.488 (cut to 40 steps, as more were rejected) | rejected |
| (1 0 −1) | 68 | 85.7 | no | 5 Al–H, 6 Hg–H, 7 Cs–H | 2.38 | 0.941 | 0.488 (cut to 40 steps, as more were rejected) | rejected |
| (101) | 136 | 170.9 | no | 10 Al–H, 12 Cs–H, 12 Hg–H | 2.22 | 0.935 | 0.505 (cut to 40 steps, as more were rejected) | rejected |
| (101) | 68 | 85.5 | no | 5 Al–H, 6 Cs–H, 6 Hg–H | 2.22 | 0.935 | 0.505 (cut to 40 steps, as more were rejected) | rejected |
| (101) | 68 | 85.5 | no | 4 Al–H, 13 Hg–H, 6 Cs–H | 2.05 | 0.807 | 0.533 | 0.533 |
| (0 1 −1) | 68 | 75.9 | no | 2 Al–H, 5 Hg–H, 12 Cs–H | 1.67 | 0.737 | 0.539 | 0.539 |
| (101) | 68 | 85.5 | no | 4 Hg–H, 12 Cs–H, 4 Al–H | 1.36 | 0.789 | 0.553 | 0.551 |
| (110) | 68 | 90.2 | no | 6 Al–H, 4 Cs–H, 7 Hg–H | 1.93 | 0.996 | 0.581 | 0.580 |
| (1 0 −1) | 68 | 85.7 | no | 13 Hg–H, 6 Cs–H, 4 Al–H | 1.98 | 0.814 | 0.625 | 0.625 |
| (1 −1 0) | 68 | 90.3 | no | 7 Hg–H, 8 Cs–H, 6 Al–H | 2.18 | 1.122 | 0.626 | 0.622 |
| (010) | 68 | 54.1 | no | 2 Al–H, 4 Hg–H, 4 Cs–H | 1.84 | 1.012 | 0.649 | rejected |
| (111) | 102 | 97.3 | no | 8 Hg–H, 8 Cs–H, 6 Al–H | 2.57 | 1.247 | 0.808 | 0.807 |
| (110) | 68 | 90.2 | no | 6 Al–H, 6 Cs–H, 7 Hg–H | 2.93 | 1.321 | 0.920 | rejected |
| (1 −1 0) | 68 | 90.3 | no | 7 Hg–H, 6 Al–H, 5 Cs–H | 2.84 | 1.322 | 0.939 | rejected |

A face's best cut is its lowest, though a tie within 5% goes to one with like sides, and then to the one with fewest atoms. The whole ranking took 24 minutes on a machine with 16 CPU cores.

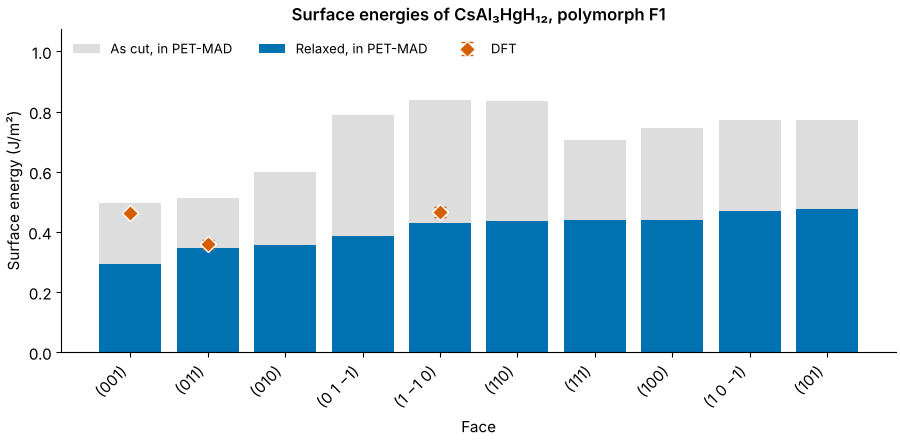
The energy of each face's best cut, before and after relaxing in PET-MAD, and in DFT for the faces that were run there, with their numerical errors where those are larger than the markers.

### The equilibrium shape

By Wulff's construction, the shape of least surface energy for its volume has each face at a distance from the centre in proportion to its γ. A face whose plane lies outside the others' doesn't appear. Where a slab's sides differ, both get their mean energy.

| Face | γ (J/m²) | Share of the area |
| --- | --- | --- |
| (001) | 0.294 | 29% |
| (011) | 0.347 | 14% |
| (010) | 0.357 | 14% |
| (0 1 −1) | 0.387 | 5% |
| (1 −1 0) | 0.428 | 11% |
| (110) | 0.435 | 8% |
| (111) | 0.439 | 5% |
| (100) | 0.441 | 8% |
| (1 0 −1) | 0.470 | 4% |
| (101) | 0.476 | 2% |

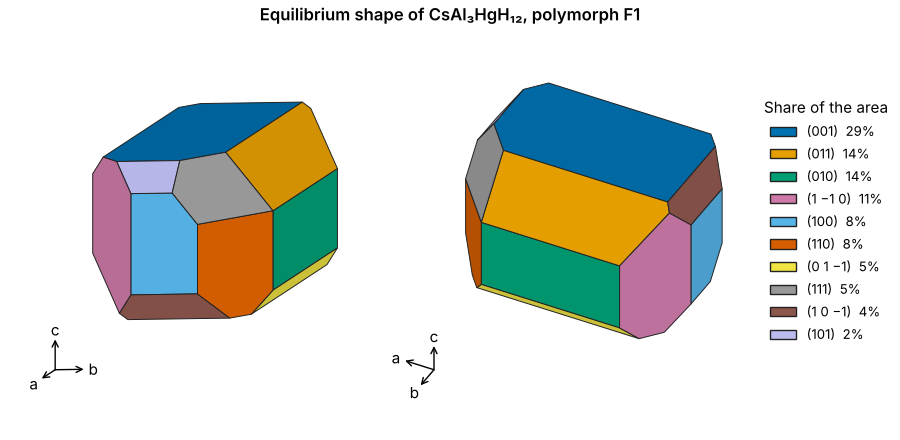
The equilibrium shape by Wulff's construction from PET-MAD's surface energies, seen from two directions. Faces that symmetry makes equal share a colour with their opposites, and the arrows are the cell's edges.

The mean over the area is Σ share × γ = 0.371 J/m², and the faces' spread about it is 16% of that. With the distances in units of γ, the shape has an area of 2.36 and a volume of 0.292, so its shape factor A/V^(2/3) is 5.36, against (36π)^(1/3) = 4.84 for a sphere. The crystal has 12.38 Å³ an atom, so a particle whose volume is that of a cube of side L has a surface energy per atom of 23.17 meV/Å² × 5.36 × 12.38 Å³/L, which is 31 meV for 5 nm, 8 meV for 20 nm and 2 meV for 100 nm.

### Slabs in DFT

The faces (011), (001) and (1 −1 0) are calculated in r²SCAN+rVV10, in VASP with a 600 eV cutoff. Each run starts from PET-MAD's slab. After each DFT point, the next geometry is the least of PET-MAD's energy with its slope corrected to DFT's forces, within 0.2 Å.

#### The (011) face

The slab has 68 atoms in 2 repeats of the crystal, and as cut is 12.6 Å thick between its outermost atoms, with 16.4 Å of vacuum. Its surface cell is 5.822 by 11.237 Å at 90.1°, with an area of 65.43 Å², and its k-mesh is 3×2×1. The cut breaks 2 Al–H bonds, 8 Hg–H bonds and 6 Cs–H bonds in each surface cell. For speed the projectors are applied in real space, here and in the crystal's run. Its two sides differ, so a dipole correction is applied, and the energy is the mean of the two. The 28 atoms nearest the middle are held.

The crystal itself is calculated first, in a cell with the same surface vectors and a 3×2×3 mesh, so that errors of the mesh cancel. VASP printed:

```
  FREE ENERGIE OF THE ION-ELECTRON SYSTEM (eV)
  ---------------------------------------------------
  free  energy   TOTEN  =      -275.86303632 eV

  energy  without entropy=     -275.86303632  energy(sigma->0) =     -275.86303632

 POSITION                                       TOTAL-FORCE (eV/Angst)
 -----------------------------------------------------------------------------------
      2.90976     12.03820      1.68802         0.000213      0.007027      0.001652
      1.54099      5.01344      0.54818        -0.006202      0.001542      0.009042
      2.91030      9.50267      1.51570         0.000255     -0.006287     -0.008434
      0.02920      5.80453      2.87034        -0.000130      0.015028      0.001675
      1.16557     10.86162      0.48783        -0.017660     -0.009161      0.009339
      4.65264     10.86003      0.48891         0.017464     -0.009078      0.009301
     -0.00017     11.98457      2.30152         0.000364     -0.003879      0.020161
      1.75453      4.38333      3.86864         0.013480     -0.009047     -0.005090
      4.10389      4.38622      3.86654        -0.013403     -0.009358     -0.004238
      0.02259      5.47958      5.27423         0.000214      0.004291     -0.022991
      2.93881      5.46505      5.85179         0.000212     -0.000169     -0.004881
      1.28390      5.33936      1.17500         0.004288      0.001777     -0.010818
      0.00277     14.30392      4.90122         0.000233      0.006548      0.001322
      4.55203      5.24429      0.46534        -0.003858     -0.000146     -0.001609
      1.74506     13.14052      3.68734         0.014656     -0.008889      0.008672
      2.92400      7.98552      5.97201         0.000173      0.009773     -0.001953
      5.82390     11.77524      4.72715        -0.000490     -0.013313     -0.007918
      4.08274     13.13986      3.68612        -0.015395     -0.008836      0.008659
      2.91808     14.24739      5.50545         0.001340     -0.004064      0.019646
      4.65989      2.11562      0.64002         0.012887     -0.004882     -0.002535
      1.18270      2.11394      0.64436        -0.012087     -0.004170     -0.002434
      2.93101      3.23842      2.03125        -0.000338      0.007019     -0.026090
      0.01662      3.21902      2.63038         0.000140      0.005513     -0.003940
      4.12853      5.53427      1.01295         0.003090      0.000271      0.000407
      2.90923     10.78296      0.45952        -0.000223     -0.015346     -0.010804
      0.01766      4.49143      3.84004        -0.001121      0.021501      0.018984
      0.01055      0.88723      0.55998        -0.000588      0.005722     -0.003747
      0.00226     13.06322      3.66921        -0.002305     -0.012251     -0.012534
      2.92095      2.22360      0.62611         0.001082      0.012579      0.008106
      2.92878      3.16620      3.75013         0.001737      0.009470     -0.001000
      0.01503      8.20547      1.08957         0.001005      0.017374     -0.000526
      2.90288     10.53291      4.33476         0.001039      0.025235      0.006865
      5.81371      8.18995      4.77923         0.000373     -0.058699     -0.027841
      2.92503      6.92117      3.35561        -0.000445      0.026908      0.035549
 -----------------------------------------------------------------------------------
    total drift:                               -0.009628     -0.008410      0.000159
```

Its 34 atoms have −275.8630 eV, or −8.11362 eV each, and its largest force is 0.065 eV/Å. Those leftover forces are taken off the slab's, and the work that they do is added back to its energy, so that only the face moves the atoms.

The slab's point 1:

```
       N       E                     dE             d eps       ncg     rms          rms(c)
DAV:   1    -0.549013268141E+03   -0.54901E+03   -0.81725E+00  1944   0.139E+01    0.551E+00
DAV:   2    -0.548954203792E+03    0.59064E-01   -0.16644E+00  1904   0.421E+00    0.630E+00
DAV:   3    -0.549016911008E+03   -0.62707E-01   -0.86654E-02  2272   0.119E+00    0.738E+00
DAV:   4    -0.548782840921E+03    0.23407E+00   -0.42454E-01  2032   0.428E+00    0.494E+00
DAV:   5    -0.548761344044E+03    0.21497E-01   -0.23614E-01  2024   0.182E+00    0.393E+00
DAV:   6    -0.548758202109E+03    0.31419E-02   -0.32001E-02  1928   0.648E-01    0.369E+00
DAV:   7    -0.548748234060E+03    0.99680E-02   -0.27379E-03  1832   0.343E-01    0.282E+00
DAV:   8    -0.548736179481E+03    0.12055E-01   -0.11585E-02  1800   0.697E-01    0.124E+00
DAV:   9    -0.548736272864E+03   -0.93383E-04   -0.94747E-03  2048   0.318E-01    0.957E-01
DAV:  10    -0.548735881105E+03    0.39176E-03   -0.86580E-04  1856   0.191E-01    0.688E-01
DAV:  11    -0.548735767055E+03    0.11405E-03   -0.11010E-03  1880   0.214E-01    0.261E-01
DAV:  12    -0.548736467428E+03   -0.70037E-03   -0.18586E-03  1760   0.166E-01    0.789E-02
DAV:  13    -0.548737122058E+03   -0.65463E-03   -0.88028E-04  1728   0.108E-01    0.115E-01
DAV:  14    -0.548737182380E+03   -0.60322E-04   -0.19087E-04  1872   0.446E-02    0.121E-01
DAV:  15    -0.548737317817E+03   -0.13544E-03   -0.17409E-05  1200   0.158E-02    0.127E-01
DAV:  16    -0.548738978403E+03   -0.16606E-02   -0.14535E-03  1504   0.997E-02    0.130E-01
DAV:  17    -0.548739007495E+03   -0.29093E-04   -0.68639E-05  1616   0.262E-02    0.124E-01
DAV:  18    -0.548739143079E+03   -0.13558E-03   -0.11816E-05  1320   0.181E-02    0.117E-01
DAV:  19    -0.548739679265E+03   -0.53619E-03   -0.16715E-04  1616   0.381E-02    0.607E-02
DAV:  20    -0.548739710900E+03   -0.31636E-04   -0.70286E-06  1424   0.125E-02    0.612E-02
DAV:  21    -0.548740007620E+03   -0.29672E-03   -0.47987E-05  1440   0.211E-02    0.227E-02
DAV:  22    -0.548740145925E+03   -0.13831E-03   -0.81565E-05  1552   0.234E-02    0.275E-02
DAV:  23    -0.548740159553E+03   -0.13628E-04   -0.55346E-06  1480   0.852E-03
   1 F= -.54874016E+03 E0= -.54874016E+03  d E =-.135334-108

  FREE ENERGIE OF THE ION-ELECTRON SYSTEM (eV)
  ---------------------------------------------------
  free  energy   TOTEN  =      -548.74015955 eV

  energy  without entropy=     -548.74015955  energy(sigma->0) =     -548.74015955

 dipolmoment           0.000000      0.000000     -0.425854 electrons x Angstroem

 POSITION                                       TOTAL-FORCE (eV/Angst)
 -----------------------------------------------------------------------------------
      2.92909      2.68009      8.48209        -0.020065      0.037570     -0.076923
      2.93923      5.27950      8.50643        -0.023134      0.062002      0.039798
      2.95787      7.87640      8.66950         0.017498      0.013325     -0.042046
      3.52722      9.74560      9.65051         0.071461     -0.066998     -0.111659
      0.94790      4.18126      9.20551         0.052503     -0.015739      0.036327
      4.55491      4.02528      9.92695         0.041498      0.036937      0.023084
      1.32108      9.21806      9.13210         0.065911     -0.011209     -0.065951
      4.61337      6.44025      9.71861        -0.049968      0.039268     -0.015952
      1.06974      6.55209      9.61558        -0.024421     -0.032932      0.036298
      3.71395     10.17732     10.23229         0.012277      0.055766      0.027426
      0.63732      9.36173      9.38665        -0.177203      0.037505      0.079266
      2.36615      2.95384     10.85615         0.026146     -0.027750      0.094519
      2.72299      5.28799     10.74306         0.044933      0.035343      0.027764
      2.90818      7.67464     11.14617        -0.021632      0.032503      0.017908
      0.13880      5.14609     11.54838        -0.017840      0.002244      0.023405
      0.02424      7.71631     11.73058         0.010256      0.010879      0.069062
      0.01189     10.30448     11.94688         0.025926      0.015365      0.028496
      4.11211      6.43676     12.80220         0.090322     -0.122161      0.026211
      1.77444      6.43743     12.80342        -0.061925     -0.054781      0.131539
      4.12003      8.92040     12.98262        -0.012138     -0.056319      0.039231
      1.77068      8.91751     12.98472        -0.055939      0.003068      0.051660
      0.03106      5.07214     13.84323        -0.015923      0.014348      0.080367
      0.03214      7.60082     14.01730        -0.021130      0.045410      0.029484
      0.03873     10.01376     14.39031         0.001667      0.034052      0.058480
      2.94746      7.54429     14.62153         0.006144      0.017985      0.198926
      2.95496      9.99922     14.96786         0.002423     -0.017755      0.125823
      2.95337      1.28242     15.08809         0.002383     -0.021602      0.201977
      4.59755      3.07537     16.01295        -0.000779     -0.006263      0.011877
      1.21109      8.69269     16.03544         0.024959     -0.010410      0.055381
      4.69816      8.69111     16.03651        -0.021545     -0.008126      0.060387
      1.58651      2.84451     16.09579        -0.007238      0.010234     -0.003612
      4.69218     11.18397     16.18762        -0.076517      0.068862      0.079951
      1.21498     11.18229     16.19196         0.081994      0.070661      0.069373
      4.17405      3.36535     16.56055         0.023707      0.003668      0.004274
      1.32941      3.17044     16.72261        -0.010509     -0.009718      0.022579
      2.95618      7.35224     17.09659         0.000335     -0.010481      0.019802
      2.95652      9.90094     17.25621         0.000196      0.025854      0.034637
      2.97229      1.19634     17.50183         0.005190      0.038171      0.083632
      0.05061      9.86797     17.85743         0.006696      0.020294      0.055249
      0.11565      1.03980     18.35867        -0.001202      0.005459      0.005542
      0.15175      3.50759     18.50914        -0.005195      0.023761     -0.001731
      4.11966     10.97761     19.34772        -0.024068      0.017735      0.022577
      1.86105     10.96326     19.35679         0.031804      0.027844      0.012074
      4.15129      2.12964     19.58626        -0.059202     -0.075919      0.001740
      1.88353      2.10144     19.69078         0.034235     -0.073068     -0.001836
      0.07106      9.49843     20.25509         0.002695      0.050164     -0.014401
      0.08111      0.80036     20.61144         0.000801     -0.018440     -0.009513
      0.07193      3.26686     20.98102         0.004210     -0.025678      0.113090
      2.80643      3.90839      9.55829        -0.012741     -0.089756      0.022354
      5.77392      5.30706      9.92129        -0.040530     -0.067150     -0.095001
      2.82507      6.63375      9.66622         0.075757     -0.078070     -0.013620
      0.03163      6.36012     12.78529         0.104584      0.106509      0.401223
      2.94492      7.70038     12.86621        -0.070575     -0.019343     -0.541529
      0.03380      9.02560     12.95611         0.011015     -0.043237     -0.233044
      2.95474      8.61404     16.00712        -0.004496     -0.057075     -0.130886
      0.04284      9.95558     16.10758         0.012288      0.016104      0.044095
      2.96646      0.05468     16.17372        -0.007202     -0.211179     -0.695652
      0.08246     10.86952     19.34148        -0.017412     -0.181371     -0.077011
      3.00336      0.99216     19.12005        -0.007115     -0.004203     -0.014468
      0.10003      2.29442     19.65134         0.004871      0.205410     -0.055147
      0.13173      1.25511      9.90379        -0.013123      0.019567     -0.092052
      2.93225      3.82982     13.45083        -0.011257      0.031785     -0.087781
      0.06054      6.03655     16.63717         0.009831      0.017954      0.022631
      2.99594      8.35997     19.97288        -0.000347     -0.099248     -0.032292
      2.95440      0.21807     12.47169        -0.017786      0.130448      0.044601
      0.02087      1.48685     13.89530         0.008109     -0.024779     -0.187161
      3.00183      4.59791     18.95326        -0.004126      0.131895      0.075499
      0.10340      5.52559     20.46944        -0.000342      0.024811     -0.110350
 -----------------------------------------------------------------------------------
    total drift:                                0.003242     -0.000506     -0.015384
```

The slab's point 2, which is its lowest:

```
       N       E                     dE             d eps       ncg     rms          rms(c)
DAV:   1    -0.539366889618E+03   -0.53937E+03   -0.33143E+02  1664   0.107E+02    0.337E+01
DAV:   2    -0.548631964625E+03   -0.92651E+01   -0.95194E+01  1776   0.244E+01    0.627E+00
DAV:   3    -0.548928549537E+03   -0.29658E+00   -0.38750E+00  2032   0.598E+00    0.619E+00
DAV:   4    -0.548910505193E+03    0.18044E-01   -0.14587E-01  1944   0.130E+00    0.526E+00
DAV:   5    -0.548831039141E+03    0.79466E-01   -0.91038E-02  1872   0.148E+00    0.255E+00
DAV:   6    -0.548816271914E+03    0.14767E-01   -0.68546E-02  1904   0.106E+00    0.673E-01
DAV:   7    -0.548815719819E+03    0.55209E-03   -0.20704E-02  2152   0.610E-01    0.481E-01
DAV:   8    -0.548815989705E+03   -0.26989E-03   -0.14519E-03  1616   0.182E-01    0.299E-01
DAV:   9    -0.548815999536E+03   -0.98310E-05   -0.56833E-04  1720   0.155E-01    0.876E-02
DAV:  10    -0.548816124783E+03   -0.12525E-03   -0.48771E-04  1904   0.985E-02    0.580E-02
DAV:  11    -0.548816161996E+03   -0.37213E-04   -0.13834E-04  1768   0.431E-02    0.446E-02
DAV:  12    -0.548816209073E+03   -0.47077E-04   -0.66946E-06  1264   0.132E-02    0.368E-02
DAV:  13    -0.548816401647E+03   -0.19257E-03   -0.45236E-05  1392   0.491E-02    0.197E-02
DAV:  14    -0.548816452443E+03   -0.50796E-04   -0.29837E-05  1512   0.173E-02    0.119E-02
DAV:  15    -0.548816456971E+03   -0.45276E-05   -0.53167E-06  1216   0.103E-02
   1 F= -.54881646E+03 E0= -.54881646E+03  d E =-.354662E-14

  FREE ENERGIE OF THE ION-ELECTRON SYSTEM (eV)
  ---------------------------------------------------
  free  energy   TOTEN  =      -548.81645697 eV

  energy  without entropy=     -548.81645697  energy(sigma->0) =     -548.81645697

 dipolmoment           0.000000      0.000000     -0.346288 electrons x Angstroem

 POSITION                                       TOTAL-FORCE (eV/Angst)
 -----------------------------------------------------------------------------------
      2.89092      2.72558      8.40235         0.003734      0.012654      0.005897
      2.92023      5.29336      8.51535         0.007523      0.004008     -0.007028
      2.94367      7.86596      8.65557        -0.009682      0.019445     -0.003802
      3.66372      9.76732      9.52410         0.028311     -0.004878     -0.017965
      1.01660      4.14741      9.30976        -0.011112      0.007450      0.010229
      4.60474      4.02570      9.80390         0.011588      0.003066      0.002261
      1.12108      9.21801      9.14032        -0.001730     -0.002735     -0.019625
      4.64360      6.45529      9.65621         0.027521     -0.010506     -0.005163
      1.10346      6.51756      9.68045        -0.007963      0.000946     -0.009911
      3.78596     10.21848     10.11155        -0.020862      0.001407     -0.020099
      0.44797      9.32415      9.44608        -0.017834     -0.002928      0.021068
      2.53299      2.89649     10.85817         0.014573     -0.003237     -0.036874
      2.82595      5.27590     10.75873         0.001876      0.018765     -0.017108
      2.91754      7.68168     11.14884         0.004359      0.001043     -0.051852
      0.06972      5.13644     11.54945         0.005121     -0.007280     -0.005363
      0.02744      7.71800     11.74065         0.000262     -0.003274     -0.007502
      0.02912     10.31412     11.95662        -0.000644      0.013363     -0.005859
      4.11211      6.43676     12.80220         0.079243     -0.104231      0.045544
      1.77444      6.43743     12.80342        -0.082189     -0.082557      0.093600
      4.12003      8.92040     12.98262         0.005662     -0.050155      0.038285
      1.77068      8.91751     12.98472        -0.043886     -0.019538      0.052214
      0.03106      5.07214     13.84323        -0.007336      0.017437      0.073767
      0.03214      7.60082     14.01730        -0.012747      0.037217      0.034614
      0.03873     10.01376     14.39031         0.001130      0.031446      0.064203
      2.94746      7.54429     14.62153         0.003724      0.012506      0.199534
      2.95496      9.99922     14.96786         0.000787     -0.021522      0.128834
      2.95337      1.28242     15.08809         0.001006     -0.019250      0.205708
      4.59755      3.07537     16.01295        -0.005795     -0.000038      0.020355
      1.21109      8.69269     16.03544         0.029620     -0.018734      0.055905
      4.69816      8.69111     16.03651        -0.028284     -0.018748      0.059879
      1.58651      2.84451     16.09579        -0.018262      0.015269      0.022195
      4.69218     11.18397     16.18762        -0.078485      0.063220      0.074386
      1.21498     11.18229     16.19196         0.086867      0.071084      0.071785
      4.17405      3.36535     16.56055         0.025912      0.001659      0.006166
      1.32941      3.17044     16.72261        -0.001743     -0.010767      0.021371
      2.95541      7.34953     17.09910         0.001299     -0.002975     -0.020161
      2.95618      9.90138     17.26073         0.000170      0.005076     -0.002408
      2.98335      1.19270     17.52302        -0.003094      0.004927     -0.033387
      0.04976      9.86710     17.85586        -0.001443     -0.007414      0.009453
      0.09012      1.04157     18.37490        -0.001190      0.009413     -0.002808
      0.10824      3.52228     18.55865         0.003323      0.009318     -0.006101
      4.10741     10.95865     19.36039        -0.017374     -0.006059      0.005867
      1.84989     10.95332     19.35753         0.007064     -0.012371      0.005520
      4.12979      2.09605     19.64466        -0.009764     -0.010738     -0.000342
      1.86405      2.08211     19.69222         0.008858     -0.010773     -0.008878
      0.06732      9.48210     20.24733        -0.002156     -0.014378     -0.011977
      0.07663      0.77080     20.61732        -0.001738      0.010541      0.000806
      0.07194      3.22461     21.05296         0.001386      0.015846     -0.023001
      2.83919      3.89909      9.54966        -0.007767     -0.039795      0.016963
      5.78344      5.29731      9.91126         0.009571      0.000306      0.028402
      2.86326      6.62514      9.66516        -0.013866      0.018913      0.040356
      0.03163      6.36012     12.78529         0.056901      0.092455      0.442910
      2.94492      7.70038     12.86621        -0.038745      0.010108     -0.507206
      0.03380      9.02560     12.95611         0.015375      0.007885     -0.190996
      2.95474      8.61404     16.00712        -0.004068     -0.045147     -0.107242
      0.04284      9.95558     16.10758         0.006058      0.033778      0.046921
      2.96646      0.05468     16.17372         0.001112     -0.174693     -0.605443
      0.06763     10.85138     19.33834         0.004937     -0.024651     -0.008294
      2.99114      0.97418     19.13640         0.000030     -0.006435      0.016161
      0.08374      2.29125     19.68703        -0.001568      0.025982      0.031457
      0.18691      1.26326      9.77627        -0.001012     -0.005418      0.025504
      2.93225      3.82982     13.45083        -0.001029      0.023230     -0.056430
      0.06054      6.03655     16.63717         0.006151      0.021857     -0.004876
      2.98638      8.29782     19.93982        -0.000881      0.035863      0.015086
      2.95440      0.21807     12.47169        -0.007089      0.105634      0.003454
      0.02087      1.48685     13.89530         0.006009     -0.026882     -0.209177
      2.99389      4.65427     19.01557         0.001267      0.015381      0.037334
      0.09688      5.51245     20.37763        -0.006993     -0.010390     -0.027117
 -----------------------------------------------------------------------------------
    total drift:                                0.003474      0.004201      0.017656
```

The whole job in r²SCAN+rVV10, with the crystal's run, took 42 minutes on a machine with 16 CPU cores. For each point the relaxation's driver returned the following. Its force is the largest on a free atom, after the crystal's are taken off.

| Point | Energy (eV) | Work added back (eV) | Largest force (eV/Å) | Surface energy (J/m²) | Expected further fall (J/m²) | Electronic cycles |
| --- | --- | --- | --- | --- | --- | --- |
| 1 | −548.7402 | 0.0195 | 0.198 | 0.3680 | 0.0083 | 23 |
| 2 | −548.8165 | 0.0237 | 0.039 | 0.3592 | 0.0006 | 15 |

At the lowest point, γ = (E_slab + W − N e_crystal)/2A = (−548.8165 + (0.0237) − 68 × (−8.11362))/(2 × 65.43) = 0.02242 eV/Å², or 0.359 J/m². PET-MAD gave 0.347. The largest force on a held atom is 0.63 eV/Å. The relaxation ends here, since the forces on free atoms are under 0.04 eV/Å.

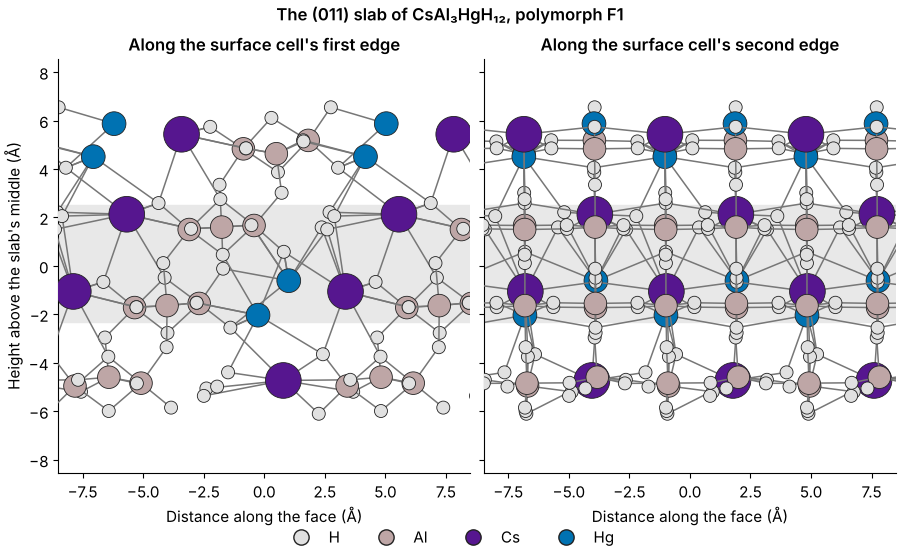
The (011) slab at its lowest point in DFT, seen edge on from two directions, with vacuum above and below. The grey band spans the atoms that were held where the crystal has them.

To test the thickness, the same cut is relaxed in PET-MAD with more repeats and a deeper skin of free atoms, in the cut's own symmetry. It returned:

| Atoms | Thickness (Å) | Energy (eV) | Crystal's energy per atom (eV) | γ (J/m²) |
| --- | --- | --- | --- | --- |
| 68 | 12.63 | −235.8972 | −3.510802 | 0.3474 |
| 102 | 19.06 | −355.3706 | −3.510802 | 0.3344 |

Once relaxed it has H outermost. The atom that moved most is H 11, by 1.32 Å. The atoms are numbered in the order of VASP's output. In the table x and y lie in the face and z is the height above the slab's middle, all in Å. The move is from the atom's place in the crystal, and a positive outward move is away from the middle. Neighbours are counted out to the bonds' cutoffs.

| Atom | x | y | z | Move | Outward | Neighbours in the crystal, as cut and relaxed |
| --- | --- | --- | --- | --- | --- | --- |
| H 1 | 2.891 | 2.726 | −6.104 | 0.357 | −0.212 | 2, 1, 2 |
| H 2 | 2.920 | 5.293 | −5.991 | 0.174 | +0.021 | 3, 2, 2 |
| H 3 | 2.944 | 7.866 | −5.850 | 0.121 | +0.001 | 5, 1, 1 |
| H 4 | 3.664 | 9.767 | −4.982 | 0.906 | +0.057 | 3, 1, 0 |
| H 5 | 1.017 | 4.147 | −5.196 | 0.344 | +0.294 | 3, 3, 3 |
| H 6 | 4.605 | 4.026 | −4.702 | 0.251 | −0.199 | 3, 3, 3 |
| H 7 | 1.121 | 9.218 | −5.366 | 0.757 | +0.524 | 2, 0, 1 |
| H 8 | 4.644 | 6.455 | −4.850 | 0.221 | +0.100 | 3, 2, 2 |
| H 9 | 1.103 | 6.518 | −4.825 | 0.180 | +0.080 | 3, 2, 2 |
| H 10 | 3.786 | 10.218 | −4.394 | 0.389 | +0.017 | 3, 2, 2 |
| H 11 | 0.448 | 9.324 | −5.060 | 1.320 | +0.845 | 2, 2, 1 |
| H 12 | 2.533 | 2.896 | −3.648 | 0.475 | −0.226 | 5, 5, 4 |
| H 13 | 2.826 | 5.276 | −3.747 | 0.136 | +0.045 | 3, 3, 3 |
| H 14 | 2.918 | 7.682 | −3.357 | 0.096 | −0.002 | 2, 2, 2 |
| H 15 | 0.070 | 5.136 | −2.956 | 0.200 | −0.132 | 2, 2, 2 |
| H 16 | 0.027 | 7.718 | −2.765 | 0.036 | +0.006 | 2, 2, 2 |
| H 17 | 0.029 | 10.314 | −2.549 | 0.042 | +0.030 | 5, 5, 5 |
| H 18 | 4.112 | 6.437 | −1.704 | held |  | 3, 3, 3 |
| H 19 | 1.774 | 6.437 | −1.702 | held |  | 3, 3, 3 |
| H 20 | 4.120 | 8.920 | −1.523 | held |  | 3, 3, 3 |
| H 21 | 1.771 | 8.918 | −1.521 | held |  | 3, 3, 3 |
| H 22 | 0.031 | 5.072 | −0.663 | held |  | 4, 4, 4 |
| H 23 | 0.032 | 7.601 | −0.489 | held |  | 3, 3, 3 |
| H 24 | 0.039 | 10.014 | −0.116 | held |  | 3, 3, 3 |
| H 25 | 2.947 | 7.544 | 0.116 | held |  | 2, 2, 2 |
| H 26 | 2.955 | 9.999 | 0.462 | held |  | 3, 3, 3 |
| H 27 | 2.953 | 1.282 | 0.582 | held |  | 5, 5, 5 |
| H 28 | 4.598 | 3.075 | 1.507 | held |  | 3, 3, 3 |
| H 29 | 1.211 | 8.693 | 1.530 | held |  | 3, 3, 3 |
| H 30 | 4.698 | 8.691 | 1.531 | held |  | 3, 3, 3 |
| H 31 | 1.587 | 2.845 | 1.590 | held |  | 2, 2, 2 |
| H 32 | 4.692 | 11.184 | 1.682 | held |  | 3, 3, 3 |
| H 33 | 1.215 | 11.182 | 1.686 | held |  | 3, 3, 3 |
| H 34 | 4.174 | 3.365 | 2.055 | held |  | 3, 3, 3 |
| H 35 | 1.329 | 3.170 | 2.217 | held |  | 2, 2, 2 |
| H 36 | 2.955 | 7.350 | 2.593 | 0.039 | +0.036 | 5, 5, 5 |
| H 37 | 2.956 | 9.901 | 2.755 | 0.041 | +0.025 | 3, 3, 3 |
| H 38 | 2.983 | 1.193 | 3.017 | 0.135 | −0.056 | 2, 2, 2 |
| H 39 | 0.050 | 9.867 | 3.350 | 0.052 | +0.007 | 2, 2, 2 |
| H 40 | 0.090 | 1.042 | 3.869 | 0.199 | +0.197 | 2, 2, 2 |
| H 41 | 0.108 | 3.522 | 4.053 | 0.184 | +0.141 | 5, 5, 5 |
| H 42 | 4.107 | 10.959 | 4.854 | 0.129 | +0.127 | 3, 3, 3 |
| H 43 | 1.850 | 10.953 | 4.852 | 0.137 | +0.123 | 3, 3, 3 |
| H 44 | 4.130 | 2.096 | 5.139 | 0.261 | +0.231 | 3, 3, 3 |
| H 45 | 1.864 | 2.082 | 5.186 | 0.313 | +0.276 | 3, 3, 3 |
| H 46 | 0.067 | 9.482 | 5.741 | 0.129 | −0.027 | 4, 3, 3 |
| H 47 | 0.077 | 0.771 | 6.111 | 0.211 | +0.168 | 3, 2, 2 |
| H 48 | 0.072 | 3.225 | 6.547 | 0.247 | +0.231 | 3, 2, 2 |
| Al 49 | 2.839 | 3.899 | −4.956 | 0.208 | +0.026 | 6, 6, 6 |
| Al 50 | −0.039 | 5.297 | −4.595 | 0.274 | −0.235 | 6, 5, 5 |
| Al 51 | 2.863 | 6.625 | −4.841 | 0.170 | +0.077 | 6, 6, 6 |
| Al 52 | 0.032 | 6.360 | −1.721 | held |  | 6, 6, 6 |
| Al 53 | 2.945 | 7.700 | −1.640 | held |  | 6, 6, 6 |
| Al 54 | 0.034 | 9.026 | −1.550 | held |  | 6, 6, 6 |
| Al 55 | 2.955 | 8.614 | 1.501 | held |  | 6, 6, 6 |
| Al 56 | 0.043 | 9.956 | 1.602 | held |  | 6, 6, 6 |
| Al 57 | 2.966 | 0.055 | 1.668 | held |  | 6, 6, 6 |
| Al 58 | 0.068 | 10.851 | 4.832 | 0.130 | +0.122 | 6, 6, 6 |
| Al 59 | 2.991 | 0.974 | 4.630 | 0.164 | −0.161 | 6, 5, 5 |
| Al 60 | 0.084 | 2.291 | 5.181 | 0.302 | +0.299 | 6, 6, 6 |
| Cs 61 | 0.187 | 1.263 | −4.730 | 0.512 | +0.429 | 10, 8, 8 |
| Cs 62 | 2.932 | 3.830 | −1.055 | held |  | 10, 10, 10 |
| Cs 63 | 0.061 | 6.037 | 2.131 | held |  | 10, 10, 10 |
| Cs 64 | 2.986 | 8.298 | 5.434 | 0.096 | +0.057 | 10, 6, 6 |
| Hg 65 | 2.954 | 0.218 | −2.034 | held |  | 9, 9, 8 |
| Hg 66 | 0.021 | 1.487 | −0.611 | held |  | 8, 8, 8 |
| Hg 67 | 2.994 | 4.654 | 4.510 | 0.151 | +0.112 | 9, 7, 7 |
| Hg 68 | 0.097 | 5.512 | 5.872 | 0.515 | +0.051 | 8, 2, 2 |

These are the cut slab's bonds that have an atom within 2 Å of the outermost ones, with the same pairs of atoms after relaxing.

| Bond | Count | Mean and range as cut (Å) | Relaxed (Å) |
| --- | --- | --- | --- |
| Cs–H | 14 | 3.087 (2.93 to 3.29) | 3.186 (2.94 to 3.99) |
| Al–H | 34 | 1.727 (1.63 to 1.78) | 1.727 (1.60 to 1.86) |
| Hg–H | 6 | 2.938 (2.76 to 3.15) | 3.016 (2.39 to 4.46) |

No surface stress is taken from this slab, since a held atom is under more than 0.5 eV/Å or has lost a neighbour.

By Tersoff and Hamann's rule, an STM's current follows the density of the states between the Fermi level and the bias, at the tip. The tip is set to follow the density that those states have on average 2.5 Å above the outermost atom, or 8 times their largest near 5 Å if that is more. From VASP's partial densities the program returned:

| States | Window on the slab's zero (eV) | Levels in it | Density followed (e/Å³) | Lowest and highest tip (Å) | Corrugation (Å) |
| --- | --- | --- | --- | --- | --- |
| filled | −2.93 to −2.42 | 8 | 6.21e−06 | −0.19 and 3.12 | at least 3.31 |
| empty | 0.07 to 0.58 | 5 | 1.16e−04 | −0.22 and 3.29 | at least 3.51 |

The tip is kept between −2.0 and 5 Å. An image that rests on few levels depends on the k-mesh. A crystal with a gap would have to be doped, or be a thin film on a conductor, to be imaged.

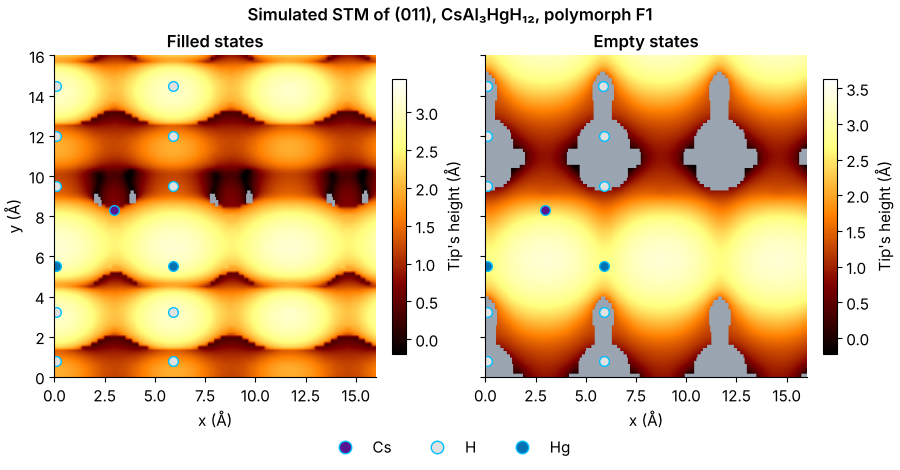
The (011) slab's upper side in a simulated constant-current STM, from its filled and empty states within 0.5 eV of the gap. Heights are from the outermost atom, and the atoms within 1.2 Å of that are marked in the left half. In the grey areas the tip came within 1.5 Å of an atom, or within 0.15 Å of its lowest allowed height, before it reached that current, and gaps of under about 1 Å between such areas are grey too.

#### The (001) face

The slab has 68 atoms in 2 repeats of the crystal, and as cut is 16.3 Å thick between its outermost atoms, with 16.4 Å of vacuum. Its surface cell is 5.822 by 7.869 Å at 89.9°, with an area of 45.82 Å², and its k-mesh is 3×3×1. The cut breaks 8 Cs–H bonds and 1 Hg–H bond in each surface cell. For speed the projectors are applied in real space, here and in the crystal's run. Its two sides differ, so a dipole correction is applied, and the energy is the mean of the two. The 16 atoms nearest the middle are held.

The crystal itself is calculated first, in a cell with the same surface vectors and a 3×3×2 mesh, so that errors of the mesh cancel. VASP printed:

```
  FREE ENERGIE OF THE ION-ELECTRON SYSTEM (eV)
  ---------------------------------------------------
  free  energy   TOTEN  =      -275.86254554 eV

  energy  without entropy=     -275.86254554  energy(sigma->0) =     -275.86254554

 POSITION                                       TOTAL-FORCE (eV/Angst)
 -----------------------------------------------------------------------------------
      2.95236      4.88650      5.36637        -0.000088      0.006297     -0.005425
      1.57036      6.38213      1.26668        -0.006482      0.008440      0.004417
      2.95290      3.28469      7.33940        -0.000151     -0.010587     -0.000363
      0.04243      0.86675      1.95813        -0.000389      0.009950     -0.011154
      1.20817      3.22762      5.63647        -0.017563      0.002623      0.013031
      4.69524      3.22759      5.63838         0.017423      0.002494      0.012990
      0.04243      5.35702      5.76371         0.000073      0.014744      0.015041
      1.76776      0.86378      3.69491         0.013139     -0.010018      0.004902
      4.11712      0.86372      3.69133        -0.013195     -0.009484      0.005661
      0.03582      2.64424      3.60883        -0.000074     -0.016391     -0.016663
      2.95204      3.10790      3.95349         0.000020     -0.004469     -0.002090
      1.31327      7.08223      1.36147         0.004083     -0.007906     -0.007196
      0.02922      0.94904      5.36602        -0.000052      0.005156     -0.005261
      4.58141      6.44744      1.03026        -0.003958     -0.002045     -0.000848
      1.78766      7.15571      5.61744         0.014033      0.002222      0.012488
      2.93723      4.65845      1.96276        -0.000020      0.003835     -0.009324
      0.04429      7.21889      7.33244        -0.000802     -0.014787      0.007303
      4.12534      7.15434      5.61728        -0.015329      0.002347      0.012377
      2.94454      1.41031      5.76037         0.001020      0.012768      0.014749
      4.68926      4.78747      3.68801         0.012787     -0.005264      0.002701
      1.21207      4.79005      3.69188        -0.012299     -0.004870      0.002430
      2.96038      6.57150      3.57196        -0.000574     -0.016748     -0.020209
      0.04599      7.04999      3.93303        -0.000077     -0.000785     -0.005379
      4.15790      7.06209      1.10879         0.002930     -0.000002     -0.000056
      2.95183      3.15916      5.68444         0.002934     -0.014774      0.001803
      0.03088      0.90268      3.59008        -0.000242      0.022509     -0.003884
      0.03993      4.01426      4.64586         0.001631      0.004253     -0.010482
      0.04486      7.09635      5.67017        -0.001001     -0.015755     -0.002521
      2.95032      4.83833      3.59174         0.001190      0.010334     -0.002484
      2.95815      7.93474      4.62139        -0.000638      0.010242     -0.005927
      0.05763      2.18896      8.15408         0.000537      0.009372     -0.014398
      2.94548      6.18236      8.12170         0.001094      0.019495     -0.016479
      5.82694      3.80137      1.10839         0.000521     -0.057393      0.031888
      2.93826      1.90676      1.32510        -0.000482      0.044197     -0.001639
 -----------------------------------------------------------------------------------
    total drift:                               -0.003038      0.003582     -0.002417
```

Its 34 atoms have −275.8625 eV, or −8.11360 eV each, and its largest force is 0.066 eV/Å. Those leftover forces are taken off the slab's, and the work that they do is added back to its energy, so that only the face moves the atoms.

The slab's point 1:

```
       N       E                     dE             d eps       ncg     rms          rms(c)
DAV:   1    -0.548839623753E+03   -0.54884E+03   -0.24468E-05  1416   0.283E-02    0.982E-02
DAV:   2    -0.548839677857E+03   -0.54104E-04   -0.15157E-05  1672   0.217E-02    0.782E-02
DAV:   3    -0.548839829362E+03   -0.15150E-03   -0.61866E-05  1768   0.310E-02    0.316E-02
DAV:   4    -0.548839819981E+03    0.93803E-05   -0.21904E-05  1688   0.201E-02    0.121E-02
DAV:   5    -0.548839890694E+03   -0.70713E-04   -0.79047E-06  1472   0.160E-02    0.860E-03
DAV:   6    -0.548839970510E+03   -0.79816E-04   -0.63152E-06  1528   0.119E-02    0.427E-03
DAV:   7    -0.548840036154E+03   -0.65644E-04   -0.51579E-06  1592   0.870E-03    0.312E-03
DAV:   8    -0.548840065936E+03   -0.29781E-04   -0.20071E-06  1528   0.717E-03    0.298E-03
DAV:   9    -0.548840206685E+03   -0.14075E-03   -0.13942E-05  1520   0.103E-02    0.295E-03
DAV:  10    -0.548840299523E+03   -0.92838E-04   -0.10497E-05  1568   0.970E-03    0.215E-03
DAV:  11    -0.548840302513E+03   -0.29897E-05   -0.14309E-06  1776   0.586E-03
   1 F= -.54884030E+03 E0= -.54883930E+03  d E =-.200987E-02

  FREE ENERGIE OF THE ION-ELECTRON SYSTEM (eV)
  ---------------------------------------------------
  free  energy   TOTEN  =      -548.84030251 eV

  energy  without entropy=     -548.83829264  energy(sigma->0) =     -548.83929758

 dipolmoment           0.000000      0.000000     -0.366549 electrons x Angstroem

 POSITION                                       TOTAL-FORCE (eV/Angst)
 -----------------------------------------------------------------------------------
      4.87613      6.10272      8.01779         0.100491      0.060756      0.075623
      4.34566      5.97372      7.51831        -0.096553      0.009080     -0.103740
      1.78331      5.99061      8.13647         0.028818      0.002426      0.011895
      1.36479      6.33644      7.62767        -0.049882      0.081426     -0.071011
      0.00656      0.76851      9.12188         0.022229     -0.021789      0.002422
      2.94288      4.67163      9.17460         0.017775     -0.002764      0.047156
      2.95745      6.58940     10.72803        -0.001668     -0.009738     -0.001183
      0.03511      2.63400     10.74899        -0.000288     -0.033344     -0.001974
      4.68355      4.79763     10.85546         0.037338     -0.003828      0.039960
      4.12197      0.88013     10.85079        -0.070203     -0.010816      0.024625
      1.22065      4.79900     10.85665        -0.038507     -0.006747      0.044282
      1.75373      0.87235     10.83993         0.070078     -0.013217      0.036301
      0.03999      7.03017     11.10945         0.005314      0.041870      0.000485
      2.95158      3.13209     11.12986         0.000842     -0.024848      0.007472
      0.03048      0.95067     12.52775        -0.003333     -0.014743      0.059637
      2.95290      4.90031     12.55781        -0.001916     -0.001935      0.061148
      4.11952      7.17203     12.77928         0.001888     -0.010890      0.054930
      1.78963      7.17283     12.77470        -0.000718     -0.015655      0.064924
      1.20697      3.23482     12.79410        -0.017114     -0.014722      0.063494
      4.69673      3.23378     12.79604         0.017719     -0.012301      0.061614
      2.94454      1.41031     12.92011        -0.009801      0.082110      0.059780
      0.04243      5.35702     12.92344         0.000354      0.026963      0.059893
      0.04429      7.21889     14.49218         0.002845      0.005928      0.164781
      2.95290      3.28469     14.49914        -0.001866     -0.006963      0.162437
      4.61078      7.84169     17.37434        -0.008078      0.011547      0.004713
      4.17113      0.58720     17.45287         0.004945     -0.010374      0.001554
      1.59974      7.77637     17.61075        -0.021453      0.035135      0.009540
      1.32650      0.60735     17.70555         0.019009     -0.035718     -0.009608
      0.07180      2.26099     18.30221        -0.004049      0.026933      0.005061
      2.96660      6.05270     18.30684        -0.004088      0.018515      0.000871
      2.95460      0.09616     19.93064         0.006003      0.039834     -0.079075
      0.04480      4.03437     19.99099         0.004329      0.011045     -0.115040
      4.69874      6.22553     20.09393         0.028601     -0.018328     -0.079856
      4.15047      2.28716     20.08903        -0.038771     -0.014216     -0.075941
      1.24336      6.21609     20.08440        -0.032491     -0.018444     -0.074091
      1.77898      2.29945     20.10316         0.029276     -0.014197     -0.078390
      0.05816      0.57172     20.27595        -0.001033      0.072347     -0.068831
      2.97779      4.50395     20.30924        -0.000339      0.048173     -0.091571
      0.04552      2.32172     21.74705         0.004983      0.026259     -0.300445
      2.96549      6.26531     21.74948         0.005329      0.041175     -0.285306
      4.14019      0.67431     21.96959        -0.067300      0.067934     -0.170337
      1.78893      0.68907     21.98219         0.050117      0.055674     -0.160674
      1.23813      4.62276     21.99563        -0.065472      0.072251     -0.168802
      4.70800      4.63668     22.00916         0.047463      0.061540     -0.157094
      2.97260      2.80556     22.19387         0.004160     -0.129444     -0.212165
      0.07109      6.74084     22.19280         0.001746     -0.092678     -0.218734
      0.04131      0.73916     23.72905         0.018092     -0.066541     -0.391969
      2.96366      4.68756     23.74794         0.013701     -0.064702     -0.361580
      0.02514      0.87578     10.75761         0.019232      0.080683     -0.055313
      2.95312      4.87052     10.79920         0.005090     -0.038530     -0.092365
      2.93900      0.08655     11.75935         0.006623      0.001421     -0.048167
      0.04060      4.01448     11.78217         0.003582      0.009079     -0.106268
      0.04486      7.09635     12.82991        -0.027509     -0.100433     -0.067827
      2.95183      3.15916     12.84417         0.005558     -0.069816     -0.156219
      0.05337      2.30183     19.92064         0.003802     -0.028411      0.217327
      2.97140      6.23189     19.92118         0.002576     -0.017783      0.225692
      2.96437      1.46574     20.95225         0.002711      0.035736      0.357646
      0.06055      5.41734     20.97791         0.005762      0.051695      0.364641
      0.05297      0.61080     22.00193        -0.000269     -0.063402      0.447301
      2.97242      4.55031     22.02719         0.007804     -0.047220      0.421857
      2.94548      6.18236     15.28144        -0.001713      0.044664     -0.242662
      0.05763      2.18896     15.31382         0.001351      0.005892     -0.238397
      2.99404      7.55725     24.17077        -0.012860     -0.040487      0.628697
      0.08282      3.57825     24.17680        -0.019845      0.004763      0.619758
      0.08567      2.59086      7.94725         0.006668      0.072392     -0.102784
      3.00038      2.97016      7.93975        -0.016072     -0.118929      0.032714
      0.03410      5.19562     17.45247         0.000339     -0.048340      0.001443
      2.96763      3.30101     17.66918        -0.001351      0.037044     -0.054255
 -----------------------------------------------------------------------------------
    total drift:                                0.024026      0.017992     -0.007239
```

The slab's point 2:

```
       N       E                     dE             d eps       ncg     rms          rms(c)
DAV:   1    -0.536188147669E+03   -0.53619E+03   -0.48382E+02  2344   0.120E+02    0.302E+01
DAV:   2    -0.548668086224E+03   -0.12480E+02   -0.13046E+02  2056   0.264E+01    0.728E+00
DAV:   3    -0.549204091371E+03   -0.53601E+00   -0.58339E+00  2520   0.690E+00    0.648E+00
DAV:   4    -0.549183139959E+03    0.20951E-01   -0.22178E-01  2440   0.150E+00    0.536E+00
DAV:   5    -0.549092346455E+03    0.90794E-01   -0.93804E-02  2472   0.125E+00    0.310E+00
DAV:   6    -0.549058563241E+03    0.33783E-01   -0.10152E-01  2144   0.124E+00    0.801E-01
DAV:   7    -0.549058020229E+03    0.54301E-03   -0.35698E-02  2632   0.761E-01    0.450E-01
DAV:   8    -0.549058130671E+03   -0.11044E-03   -0.28763E-03  2192   0.200E-01    0.335E-01
DAV:   9    -0.549058061086E+03    0.69584E-04   -0.32612E-04  2200   0.818E-02    0.235E-01
DAV:  10    -0.549057767096E+03    0.29399E-03   -0.80599E-04  2280   0.189E-01    0.973E-02
DAV:  11    -0.549057793243E+03   -0.26146E-04   -0.35724E-04  2352   0.679E-02    0.545E-02
DAV:  12    -0.549057800646E+03   -0.74032E-05   -0.16860E-05  1704   0.154E-02
   1 F= -.54905780E+03 E0= -.54905729E+03  d E =-.101862E-02

  FREE ENERGIE OF THE ION-ELECTRON SYSTEM (eV)
  ---------------------------------------------------
  free  energy   TOTEN  =      -549.05780065 eV

  energy  without entropy=     -549.05678202  energy(sigma->0) =     -549.05729133

 dipolmoment           0.000000      0.000000     -0.363527 electrons x Angstroem
```

The slab's point 3, which is its lowest:

```
       N       E                     dE             d eps       ncg     rms          rms(c)
DAV:   1    -0.535740899432E+03   -0.53574E+03   -0.47088E+02  2344   0.122E+02    0.259E+01
DAV:   2    -0.548496301807E+03   -0.12755E+02   -0.12906E+02  2080   0.226E+01    0.603E+00
DAV:   3    -0.549136945168E+03   -0.64064E+00   -0.66657E+00  2448   0.679E+00    0.486E+00
DAV:   4    -0.549136839283E+03    0.10589E-03   -0.23651E-01  2464   0.136E+00    0.403E+00
DAV:   5    -0.549105067643E+03    0.31772E-01   -0.39024E-02  2712   0.711E-01    0.300E+00
DAV:   6    -0.549075464695E+03    0.29603E-01   -0.71532E-02  2368   0.126E+00    0.105E+00
DAV:   7    -0.549076140144E+03   -0.67545E-03   -0.27798E-02  2312   0.402E-01    0.513E-01
DAV:   8    -0.549076071227E+03    0.68917E-04   -0.34416E-03  2496   0.209E-01    0.389E-01
DAV:   9    -0.549076198542E+03   -0.12732E-03   -0.23951E-04  1984   0.566E-02    0.293E-01
DAV:  10    -0.549076047126E+03    0.15142E-03   -0.52728E-04  2184   0.140E-01    0.104E-01
DAV:  11    -0.549076060254E+03   -0.13128E-04   -0.21891E-04  2448   0.488E-02    0.431E-02
DAV:  12    -0.549076087712E+03   -0.27458E-04   -0.43046E-05  1896   0.231E-02    0.308E-02
DAV:  13    -0.549076105685E+03   -0.17973E-04   -0.58091E-06  1512   0.190E-02
   1 F= -.54907611E+03 E0= -.54907594E+03  d E =-.330573E-03

  FREE ENERGIE OF THE ION-ELECTRON SYSTEM (eV)
  ---------------------------------------------------
  free  energy   TOTEN  =      -549.07610568 eV

  energy  without entropy=     -549.07577511  energy(sigma->0) =     -549.07594040

 dipolmoment           0.000000      0.000000     -0.349960 electrons x Angstroem

 POSITION                                       TOTAL-FORCE (eV/Angst)
 -----------------------------------------------------------------------------------
      4.83706      6.46818      7.93367        -0.005384      0.019764     -0.004954
      4.30745      6.30378      7.43737         0.000407      0.005124      0.005146
      1.80375      6.25106      7.94436         0.000865      0.004545     -0.012195
      1.39919      6.59232      7.41958         0.010256      0.009053      0.005638
      0.04259      0.77427      9.13025        -0.000857      0.024583     -0.027190
      2.96038      4.67201      9.15369        -0.006183      0.003231     -0.018412
      2.95244      6.58012     10.73773         0.000927     -0.018853     -0.021656
      0.03165      2.63579     10.75019         0.002440     -0.018294     -0.015542
      4.68554      4.79888     10.86450         0.012341     -0.004451      0.003914
      4.12028      0.87519     10.85210        -0.005899     -0.009128     -0.000032
      1.22168      4.79365     10.86148        -0.006654     -0.005432     -0.002765
      1.76423      0.88056     10.85968         0.009160     -0.011575      0.004988
      0.04702      7.04376     11.11075         0.001850     -0.002008     -0.006866
      2.95249      3.12202     11.12327         0.003575     -0.003552     -0.004604
      0.02666      0.95098     12.54231         0.002356      0.007257     -0.008617
      2.95123      4.89193     12.55736         0.000111      0.006456     -0.011332
      4.12166      7.16534     12.78851        -0.015386      0.003620      0.008797
      1.79069      7.16965     12.79092         0.016549      0.002920      0.010001
      1.20480      3.22788     12.80199        -0.016376      0.005123      0.008700
      4.69903      3.23025     12.80531         0.018922      0.004086      0.009179
      2.94454      1.41031     12.92011         0.006113      0.075192      0.057287
      0.04243      5.35702     12.92344         0.006301      0.017462      0.041359
      0.04429      7.21889     14.49218        -0.002576     -0.004409      0.149045
      2.95290      3.28469     14.49914        -0.002424     -0.011683      0.144566
      4.61078      7.84169     17.37434        -0.009794      0.012218      0.003504
      4.17113      0.58720     17.45287         0.007072     -0.011258      0.002855
      1.59974      7.77637     17.61075        -0.017131      0.030319      0.010120
      1.32650      0.60735     17.70555         0.016405     -0.029913     -0.007294
      0.07180      2.26099     18.30221        -0.008326      0.011948      0.061552
      2.96660      6.05270     18.30684        -0.007983      0.016735      0.070016
      2.96199      0.09252     19.93448         0.000032     -0.020349     -0.023422
      0.05129      4.03239     19.97685         0.000439     -0.019453     -0.020422
      4.70547      6.18647     20.06408         0.012270     -0.005431     -0.001621
      4.14268      2.25521     20.06260        -0.011558     -0.009438      0.001092
      1.23536      6.18303     20.06126        -0.011080     -0.004543     -0.002033
      1.78724      2.26101     20.07116         0.012935     -0.009728      0.000245
      0.05473      0.57094     20.28067        -0.000320     -0.003263     -0.005302
      2.97305      4.49974     20.30606        -0.000586     -0.006022     -0.001125
      0.05025      2.32896     21.72558         0.000542      0.013157     -0.019551
      2.96790      6.26773     21.73044         0.001051      0.012277     -0.020955
      4.13344      0.66731     21.97922        -0.022043      0.004568      0.004467
      1.79369      0.67133     21.98392         0.019546      0.004524      0.003648
      1.22835      4.61159     22.00056        -0.024736      0.004701      0.005655
      4.70965      4.61916     22.00690         0.023578      0.003901      0.003958
      2.96911      2.79237     22.13697         0.002119      0.008926      0.002637
      0.06564      6.73618     22.13509         0.001296      0.010461      0.003582
      0.04843      0.72262     23.69143         0.003175     -0.019539     -0.028656
      2.96420      4.65761     23.71021         0.004745     -0.013584     -0.034123
      0.03130      0.88673     10.76643         0.016099      0.050144     -0.029043
      2.95500      4.85675     10.78384        -0.000740      0.011052      0.008788
      2.94188      0.07860     11.76739        -0.001249      0.007194      0.002018
      0.04120      4.01193     11.78539        -0.001619      0.002904     -0.007626
      0.04486      7.09635     12.82991        -0.000658     -0.110665      0.021541
      2.95183      3.15916     12.84417         0.010839     -0.083504     -0.094714
      0.05385      2.29356     19.92950        -0.001985      0.022867      0.001219
      2.97071      6.22750     19.93171        -0.000447      0.006600      0.003415
      2.96430      1.45437     20.97638         0.001306      0.011575      0.001639
      0.05866      5.40319     20.99793         0.003490      0.006868     -0.004447
      0.05230      0.60862     22.01194        -0.001830     -0.011988      0.022604
      2.96866      4.54137     22.03080         0.000800     -0.013777      0.023230
      2.94548      6.18236     15.28144        -0.000704      0.037491     -0.192791
      0.05763      2.18896     15.31382         0.001175      0.004255     -0.190502
      2.97851      7.53272     24.38385         0.000165      0.003506      0.049139
      0.05397      3.57374     24.39140         0.003022      0.022431      0.050345
      0.14331      2.58801      7.90132        -0.017864      0.000091     -0.018719
      3.05641      2.93390      7.91799        -0.031250     -0.036676      0.057798
      0.03410      5.19562     17.45247         0.000418     -0.047230      0.010092
      2.96763      3.30101     17.66918        -0.001050      0.036616     -0.037264
 -----------------------------------------------------------------------------------
    total drift:                               -0.000260     -0.016181      0.006130
```

The whole job in r²SCAN+rVV10, with the crystal's run, took 55 minutes on a machine with 16 CPU cores. For each point the relaxation's driver returned the following. Its force is the largest on a free atom, after the crystal's are taken off.

| Point | Energy (eV) | Work added back (eV) | Largest force (eV/Å) | Surface energy (J/m²) | Expected further fall (J/m²) | Electronic cycles |
| --- | --- | --- | --- | --- | --- | --- |
| 1 | −548.8393 | 0.0099 | 0.641 | 0.5063 | 0.0328 | 11 |
| 2 | −549.0573 | 0.0073 | 0.168 | 0.4677 | 0.0036 | 12 |
| 3 | −549.0759 | 0.0047 | 0.067 | 0.4640 | 0.0015 | 13 |

At the lowest point, γ = (E_slab + W − N e_crystal)/2A = (−549.0759 + (0.0047) − 68 × (−8.11360))/(2 × 45.82) = 0.02896 eV/Å², or 0.464 J/m². PET-MAD gave 0.294. The largest force on a held atom is 0.20 eV/Å. The relaxation ends here, since a further step is expected to gain under 0.004 J/m².

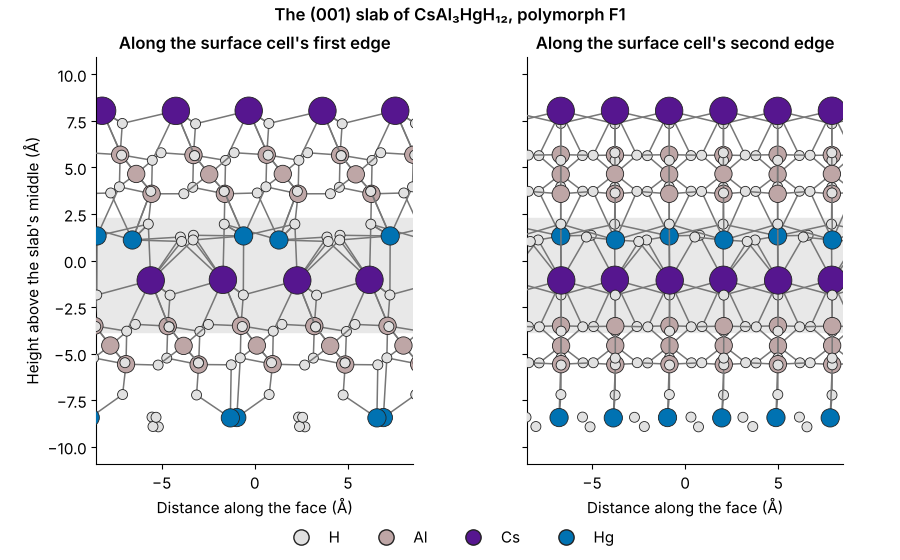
The (001) slab at its lowest point in DFT, seen edge on from two directions, with vacuum above and below. The grey band spans the atoms that were held where the crystal has them.

The crystal has a gap of 3.05 eV, but this slab has only 0.11 eV, from 0.549 to 0.655 eV. The vacuum levels of its two sides differ by 1.38 eV, so it is polar, and charge can cross it by an amount that depends on the thickness. PET-MAD has no long-range field and can't test that, so this γ is rough and has no error bar.

To test the mesh, the first point is run again on 4×4×1, with the crystal on 4×4×3. The crystal's energy and then the slab's:

```
  FREE ENERGIE OF THE ION-ELECTRON SYSTEM (eV)
  ---------------------------------------------------
  free  energy   TOTEN  =      -275.86339324 eV

  energy  without entropy=     -275.86339324  energy(sigma->0) =     -275.86339324

  FREE ENERGIE OF THE ION-ELECTRON SYSTEM (eV)
  ---------------------------------------------------
  free  energy   TOTEN  =      -548.79909957 eV

  energy  without entropy=     -548.79627108  energy(sigma->0) =     -548.79768532
```

With 0.0104 eV of work added back, they give 0.5140 J/m² against 0.5063, a change of +0.0077.

Once relaxed it has Cs outermost on top and H and Hg below. The atom that moved most is Hg 65, by 1.28 Å. The atoms are numbered in the order of VASP's output. In the table x and y lie in the face and z is the height above the slab's middle, all in Å. The move is from the atom's place in the crystal, and a positive outward move is away from the middle. Neighbours are counted out to the bonds' cutoffs.

| Atom | x | y | z | Move | Outward | Neighbours in the crystal, as cut and relaxed |
| --- | --- | --- | --- | --- | --- | --- |
| H 1 | 4.837 | 6.468 | −8.410 | 0.363 | +0.256 | 3, 1, 0 |
| H 2 | 4.307 | 6.304 | −8.907 | 1.135 | +0.831 | 3, 1, 0 |
| H 3 | 1.804 | 6.251 | −8.400 | 0.551 | +0.482 | 2, 1, 0 |
| H 4 | 1.399 | 6.592 | −8.924 | 1.209 | +1.102 | 2, 1, 0 |
| H 5 | 0.043 | 0.774 | −7.214 | 0.093 | −0.012 | 5, 4, 2 |
| H 6 | 2.960 | 4.672 | −7.190 | 0.041 | −0.031 | 5, 4, 2 |
| H 7 | 2.952 | 6.580 | −5.606 | 0.013 | −0.006 | 2, 2, 2 |
| H 8 | 0.032 | 2.636 | −5.594 | 0.021 | +0.018 | 3, 3, 3 |
| H 9 | 4.686 | 4.799 | −5.480 | 0.021 | −0.017 | 3, 3, 2 |
| H 10 | 4.120 | 0.875 | −5.492 | 0.012 | −0.001 | 3, 3, 2 |
| H 11 | 1.222 | 4.794 | −5.483 | 0.014 | −0.010 | 3, 3, 2 |
| H 12 | 1.764 | 0.881 | −5.484 | 0.018 | −0.005 | 3, 3, 2 |
| H 13 | 0.047 | 7.044 | −5.233 | 0.019 | −0.018 | 2, 2, 2 |
| H 14 | 2.952 | 3.122 | −5.221 | 0.017 | −0.010 | 3, 3, 3 |
| H 15 | 0.027 | 0.951 | −3.802 | 0.017 | −0.017 | 3, 3, 3 |
| H 16 | 2.951 | 4.892 | −3.787 | 0.032 | −0.031 | 3, 3, 3 |
| H 17 | 4.122 | 7.165 | −3.556 | 0.016 | −0.011 | 3, 3, 3 |
| H 18 | 1.791 | 7.170 | −3.553 | 0.020 | −0.014 | 3, 3, 3 |
| H 19 | 1.205 | 3.228 | −3.542 | 0.007 | −0.006 | 3, 3, 3 |
| H 20 | 4.699 | 3.230 | −3.539 | 0.009 | −0.007 | 3, 3, 3 |
| H 21 | 2.945 | 1.410 | −3.424 | held |  | 2, 2, 2 |
| H 22 | 0.042 | 5.357 | −3.421 | held |  | 2, 2, 2 |
| H 23 | 0.044 | 7.219 | −1.852 | held |  | 4, 4, 4 |
| H 24 | 2.953 | 3.285 | −1.845 | held |  | 5, 5, 5 |
| H 25 | 4.611 | 7.842 | 1.030 | held |  | 3, 3, 3 |
| H 26 | 4.171 | 0.587 | 1.109 | held |  | 3, 3, 3 |
| H 27 | 1.600 | 7.776 | 1.267 | held |  | 2, 2, 2 |
| H 28 | 1.327 | 0.607 | 1.361 | held |  | 2, 2, 2 |
| H 29 | 0.072 | 2.261 | 1.958 | held |  | 5, 5, 5 |
| H 30 | 2.967 | 6.053 | 1.963 | held |  | 5, 5, 5 |
| H 31 | 2.962 | 0.093 | 3.590 | 0.022 | +0.018 | 2, 2, 2 |
| H 32 | 0.051 | 4.032 | 3.633 | 0.028 | +0.024 | 3, 3, 3 |
| H 33 | 4.705 | 6.186 | 3.720 | 0.035 | +0.032 | 3, 3, 3 |
| H 34 | 4.143 | 2.255 | 3.719 | 0.028 | +0.027 | 3, 3, 3 |
| H 35 | 1.235 | 6.183 | 3.717 | 0.026 | +0.025 | 3, 3, 3 |
| H 36 | 1.787 | 2.261 | 3.727 | 0.034 | +0.032 | 3, 3, 3 |
| H 37 | 0.055 | 0.571 | 3.937 | 0.007 | +0.004 | 2, 2, 2 |
| H 38 | 2.973 | 4.500 | 3.962 | 0.012 | +0.008 | 3, 3, 3 |
| H 39 | 0.050 | 2.329 | 5.382 | 0.023 | +0.015 | 3, 3, 3 |
| H 40 | 2.968 | 6.268 | 5.386 | 0.028 | +0.020 | 3, 3, 3 |
| H 41 | 4.133 | 0.667 | 5.635 | 0.022 | +0.018 | 3, 3, 3 |
| H 42 | 1.794 | 0.671 | 5.640 | 0.025 | +0.022 | 3, 3, 3 |
| H 43 | 1.228 | 4.612 | 5.656 | 0.024 | +0.020 | 3, 3, 3 |
| H 44 | 4.710 | 4.619 | 5.663 | 0.029 | +0.024 | 3, 3, 3 |
| H 45 | 2.969 | 2.792 | 5.793 | 0.035 | +0.033 | 2, 2, 2 |
| H 46 | 0.066 | 6.736 | 5.791 | 0.032 | +0.027 | 2, 2, 2 |
| H 47 | 0.048 | 0.723 | 7.347 | 0.028 | +0.015 | 4, 4, 4 |
| H 48 | 2.964 | 4.658 | 7.366 | 0.039 | +0.027 | 5, 4, 4 |
| Al 49 | 0.031 | 0.887 | −5.578 | 0.023 | −0.017 | 6, 6, 6 |
| Al 50 | 2.955 | 4.857 | −5.560 | 0.038 | −0.032 | 6, 6, 6 |
| Al 51 | 2.942 | 0.079 | −4.577 | 0.019 | +0.014 | 6, 6, 6 |
| Al 52 | 0.041 | 4.012 | −4.559 | 0.020 | +0.020 | 6, 6, 6 |
| Al 53 | 0.045 | 7.096 | −3.514 | held |  | 6, 6, 6 |
| Al 54 | 2.952 | 3.159 | −3.500 | held |  | 6, 6, 6 |
| Al 55 | 0.054 | 2.294 | 3.585 | 0.009 | −0.005 | 6, 6, 6 |
| Al 56 | 2.971 | 6.228 | 3.588 | 0.011 | −0.004 | 6, 6, 6 |
| Al 57 | 2.964 | 1.454 | 4.632 | 0.014 | +0.011 | 6, 6, 6 |
| Al 58 | 0.059 | 5.403 | 4.654 | 0.014 | +0.008 | 6, 6, 6 |
| Al 59 | 0.052 | 0.609 | 5.668 | 0.014 | −0.002 | 6, 6, 6 |
| Al 60 | 2.969 | 4.541 | 5.687 | 0.018 | +0.002 | 6, 6, 6 |
| Cs 61 | 2.945 | 6.182 | −1.063 | held |  | 10, 10, 10 |
| Cs 62 | 0.058 | 2.189 | −1.030 | held |  | 10, 10, 10 |
| Cs 63 | 2.979 | 7.533 | 8.040 | 0.093 | −0.082 | 10, 6, 6 |
| Cs 64 | 0.054 | 3.574 | 8.047 | 0.112 | −0.107 | 10, 6, 6 |
| Hg 65 | 5.966 | 2.588 | −8.443 | 1.275 | +0.367 | 8, 8, 2 |
| Hg 66 | 3.056 | 2.934 | −8.426 | 1.179 | +0.567 | 9, 8, 2 |
| Hg 67 | 0.034 | 5.196 | 1.108 | held |  | 8, 8, 8 |
| Hg 68 | 2.968 | 3.301 | 1.325 | held |  | 9, 9, 9 |

These are the cut slab's bonds that have an atom within 2 Å of the outermost ones, with the same pairs of atoms after relaxing.

| Bond | Count | Mean and range as cut (Å) | Relaxed (Å) |
| --- | --- | --- | --- |
| Cs–H | 12 | 3.054 (2.93 to 3.23) | 2.992 (2.85 to 3.18) |
| Al–H | 4 | 1.649 (1.63 to 1.67) | 1.662 (1.64 to 1.68) |
| Hg–H | 16 | 2.994 (2.76 to 3.17) | 3.640 (2.13 to 4.69) |

#### The (1 −1 0) face

The slab has 68 atoms in 2 repeats of the crystal, and as cut is 9.0 Å thick between its outermost atoms, with 16.4 Å of vacuum. Its surface cell is 9.290 by 9.798 Å at 97.0°, with an area of 90.34 Å², and its k-mesh is 2×2×1. The cut breaks 6 Al–H bonds, 5 Hg–H bonds and 5 Cs–H bonds in each surface cell. For speed the projectors are applied in real space, here and in the crystal's run. Its two sides differ, so a dipole correction is applied, and the energy is the mean of the two. The 25 atoms nearest the middle are held.

The crystal itself is calculated first, in a cell with the same surface vectors and a 2×2×4 mesh, so that errors of the mesh cancel. VASP printed:

```
  FREE ENERGIE OF THE ION-ELECTRON SYSTEM (eV)
  ---------------------------------------------------
  free  energy   TOTEN  =      -275.86203688 eV

  energy  without entropy=     -275.86203688  energy(sigma->0) =     -275.86203688

 POSITION                                       TOTAL-FORCE (eV/Angst)
 -----------------------------------------------------------------------------------
      0.81753      1.89740      4.19632        -0.002944     -0.004976     -0.004108
      6.27401      1.04405      1.84405         0.006028     -0.001991     -0.009814
      2.50938      6.89734      0.66239        -0.001734      0.007720      0.005448
      6.12501      6.40595      3.95590        -0.013578     -0.010292     -0.008180
      0.83008      4.28843      3.80923         0.013292      0.009505     -0.012058
      0.82458      5.68970      1.94127         0.013394     -0.008780      0.012244
      1.27178      3.31970      1.62384         0.015471     -0.009575     -0.007265
      7.82871      9.07810      0.83215         0.004712      0.001229      0.015414
      7.83260      7.66816      2.71139         0.005406      0.015151     -0.003481
      8.02377      5.20580      3.04008        -0.017994      0.011126      0.008218
      8.42492      6.62473      0.47021        -0.004687      0.002326      0.001476
      6.47199      0.65630      1.23111        -0.007820      0.004019      0.006727
      1.41649     -2.96036      4.19484        -0.003136     -0.003191     -0.002804
      6.05960     -0.84296      4.19346        -0.000881      0.003632     -0.004667
      1.40265      0.83259      1.93962         0.012047     -0.006583      0.009742
      6.70783      1.67172      4.02160        -0.012566     -0.003714     -0.003259
      3.10218      2.03776      0.65754         0.006287      0.012694      0.008255
      1.40968     -0.56888      3.81061         0.011893      0.008150     -0.009770
      0.66691      8.19182      1.63001         0.015071     -0.007623     -0.004703
      8.42002      4.22209      0.83985         0.002707     -0.002950      0.011653
      8.43165      2.81358      2.71471         0.002466      0.009839     -0.006059
      8.58598      0.34148      3.04550        -0.021635      0.011273      0.007766
      9.00557      1.75572      0.46154        -0.006755     -0.001196     -0.001414
      6.22815     -1.06528      3.49670        -0.000122     -0.001823      0.004545
      0.85433      6.79542      0.59116        -0.001871      0.009258      0.009499
      7.74382      6.58348      4.06821        -0.002366     -0.021480     -0.017363
     -0.03493      4.24656      2.32098        -0.006311     -0.002342      0.001531
      1.44037      1.93159      0.58520         0.000825      0.010672      0.010401
      8.34539      1.72030      4.06792        -0.002303     -0.010806     -0.007416
      0.53852     -0.60709      2.32643        -0.004601     -0.007320     -0.002430
      3.15963      6.10698      3.72569        -0.013580     -0.009057     -0.006177
      3.73611      1.21294      3.66288        -0.014379     -0.016994     -0.012534
      5.72524      4.00462      2.10948         0.024675      0.053594      0.040575
      5.64600      7.26218      0.94202         0.004988     -0.039498     -0.029991
 -----------------------------------------------------------------------------------
    total drift:                               -0.004101     -0.006582      0.003546
```

Its 34 atoms have −275.8620 eV, or −8.11359 eV each, and its largest force is 0.072 eV/Å. Those leftover forces are taken off the slab's, and the work that they do is added back to its energy, so that only the face moves the atoms.

The slab's point 1:

```
       N       E                     dE             d eps       ncg     rms          rms(c)
DAV:   1    -0.546406923412E+03   -0.54641E+03   -0.10403E-04  1456   0.409E-02    0.227E-01
DAV:   2    -0.546406974855E+03   -0.51443E-04   -0.25877E-05  1568   0.254E-02    0.181E-01
DAV:   3    -0.546407171499E+03   -0.19664E-03   -0.27173E-04  1592   0.651E-02    0.236E-02
DAV:   4    -0.546407220263E+03   -0.48765E-04   -0.95919E-05  1696   0.331E-02    0.184E-02
DAV:   5    -0.546407256967E+03   -0.36703E-04   -0.52750E-06  1168   0.124E-02    0.142E-02
DAV:   6    -0.546407347304E+03   -0.90338E-04   -0.17344E-05  1144   0.192E-02    0.675E-03
DAV:   7    -0.546407369241E+03   -0.21937E-04   -0.63026E-06  1440   0.146E-02    0.460E-03
DAV:   8    -0.546407459691E+03   -0.90449E-04   -0.57601E-06  1088   0.898E-03    0.371E-03
DAV:   9    -0.546407605524E+03   -0.14583E-03   -0.15383E-05  1128   0.134E-02    0.622E-03
DAV:  10    -0.546407655166E+03   -0.49642E-04   -0.41958E-06  1352   0.105E-02    0.424E-03
DAV:  11    -0.546407742724E+03   -0.87558E-04   -0.94447E-06  1160   0.110E-02    0.230E-03
DAV:  12    -0.546407749521E+03   -0.67973E-05   -0.19265E-06  1480   0.813E-03
   1 F= -.54640775E+03 E0= -.54640775E+03  d E =-.535784E-52

  FREE ENERGIE OF THE ION-ELECTRON SYSTEM (eV)
  ---------------------------------------------------
  free  energy   TOTEN  =      -546.40774952 eV

  energy  without entropy=     -546.40774952  energy(sigma->0) =     -546.40774952

 dipolmoment           0.000000      0.000000     -0.136766 electrons x Angstroem

 POSITION                                       TOTAL-FORCE (eV/Angst)
 -----------------------------------------------------------------------------------
      7.92750      6.40214      7.71452         0.121538     -0.018322     -0.071243
      8.48771      1.30408      7.78733         0.052368      0.018327     -0.073175
      5.32193      8.51243      8.21520         0.024472     -0.002747      0.009161
      1.09738      4.23808      8.95117        -0.070413     -0.042652     -0.049068
      0.47956      9.10356      8.94546        -0.074030     -0.032723     -0.039629
      6.03310      6.45071      9.36727         0.052995     -0.065942      0.040697
      6.62261      1.64363      9.48440         0.014238      0.007542      0.062801
      5.48809      9.22498      8.05886        -0.039196     -0.014044     -0.012103
      0.29701      6.67780      9.47985        -0.078219      0.040796      0.050845
      0.89706      1.80556      9.47385        -0.064366      0.019259      0.036352
      7.85598      8.04522     10.12614         0.025740      0.052092      0.022651
      8.47695      3.16540     10.11413         0.006407      0.049252      0.038450
      2.04806      8.20182     10.65024        -0.005379      0.011097      0.118665
      2.64703      3.31741     10.67196        -0.040435     -0.006525      0.084862
      7.85495      5.53185     10.60725         0.041183     -0.007555      0.172337
      8.44429      0.63723     10.63858         0.007624     -0.051183      0.130727
      5.29089      6.88790     11.03889         0.061480      0.003738     -0.060582
      0.09068      9.55130     11.43162        -0.052199     -0.097016      0.087003
      0.68531      4.69867     11.43779        -0.054950     -0.113476      0.070976
      5.09291      7.27565     11.65183        -0.109463      0.066073      0.158340
      0.22155      7.06419     11.74740        -0.194386     -0.034765      0.191878
      0.84299      2.19655     11.74904        -0.228813     -0.065768      0.180224
      7.85101      4.17501     12.51917        -0.014323     -0.057454      0.270542
      7.25055      9.04518     12.52249        -0.013692     -0.078539      0.247072
      8.04217      1.71265     12.84786        -0.065252      0.078314      0.243867
      7.40488      6.57308     12.85328        -0.106598      0.074624      0.283043
      5.04705      5.16632     13.30448        -0.005910      0.005612      0.008419
      0.84849      0.79527     13.61701        -0.009347      0.017442      0.292990
      0.22858      5.66272     13.61838        -0.031507      0.013781      0.314488
      6.14342      2.91280     13.76368         0.181488      0.035662      0.289118
      5.52672      7.90333     13.82938         0.187761      0.021762      0.258212
      4.87850      5.38864     14.00124        -0.005730      0.014215      0.046359
      0.23539      3.27124     14.00262        -0.031935     -0.161346      0.168183
     -0.36357      8.12900     14.00410        -0.049984     -0.225935      0.145613
      7.88727      4.48000     15.01741         0.025593     -0.025089     -0.005885
      7.31299      9.34574     15.02560        -0.004313      0.005082     -0.003568
      1.94855      4.78599     15.10131         0.009520     -0.015069      0.071747
      1.36602      9.60606     15.09678        -0.002385     -0.018748      0.061970
      7.83526      2.04024     15.29840         0.042958     -0.001070      0.126278
      7.20963      6.90752     15.31010         0.041393     -0.004812      0.121497
      4.86781      3.23402     16.91051         0.020531     -0.066659     -0.014087
      0.22048      6.03762     16.13649        -0.054019      0.033777      0.042231
      0.86253      1.18256     16.11401        -0.089283      0.072308      0.078252
      4.89389      3.95224     16.71213        -0.010378      0.039305     -0.008797
      0.25085      3.61935     16.51656         0.001283     -0.069481      0.000288
     -0.34851      8.49077     16.52642        -0.003691     -0.079825     -0.010218
      8.22413      1.69275     17.93329        -0.032298     -0.028760      0.089571
      7.59245      6.59356     17.94465        -0.027402     -0.022223      0.092139
      8.29805      1.68158      9.32182         0.025080      0.152432     -0.005147
      7.69005      6.60421      9.27545        -0.034311      0.005311     -0.047399
      0.39283      8.18089     10.28506        -0.023193     -0.020170     -0.110981
      1.00204      3.31050     10.29044        -0.019206     -0.032668     -0.106577
     -0.01652      0.75341     12.12875         0.549609      0.152725     -0.688695
     -0.64259      5.62451     12.13421         0.508966      0.184429     -0.879088
      7.16428      7.95190     13.87570        -0.336664      0.178021     -0.742598
      7.76223      3.09033     13.87599        -0.277056      0.121246     -0.689751
      0.33121      4.66911     15.00519        -0.029824     -0.011932     -0.156118
     -0.25277      9.52846     15.00065        -0.012479     -0.055905     -0.159826
      8.24240      6.99610     16.57292         0.095959      0.043242     -0.164152
      8.86211      2.11253     16.56270         0.130856      0.062936     -0.187685
      3.70313      1.18549      8.81923         0.022663      0.069059      0.009287
      3.13965      6.07614      8.99241         0.034866     -0.022380     -0.025812
      2.55501      7.44454     13.47066         0.069127     -0.001161     -0.181558
      3.17804      2.61383     13.53347         0.048490     -0.010940     -0.069639
      5.63734      3.76371     10.93564        -0.026901     -0.052745     -0.082254
      5.74364      0.51147     11.91726        -0.064342      0.000492     -0.021264
      5.57929      0.35750     15.67625        -0.015717     -0.077208     -0.071124
      4.39157      6.91252     16.66833         0.005404      0.042884      0.020888
 -----------------------------------------------------------------------------------
    total drift:                               -0.020822      0.025983     -0.004032
```

The slab's point 2, which is its lowest:

```
       N       E                     dE             d eps       ncg     rms          rms(c)
DAV:   1    -0.508657478075E+03   -0.50866E+03   -0.75341E+02  1832   0.186E+02    0.715E+01
DAV:   2    -0.545732728202E+03   -0.37075E+02   -0.39425E+02  2056   0.633E+01    0.125E+01
DAV:   3    -0.546716507318E+03   -0.98378E+00   -0.12571E+01  1768   0.972E+00    0.121E+01
DAV:   4    -0.546673499692E+03    0.43008E-01   -0.49101E-01  2184   0.248E+00    0.104E+01
DAV:   5    -0.546525662991E+03    0.14784E+00   -0.18984E-01  2120   0.218E+00    0.700E+00
DAV:   6    -0.546484513555E+03    0.41149E-01   -0.12707E-01  2104   0.150E+00    0.435E+00
DAV:   7    -0.546485240131E+03   -0.72658E-03   -0.30288E-02  1912   0.601E-01    0.328E+00
DAV:   8    -0.546474818563E+03    0.10422E-01   -0.26582E-02  1800   0.927E-01    0.116E+00
DAV:   9    -0.546475332079E+03   -0.51352E-03   -0.98888E-03  1896   0.321E-01    0.211E-01
DAV:  10    -0.546475432947E+03   -0.10087E-03   -0.27968E-03  2024   0.280E-01    0.970E-02
DAV:  11    -0.546475499057E+03   -0.66110E-04   -0.40031E-04  1816   0.752E-02    0.754E-02
DAV:  12    -0.546475481336E+03    0.17720E-04   -0.16033E-04  1800   0.888E-02
   1 F= -.54647548E+03 E0= -.54647548E+03  d E =-.169946E-64

  FREE ENERGIE OF THE ION-ELECTRON SYSTEM (eV)
  ---------------------------------------------------
  free  energy   TOTEN  =      -546.47548134 eV

  energy  without entropy=     -546.47548134  energy(sigma->0) =     -546.47548134

 dipolmoment           0.000000      0.000000     -0.075823 electrons x Angstroem

 POSITION                                       TOTAL-FORCE (eV/Angst)
 -----------------------------------------------------------------------------------
      8.11938      6.35245      7.70648        -0.018175      0.007306     -0.009162
      8.43712      1.45307      7.78611        -0.001546      0.018688     -0.009479
      5.34967      8.48524      8.24269         0.019312     -0.006900      0.013938
      1.04640      4.21777      8.92109         0.010226      0.002309     -0.009238
      0.49012      9.07545      8.91606         0.019502     -0.002376     -0.008240
      6.10763      6.39029      9.29647        -0.018986     -0.029186     -0.008754
      6.61146      1.68639      9.57583        -0.009621     -0.007162     -0.011740
      5.41780      9.19849      8.02904        -0.019847      0.001803     -0.004605
      0.32236      6.67019      9.53574        -0.010180     -0.004909     -0.013260
      0.84526      1.81947      9.49247        -0.011964      0.000657     -0.002703
      7.87539      8.04533     10.08577        -0.004954     -0.003154     -0.003934
      8.46047      3.20996     10.17110         0.003123      0.013955     -0.004894
      2.04077      8.22151     10.70735         0.003623      0.013614      0.005353
      2.61228      3.32942     10.69230        -0.003719      0.012650     -0.005457
      7.86067      5.54833     10.63175        -0.005651     -0.004660      0.017361
      8.43110      0.64915     10.65065         0.007683      0.002600      0.017278
      5.29089      6.88790     11.03889         0.050427      0.005464     -0.033081
      0.09068      9.55130     11.43162        -0.069491     -0.074382      0.048252
      0.68531      4.69867     11.43779        -0.055257     -0.068145      0.080386
      5.09291      7.27565     11.65183        -0.063233      0.046635      0.068967
      0.22155      7.06419     11.74740        -0.204309     -0.034615      0.248096
      0.84299      2.19655     11.74904        -0.234716     -0.088887      0.204682
      7.85101      4.17501     12.51917        -0.014360     -0.060968      0.266121
      7.25055      9.04518     12.52249        -0.010533     -0.090663      0.248002
      8.04217      1.71265     12.84786        -0.070894      0.084195      0.281444
      7.40488      6.57308     12.85328        -0.116020      0.090376      0.321991
      5.04705      5.16632     13.30448        -0.006873      0.004724      0.008459
      0.84849      0.79527     13.61701         0.008095      0.029212      0.266277
      0.22858      5.66272     13.61838        -0.013614      0.036433      0.276460
      6.14342      2.91280     13.76368         0.181216      0.037797      0.271301
      5.52672      7.90333     13.82938         0.182889      0.004362      0.229892
      4.87850      5.38864     14.00124        -0.004269      0.013068      0.040827
      0.23539      3.27124     14.00262        -0.011505     -0.203128      0.118316
     -0.36357      8.12900     14.00410        -0.047900     -0.273670      0.094184
      7.89486      4.47637     15.01183        -0.006547     -0.004063     -0.009916
      7.31244      9.34858     15.01374         0.004872     -0.002095     -0.006496
      1.95051      4.77925     15.12263         0.001904      0.009490      0.006106
      1.36393      9.59532     15.12053        -0.007772      0.007438      0.003462
      7.83320      2.06066     15.32673         0.005540     -0.000222      0.020655
      7.20044      6.92487     15.33566         0.006772     -0.008425      0.018551
      4.91470      3.12977     16.79689         0.018532     -0.020783     -0.025317
      0.20778      6.02838     16.14021         0.015331     -0.008255     -0.006251
      0.84428      1.17317     16.12788         0.011259     -0.002684     -0.000125
      4.87892      3.86323     16.66064        -0.011886      0.001115      0.002170
      0.27316      3.62202     16.50249         0.015096     -0.007157      0.011025
     -0.34038      8.48271     16.50774         0.013123     -0.011730      0.013860
      8.24168      1.72612     17.95535         0.003709      0.003807      0.006296
      7.61160      6.60900     17.96620         0.002719     -0.000532      0.008467
      8.27823      1.74615      9.34834        -0.022705     -0.038486      0.014061
      7.75975      6.57970      9.24761        -0.000570     -0.004358     -0.012414
      0.39816      8.19085     10.28624         0.000992      0.026849      0.017720
      0.97778      3.32967     10.29097         0.001203     -0.000236      0.029778
     -0.01652      0.75341     12.12875         0.522475      0.189699     -0.687737
     -0.64259      5.62451     12.13421         0.529789      0.237596     -0.786756
      7.16428      7.95190     13.87570        -0.316390      0.131789     -0.699933
      7.76223      3.09033     13.87599        -0.296040      0.085488     -0.639065
      0.33395      4.66753     14.99070        -0.000350      0.016278      0.009346
     -0.25227      9.52358     14.98877        -0.008869      0.007143      0.012481
      8.25165      6.99931     16.57849        -0.001511     -0.002418     -0.012045
      8.87835      2.13098     16.57127        -0.013401     -0.012396     -0.018959
      3.69934      1.25398      8.85809        -0.021136     -0.006633     -0.014907
      3.10213      6.09330      8.98000         0.055099     -0.014734     -0.025968
      2.55501      7.44454     13.47066         0.038637     -0.028139     -0.177777
      3.17804      2.61383     13.53347         0.048427     -0.006041     -0.050279
      5.59759      3.80207     10.88513         0.002482     -0.024921     -0.017643
      5.74364      0.51147     11.91726        -0.065303      0.007833     -0.015077
      5.61252      0.28130     15.47887        -0.003335     -0.034485     -0.008234
      4.33767      6.86251     16.65036         0.019379      0.041224      0.037884
 -----------------------------------------------------------------------------------
    total drift:                               -0.022592      0.009466      0.029188
```

The whole job in r²SCAN+rVV10, with the crystal's run, took 60 minutes on a machine with 16 CPU cores. For each point the relaxation's driver returned the following. Its force is the largest on a free atom, after the crystal's are taken off.

| Point | Energy (eV) | Work added back (eV) | Largest force (eV/Å) | Surface energy (J/m²) | Expected further fall (J/m²) | Electronic cycles |
| --- | --- | --- | --- | --- | --- | --- |
| 1 | −546.4077 | −0.0056 | 0.239 | 0.4709 | 0.0057 | 12 |
| 2 | −546.4755 | −0.0032 | 0.071 | 0.4651 | 0.0007 | 12 |

At the lowest point, γ = (E_slab + W − N e_crystal)/2A = (−546.4755 + (−0.0032) − 68 × (−8.11359))/(2 × 90.34) = 0.02903 eV/Å², or 0.465 J/m². PET-MAD gave 0.428. The largest force on a held atom is 0.98 eV/Å. The relaxation ends here, since a further step is expected to gain under 0.004 J/m².

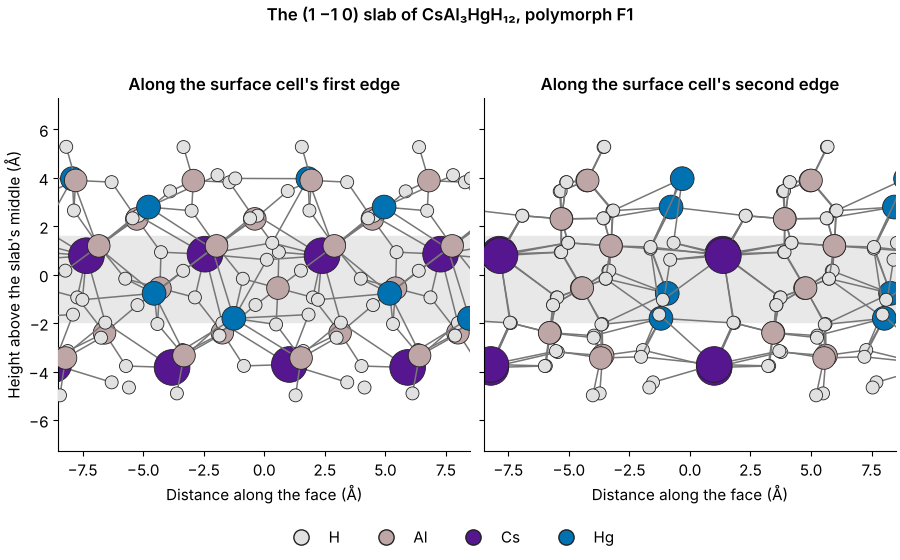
The (1 −1 0) slab at its lowest point in DFT, seen edge on from two directions, with vacuum above and below. The grey band spans the atoms that were held where the crystal has them.

To test the thickness, the same cut is relaxed in PET-MAD with more repeats and a deeper skin of free atoms, in the cut's own symmetry. It returned:

| Atoms | Thickness (Å) | Energy (eV) | Crystal's energy per atom (eV) | γ (J/m²) |
| --- | --- | --- | --- | --- |
| 68 | 8.99 | −233.9170 | −3.510945 | 0.4281 |
| 102 | 13.65 | −353.4594 | −3.510945 | 0.4130 |

Once relaxed it has H outermost. The atom that moved most is H 8, by 1.46 Å. The atoms are numbered in the order of VASP's output. In the table x and y lie in the face and z is the height above the slab's middle, all in Å. The move is from the atom's place in the crystal, and a positive outward move is away from the middle. Neighbours are counted out to the bonds' cutoffs.

| Atom | x | y | z | Move | Outward | Neighbours in the crystal, as cut and relaxed |
| --- | --- | --- | --- | --- | --- | --- |
| H 1 | 8.119 | 6.352 | −4.979 | 1.248 | +0.484 | 3, 1, 1 |
| H 2 | 8.437 | 1.453 | −4.899 | 1.194 | +0.409 | 2, 1, 1 |
| H 3 | 5.350 | 8.485 | −4.442 | 0.545 | +0.404 | 3, 2, 1 |
| H 4 | 1.046 | 4.218 | −3.764 | 0.231 | +0.038 | 3, 2, 2 |
| H 5 | 0.490 | 9.075 | −3.769 | 0.295 | +0.044 | 3, 2, 2 |
| H 6 | 6.108 | 6.390 | −3.389 | 0.192 | −0.191 | 5, 3, 3 |
| H 7 | 6.611 | 1.686 | −3.109 | 0.416 | −0.404 | 5, 4, 4 |
| H 8 | 5.418 | 9.198 | −4.656 | 1.462 | +1.314 | 3, 3, 0 |
| H 9 | 0.322 | 6.670 | −3.149 | 0.238 | −0.191 | 3, 3, 3 |
| H 10 | 0.845 | 1.819 | −3.193 | 0.168 | −0.146 | 3, 3, 3 |
| H 11 | 7.875 | 8.045 | −2.599 | 0.199 | +0.184 | 2, 2, 2 |
| H 12 | 8.460 | 3.210 | −2.514 | 0.134 | +0.107 | 3, 3, 3 |
| H 13 | 2.041 | 8.222 | −1.978 | 0.274 | −0.242 | 4, 4, 4 |
| H 14 | 2.612 | 3.329 | −1.993 | 0.249 | −0.222 | 5, 5, 5 |
| H 15 | 7.861 | 5.548 | −2.053 | 0.040 | +0.008 | 3, 3, 3 |
| H 16 | 8.431 | 0.649 | −2.035 | 0.080 | −0.003 | 3, 3, 3 |
| H 17 | 5.291 | 6.888 | −1.646 | held |  | 2, 2, 2 |
| H 18 | 0.091 | 9.551 | −1.254 | held |  | 2, 2, 2 |
| H 19 | 0.685 | 4.699 | −1.247 | held |  | 2, 2, 2 |
| H 20 | 5.093 | 7.276 | −1.033 | held |  | 2, 2, 2 |
| H 21 | 0.222 | 7.064 | −0.938 | held |  | 3, 3, 3 |
| H 22 | 0.843 | 2.197 | −0.936 | held |  | 3, 3, 3 |
| H 23 | 7.851 | 4.175 | −0.166 | held |  | 3, 3, 3 |
| H 24 | 7.251 | 9.045 | −0.163 | held |  | 3, 3, 3 |
| H 25 | 8.042 | 1.713 | 0.163 | held |  | 3, 3, 3 |
| H 26 | 7.405 | 6.573 | 0.168 | held |  | 2, 2, 2 |
| H 27 | 5.047 | 5.166 | 0.619 | held |  | 3, 3, 3 |
| H 28 | 0.848 | 0.795 | 0.932 | held |  | 3, 3, 3 |
| H 29 | 0.229 | 5.663 | 0.933 | held |  | 3, 3, 3 |
| H 30 | 6.143 | 2.913 | 1.079 | held |  | 5, 5, 5 |
| H 31 | 5.527 | 7.903 | 1.144 | held |  | 5, 5, 5 |
| H 32 | 4.878 | 5.389 | 1.316 | held |  | 3, 3, 3 |
| H 33 | 0.235 | 3.271 | 1.317 | held |  | 3, 3, 3 |
| H 34 | −0.364 | 8.129 | 1.319 | held |  | 3, 3, 3 |
| H 35 | 7.895 | 4.476 | 2.327 | 0.101 | +0.085 | 2, 2, 2 |
| H 36 | 7.312 | 9.349 | 2.329 | 0.094 | +0.078 | 3, 3, 3 |
| H 37 | 1.951 | 4.779 | 2.437 | 0.011 | −0.001 | 4, 3, 3 |
| H 38 | 1.364 | 9.595 | 2.435 | 0.045 | −0.008 | 5, 4, 4 |
| H 39 | 7.833 | 2.061 | 2.642 | 0.053 | +0.029 | 3, 3, 3 |
| H 40 | 7.200 | 6.925 | 2.650 | 0.074 | +0.030 | 3, 3, 3 |
| H 41 | 4.915 | 3.130 | 4.112 | 1.198 | +1.100 | 2, 2, 1 |
| H 42 | 0.208 | 6.028 | 3.455 | 0.115 | +0.051 | 2, 2, 2 |
| H 43 | 0.844 | 1.173 | 3.443 | 0.148 | +0.032 | 2, 2, 2 |
| H 44 | 4.879 | 3.863 | 3.975 | 0.429 | +0.351 | 2, 1, 1 |
| H 45 | 0.273 | 3.622 | 3.817 | 0.115 | +0.097 | 3, 2, 2 |
| H 46 | −0.340 | 8.483 | 3.823 | 0.115 | +0.101 | 3, 2, 2 |
| H 47 | 8.242 | 1.726 | 5.270 | 1.355 | +0.778 | 3, 2, 1 |
| H 48 | 7.612 | 6.609 | 5.281 | 1.361 | +0.786 | 3, 2, 1 |
| Al 49 | 8.278 | 1.746 | −3.337 | 0.149 | −0.131 | 6, 5, 5 |
| Al 50 | 7.760 | 6.580 | −3.438 | 0.034 | −0.029 | 6, 5, 5 |
| Al 51 | 0.398 | 8.191 | −2.399 | 0.177 | +0.107 | 6, 6, 6 |
| Al 52 | 0.978 | 3.330 | −2.394 | 0.153 | +0.108 | 6, 6, 6 |
| Al 53 | −0.017 | 0.753 | −0.556 | held |  | 6, 6, 6 |
| Al 54 | −0.643 | 5.625 | −0.551 | held |  | 6, 6, 6 |
| Al 55 | 7.164 | 7.952 | 1.191 | held |  | 6, 6, 6 |
| Al 56 | 7.762 | 3.090 | 1.191 | held |  | 6, 6, 6 |
| Al 57 | 0.334 | 4.668 | 2.306 | 0.082 | −0.060 | 6, 6, 6 |
| Al 58 | −0.252 | 9.524 | 2.304 | 0.089 | −0.068 | 6, 6, 6 |
| Al 59 | 8.252 | 6.999 | 3.893 | 0.263 | −0.208 | 6, 4, 4 |
| Al 60 | 8.878 | 2.131 | 3.886 | 0.307 | −0.221 | 6, 4, 4 |
| Cs 61 | 3.699 | 1.254 | −3.827 | 0.071 | −0.045 | 10, 7, 5 |
| Cs 62 | 3.102 | 6.093 | −3.705 | 0.120 | −0.104 | 10, 8, 7 |
| Cs 63 | 2.555 | 7.445 | 0.785 | held |  | 10, 10, 10 |
| Cs 64 | 3.178 | 2.614 | 0.848 | held |  | 10, 10, 9 |
| Hg 65 | 5.598 | 3.802 | −1.800 | 0.155 | −0.135 | 9, 9, 9 |
| Hg 66 | 5.744 | 0.511 | −0.768 | held |  | 8, 8, 7 |
| Hg 67 | 5.613 | 0.281 | 2.794 | 0.100 | +0.071 | 9, 7, 6 |
| Hg 68 | 4.338 | 6.863 | 3.965 | 0.266 | +0.075 | 8, 5, 4 |

These are the cut slab's bonds that have an atom within 2 Å of the outermost ones, with the same pairs of atoms after relaxing.

| Bond | Count | Mean and range as cut (Å) | Relaxed (Å) |
| --- | --- | --- | --- |
| Cs–H | 16 | 3.101 (2.93 to 3.38) | 3.224 (2.77 to 3.99) |
| Al–H | 26 | 1.732 (1.63 to 1.78) | 1.693 (1.58 to 1.88) |
| Hg–H | 11 | 3.010 (2.82 to 3.15) | 3.254 (2.69 to 4.12) |

No surface stress is taken from this slab, since a held atom is under more than 0.5 eV/Å or has lost a neighbour.

By Tersoff and Hamann's rule, an STM's current follows the density of the states between the Fermi level and the bias, at the tip. The tip is set to follow the density that those states have on average 2.5 Å above the outermost atom, or 8 times their largest near 5 Å if that is more. From VASP's partial densities the program returned:

| States | Window on the slab's zero (eV) | Levels in it | Density followed (e/Å³) | Lowest and highest tip (Å) | Corrugation (Å) |
| --- | --- | --- | --- | --- | --- |
| filled | −3.22 to −2.71 | 12 | 6.08e−06 | −1.82 and 1.76 | at least 3.58 |
| empty | −0.16 to 0.35 | 8 | 3.82e−05 | 0.99 and 2.99 | 2.00 |

The tip is kept between −2.0 and 5 Å. An image that rests on few levels depends on the k-mesh. A crystal with a gap would have to be doped, or be a thin film on a conductor, to be imaged.

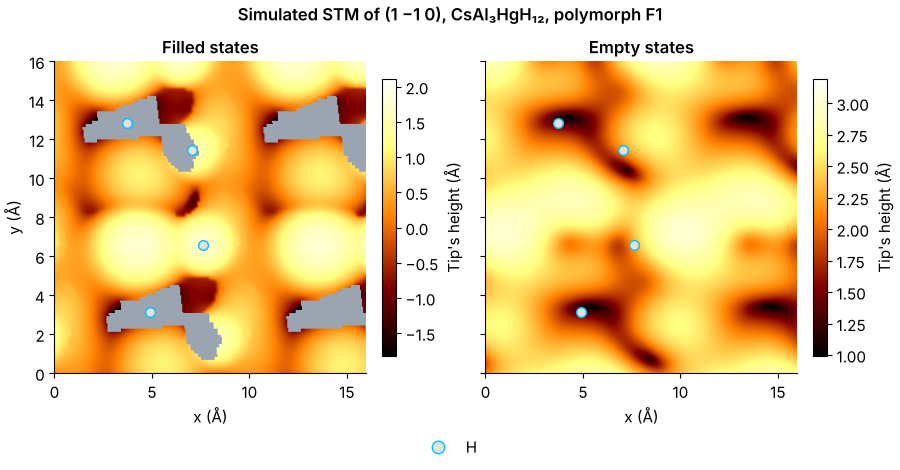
The (1 −1 0) slab's upper side in a simulated constant-current STM, from its filled and empty states within 0.5 eV of the gap. Heights are from the outermost atom, and the atoms within 1.2 Å of that are marked in the left half. In the grey areas the tip came within 1.5 Å of an atom, or within 0.15 Å of its lowest allowed height, before it reached that current, and gaps of under about 1 Å between such areas are grey too.

### What the slabs give

| Face | DFT (J/m²) | PET-MAD (J/m²) | Ratio | 2γ in DFT (meV/Å²) |
| --- | --- | --- | --- | --- |
| (011) | 0.359 | 0.347 | 1.03 | 44.8 |
| (001) | 0.464 | 0.294 | 1.58 | 57.9 |
| (1 −1 0) | 0.465 | 0.428 | 1.09 | 58.1 |

The errors of (011) in J/m² are 0.001 for further relaxation, 0.013 for the thickness and 0.008 for the mesh, which combine as √(0.001² + 0.013² + 0.008²) = 0.015. The errors of (1 −1 0) in J/m² are 0.001 for further relaxation, 0.015 for the thickness and 0.008 for the mesh, which combine as √(0.001² + 0.015² + 0.008²) = 0.017. The mesh's was found on (001), and is taken for every face. The error bars cover further relaxation, the thickness and the mesh. They don't cover the functional's own error.

The least work that parts the crystal along (011) is that of making two faces, 2γ = 0.718 J/m². A real crack takes more.

### Result

Of the 3 faces calculated in r²SCAN+rVV10, the lowest is (011) at 0.36 ± 0.02 J/m², with H outermost. Its cut breaks 2 Al–H bonds, 8 Hg–H bonds and 6 Cs–H bonds in each surface cell. Making two such faces takes 2γ = 0.72 J/m², or 45 meV/Å². Next come (001) at roughly 0.46 and (1 −1 0) at 0.47 ± 0.02 J/m². PET-MAD gives 0.35, 0.29 and 0.43 for these. The error bars cover further relaxation, the thickness and the mesh. They don't cover the functional's own error. In PET-MAD the 10 faces run from 0.29 to 0.48 J/m².

By PET-MAD's energies the equilibrium crystal has the most area on (001) (29% of its area), (011) (14%) and (010) (14%), with a mean of 0.37 J/m².

### Limits

The faces are clean, in vacuum and at 0 K, and have the crystal's own composition. A rearrangement that one shake missed, a reconstruction in a larger cell, another termination or adsorbed molecules could lower them. The two sides of (011) differ, so its energy is their mean. The two sides of (001) differ, so its energy is their mean. The two sides of (1 −1 0) differ, so its energy is their mean. PET-MAD's γ is far from DFT's, so its ranking, its choice of cuts and the shape are unreliable, and no error bar covers that. The (001) slab is polar and has lost the crystal's gap, so its γ may change with the thickness, and a real face would probably reconstruct or take up ions. Spin–orbit coupling is left out, though it is strong in Hg.

On (1 −1 0) the slab's unlike sides leave an electric field in its middle, so γ in DFT may change with the thickness by more than PET-MAD's test and the ± show.

Further known sources of error: the slab's atoms that were held still; the cell's limited size.

## Adsorption of small molecules on CsAl₃HgH₁₂, polymorph F1

### Set-up

The slabs are cut from F1-1, the ordering of polymorph F1 that stands for the most weight at 300 K, 96%. Its indices are those of the surface energies.

The adsorption energy is E = E_both − E_slab − E_molecule, which is negative where the molecule binds. It bears on how the crystal takes to air, and on its use as a sensor or a catalyst.

The face is (1 −1 0), on its best cut. It is the upper side of the (1 −1 0) slab, whose other side differs and isn't searched. It is in a slab of 68 atoms whose surface cell is 9.29 by 9.80 Å at 97.0°, with one molecule in it. The sites are searched in PET-MAD, an open machine-learned potential trained on r²SCAN, with the D3 dispersion correction added. In each try the molecule is turned at random, lowered at a random place until it touches, and relaxed together with 23 of the slab's atoms. Those over 4 Å under the top are held. Water is also started split, as OH and H. A molecule counts as split if its own bonds have changed. After each try the molecule is taken away and the face relaxed again. If that lies over 0.05 eV under the clean face, the molecule has also set off a change of the face, and E_slab is the changed face's energy. A try doesn't count if it gains over 6 eV, if it only swaps an H with the slab, or if the molecule or a piece of it ends over 4.5 Å from the slab.

### The search

PET-MAD returned −233.8211 eV for the clean slab, and the following for the molecules alone.

| Molecule | Energy (eV) | Bonds (Å) |
| --- | --- | --- |
| H₂O | −15.3019 | O–H 0.96, O–H 0.96 |
| CO₂ | −24.7570 | C–O 1.16, C–O 1.16 |
| CO | −16.0395 | O–C 1.13 |
| NH₃ | −20.7768 | N–H 1.01, N–H 1.01, N–H 1.01 |

#### H₂O

The contacts are the shortest distance from each of the molecule's elements to the slab, and name the molecule's atom first. The height is its mean above the face's outermost atom.

| Started | Ended | Energy (eV) | E_slab (eV) | Adsorption energy (eV) | Its bonds (Å) | Closest contacts (Å) | Height (Å) | Face's largest move (Å) | Counts |
| --- | --- | --- | --- | --- | --- | --- | --- | --- | --- |
| split | split | −250.8500 | −233.8211 | −1.727 | O–H 0.96 | H–H 0.75, O–Al 1.79 | −0.55 | 3.02 | yes |
| split | split | −250.8430 | −233.8211 | −1.720 | O–H 0.96 | H–H 0.74, O–Al 1.79 | −0.81 | 2.62 | yes |
| split | split | −250.5310 | −233.8211 | −1.408 | H–H 0.74 | O–H 0.96, H–H 2.57 | −1.07 | 1.05 | yes |
| split | split | −250.5077 | −233.8211 | −1.385 | O–H 0.96 | H–H 0.74, O–Al 1.77 | −1.83 | 2.89 | yes |
| split | split | −250.2712 | −233.8211 | −1.148 | O–H 0.96 | H–H 0.75, O–Al 1.70 | −0.24 | 2.57 | yes |
| split | split | −250.1729 | −233.8211 | −1.050 | O–H 0.96 | H–H 0.74, O–Al 1.70 | −0.37 | 3.10 | yes, though still falling |
| whole | whole | −249.7684 | −233.8211 | −0.645 | O–H 0.96, O–H 0.98 | H–H 1.76, O–Al 2.07 | −0.17 | 0.72 | yes |
| whole | whole | −249.7667 | −233.8211 | −0.644 | O–H 0.96, O–H 0.98 | H–H 1.77, O–Al 2.07 | −0.18 | 0.60 | yes |
| whole | whole | −249.7573 | −233.8211 | −0.634 | O–H 0.96, O–H 0.98 | H–H 1.68, O–Al 2.06 | −0.10 | 0.69 | yes |
| whole | whole | −249.7571 | −233.8211 | −0.634 | O–H 0.96, O–H 0.98 | H–H 1.69, O–Al 2.06 | −0.12 | 0.69 | yes |
| whole | whole | −249.7561 | −233.8211 | −0.633 | O–H 0.96, O–H 0.98 | H–H 1.69, O–Al 2.06 | −0.11 | 0.68 | yes |
| split | whole | −249.7285 | −233.8211 | −0.605 | O–H 0.96, O–H 0.97 | H–H 2.07, O–Al 2.09 | −0.69 | 1.39 | yes |
| whole | whole | −249.5859 | −233.8211 | −0.463 | O–H 0.96, O–H 0.97 | O–Al 2.18, H–H 2.58 | 0.32 | 0.22 | yes |
| split | split | −249.5391 | −233.8211 | −0.416 | O–H 0.96 | O–H 1.02, H–H 1.35 | −0.64 | 1.98 | no: it only swapped an H with the slab |
| split | split | −249.5215 | −233.8211 | −0.399 | O–H 0.96 | O–H 0.97, H–H 1.53 | −1.29 | 2.61 | no: it only swapped an H with the slab |
| whole | whole | −249.5046 | −233.8211 | −0.382 | O–H 0.96, O–H 0.96 | O–Al 2.23, H–H 2.41 | 0.45 | 0.54 | yes |
| whole | whole | −249.4911 | −233.8211 | −0.368 | O–H 0.96, O–H 0.97 | O–Al 2.23, H–H 2.61 | 0.36 | 0.36 | yes |
| whole | whole | −249.3630 | −233.8211 | −0.240 | O–H 0.96, O–H 0.97 | H–H 1.89, O–H 2.86 | −0.24 | 0.50 | yes |
| whole | whole | −249.3537 | −233.8211 | −0.231 | O–H 0.96, O–H 0.97 | H–H 1.88, O–H 2.85 | −0.31 | 0.35 | yes |
| whole | whole | −249.3410 | −233.8211 | −0.218 | O–H 0.96, O–H 0.96 | H–H 2.19, O–H 3.09 | 0.57 | 0.93 | yes |
| whole | whole | −249.3277 | −233.8211 | −0.205 | O–H 0.96, O–H 0.96 | H–H 1.99, O–H 2.45 | 0.49 | 0.72 | yes |
| whole | whole | −249.2383 | −233.8211 | −0.115 | O–H 0.96, O–H 0.96 | O–H 2.49, H–H 2.55 | 0.74 | 1.09 | yes |
| whole | whole | −249.2200 | −233.8211 | −0.097 | O–H 0.96, O–H 0.96 | H–H 1.99, O–H 2.94 | 2.32 | 0.15 | yes |
| split | split | −248.9395 | −233.8211 | 0.183 | O–H 0.97 | O–H 0.97, H–H 1.54 | −0.50 | 0.83 | no: it only swapped an H with the slab |
| split | split | −248.9080 | −233.8211 | 0.215 | O–H 0.96 | H–Hg 1.61, O–Al 1.90 | −1.12 | 1.26 | yes |
| split | split | −248.9064 | −233.8211 | 0.217 | O–H 0.96 | H–Hg 1.61, O–Al 1.90 | −1.13 | 1.28 | yes |
| split | split | −248.8987 | −233.8211 | 0.224 | O–H 0.96 | H–Hg 1.61, O–Al 1.90 | −1.10 | 1.28 | yes, though still falling |
| split | split | −248.2828 | −233.8211 | 0.840 | O–H 0.97 | O–H 0.97, H–H 1.54 | −1.67 | 1.65 | no: it only swapped an H with the slab |

#### CO₂

| Started | Ended | Energy (eV) | E_slab (eV) | Adsorption energy (eV) | Its bonds (Å) | Closest contacts (Å) | Height (Å) | Face's largest move (Å) | Counts |
| --- | --- | --- | --- | --- | --- | --- | --- | --- | --- |
| whole | whole | −258.9632 | −233.8211 | −0.385 | C–O 1.16, C–O 1.16 | O–H 2.84, C–H 3.10 | 0.22 | 0.80 | yes |
| whole | whole | −258.9334 | −233.8211 | −0.355 | C–O 1.16, C–O 1.16 | C–H 2.91, O–H 2.94 | 0.53 | 0.19 | yes |
| whole | whole | −258.9264 | −233.8211 | −0.348 | C–O 1.16, C–O 1.16 | C–H 2.84, O–H 2.90 | 0.36 | 0.11 | yes |
| whole | whole | −258.9073 | −233.8211 | −0.329 | C–O 1.16, C–O 1.16 | O–H 2.86, C–H 3.05 | 1.11 | 0.19 | yes |
| whole | whole | −258.9009 | −233.8211 | −0.323 | C–O 1.16, C–O 1.16 | C–H 2.89, O–H 2.96 | 1.43 | 0.70 | yes |
| whole | whole | −258.9004 | −233.8211 | −0.322 | C–O 1.16, C–O 1.16 | C–H 2.79, O–H 2.92 | 0.65 | 0.69 | yes |
| whole | whole | −258.8981 | −233.8211 | −0.320 | C–O 1.16, C–O 1.16 | C–H 2.89, O–H 2.99 | 1.35 | 0.82 | yes |
| whole | whole | −258.8936 | −233.8211 | −0.316 | C–O 1.16, C–O 1.16 | C–H 2.88, O–H 3.11 | 1.38 | 0.61 | yes |
| whole | whole | −258.8900 | −233.8211 | −0.312 | C–O 1.16, C–O 1.16 | C–H 2.90, O–H 3.00 | 1.42 | 0.23 | yes |
| whole | whole | −258.8732 | −233.8211 | −0.295 | C–O 1.16, C–O 1.16 | O–H 2.98, C–H 3.84 | 0.67 | 0.37 | yes |
| whole | whole | −258.8443 | −233.8211 | −0.266 | C–O 1.16, C–O 1.16 | C–H 2.95, O–H 3.15 | 1.99 | 0.23 | yes |
| whole | whole | −258.8437 | −233.8211 | −0.266 | C–O 1.16, C–O 1.16 | C–H 2.75, O–H 2.90 | 0.97 | 0.56 | yes |
| whole | whole | −258.8377 | −233.8211 | −0.260 | C–O 1.16, C–O 1.16 | O–H 3.38, C–Hg 3.56 | 1.25 | 0.27 | yes |
| whole | whole | −258.7898 | −233.8211 | −0.212 | C–O 1.16, C–O 1.16 | C–H 2.82, O–H 3.03 | 2.52 | 0.17 | yes |

#### CO

| Started | Ended | Energy (eV) | E_slab (eV) | Adsorption energy (eV) | Its bonds (Å) | Closest contacts (Å) | Height (Å) | Face's largest move (Å) | Counts |
| --- | --- | --- | --- | --- | --- | --- | --- | --- | --- |
| whole | whole | −250.0164 | −233.8211 | −0.156 | O–C 1.13 | C–H 3.20, O–H 3.41 | 1.62 | 0.34 | yes |
| whole | whole | −250.0128 | −233.8211 | −0.152 | O–C 1.13 | C–H 3.07, O–H 3.53 | 0.71 | 0.12 | yes |
| whole | whole | −250.0079 | −233.8211 | −0.147 | O–C 1.13 | C–H 3.07, O–H 3.27 | 1.80 | 0.17 | yes |
| whole | whole | −249.9927 | −233.8211 | −0.132 | O–C 1.13 | C–H 3.38, O–H 3.41 | 2.01 | 0.14 | yes |
| whole | whole | −249.9875 | −233.8211 | −0.127 | O–C 1.13 | C–H 3.16, O–H 3.87 | 0.83 | 0.30 | yes |
| whole | whole | −249.9806 | −233.8211 | −0.120 | O–C 1.13 | C–H 3.07, O–H 3.36 | 1.27 | 0.09 | yes |
| whole | whole | −249.9796 | −233.8211 | −0.119 | O–C 1.13 | O–H 3.20, C–H 3.21 | 0.60 | 0.27 | yes |
| whole | whole | −249.9762 | −233.8211 | −0.116 | O–C 1.13 | C–Hg 3.44, O–Hg 3.87 | 1.25 | 0.48 | yes |
| whole | whole | −249.9724 | −233.8211 | −0.112 | O–C 1.13 | C–H 3.13, O–H 3.53 | 2.14 | 0.40 | yes |
| whole | whole | −249.9696 | −233.8211 | −0.109 | O–C 1.13 | C–H 3.20, O–H 3.25 | 1.17 | 0.67 | yes |
| whole | whole | −249.9639 | −233.8211 | −0.103 | O–C 1.13 | C–H 3.12, O–H 3.54 | 2.03 | 0.35 | yes |
| whole | whole | −249.9493 | −233.8211 | −0.089 | O–C 1.13 | C–H 3.29, O–H 3.80 | 1.66 | 0.41 | yes |
| whole | whole | −249.9344 | −233.8211 | −0.074 | O–C 1.13 | O–H 3.02, C–H 3.05 | 1.29 | 0.71 | yes |
| whole | whole | −249.9063 | −233.8211 | −0.046 | O–C 1.13 | C–H 3.47, O–H 3.64 | 3.27 | 0.13 | yes |

#### NH₃

| Started | Ended | Energy (eV) | E_slab (eV) | Adsorption energy (eV) | Its bonds (Å) | Closest contacts (Å) | Height (Å) | Face's largest move (Å) | Counts |
| --- | --- | --- | --- | --- | --- | --- | --- | --- | --- |
| whole | whole | −255.4756 | −233.8211 | −0.878 | N–H 1.01, N–H 1.02, N–H 1.02 | N–Al 2.09, H–H 2.32 | −0.33 | 1.22 | yes |
| whole | whole | −255.3516 | −233.8211 | −0.754 | N–H 1.02, N–H 1.02, N–H 1.02 | N–Al 2.12, H–H 2.59 | 0.61 | 0.56 | yes |
| whole | whole | −255.2936 | −233.8211 | −0.696 | N–H 1.02, N–H 1.02, N–H 1.02 | N–Al 2.14, H–H 2.66 | 0.58 | 0.47 | yes |
| whole | whole | −255.2891 | −233.8211 | −0.691 | N–H 1.01, N–H 1.02, N–H 1.02 | N–Al 2.15, H–H 2.50 | 0.33 | 0.26 | yes |
| whole | whole | −255.2793 | −233.8211 | −0.681 | N–H 1.01, N–H 1.02, N–H 1.02 | N–Al 2.14, H–H 2.66 | 0.63 | 0.88 | yes |
| whole | whole | −254.8657 | −233.8211 | −0.268 | N–H 1.01, N–H 1.01, N–H 1.01 | H–H 2.19, N–Hg 2.95 | 1.18 | 0.74 | yes |
| whole | whole | −254.8610 | −233.8211 | −0.263 | N–H 1.01, N–H 1.01, N–H 1.01 | H–H 2.19, N–Hg 2.98 | 1.01 | 0.32 | yes |
| whole | whole | −254.7601 | −233.8211 | −0.162 | N–H 1.01, N–H 1.01, N–H 1.01 | N–H 2.34, H–H 2.72 | 0.85 | 0.79 | yes |
| whole | whole | −254.7568 | −233.8211 | −0.159 | N–H 1.01, N–H 1.01, N–H 1.01 | H–H 2.34, N–H 3.13 | 0.36 | 0.26 | yes |
| whole | whole | −254.7551 | −233.8211 | −0.157 | N–H 1.01, N–H 1.01, N–H 1.01 | N–Hg 3.01, H–H 3.15 | 0.74 | 0.42 | yes |
| whole | whole | −254.7459 | −233.8211 | −0.148 | N–H 1.01, N–H 1.01, N–H 1.01 | H–H 2.27, N–H 3.27 | 0.30 | 0.16 | yes |
| whole | whole | −254.7406 | −233.8211 | −0.143 | N–H 1.01, N–H 1.01, N–H 1.01 | N–H 2.35, H–H 2.72 | 0.96 | 1.18 | yes |
| whole | whole | −254.7035 | −233.8211 | −0.106 | N–H 1.01, N–H 1.01, N–H 1.01 | H–H 2.66, N–H 3.12 | 1.95 | 0.82 | yes |
| whole | whole | −254.6797 | −233.8211 | −0.082 | N–H 1.01, N–H 1.01, N–H 1.01 | H–H 2.33, N–H 3.32 | 2.17 | 0.24 | yes |

For the most strongly bound try, H₂O, split, E = −250.8500 − (−233.8211) − (−15.3019) = −1.727 eV. The whole search took 10 minutes on a machine with 60 CPU cores.

### The check in DFT

These lowest tries are run as they are in r²SCAN+rVV10, with a dipole correction, a 600 eV cutoff and a 2×2×1 mesh. Forces remain, since DFT relaxes nothing here and the held atoms never moved. For the clean slab VASP printed:

```
       N       E                     dE             d eps       ncg     rms          rms(c)
DAV:   1    -0.546471280786E+03   -0.54647E+03   -0.65894E+00  1552   0.892E+00    0.581E+00
DAV:   2    -0.546454966482E+03    0.16314E-01   -0.41567E-01  2024   0.256E+00    0.465E+00
DAV:   3    -0.546452785656E+03    0.21808E-02   -0.20042E-01  1768   0.176E+00    0.116E+00
DAV:   4    -0.546448180916E+03    0.46047E-02   -0.66637E-02  1680   0.121E+00    0.905E-01
DAV:   5    -0.546448499780E+03   -0.31886E-03   -0.45123E-03  1840   0.197E-01    0.904E-01
DAV:   6    -0.546448863362E+03   -0.36358E-03   -0.54040E-04  1920   0.123E-01    0.416E-01
DAV:   7    -0.546449211612E+03   -0.34825E-03   -0.36357E-04  1456   0.707E-02    0.255E-01
DAV:   8    -0.546449206685E+03    0.49267E-05   -0.11264E-04  1392   0.504E-02
   1 F= -.54644921E+03 E0= -.54644921E+03  d E =-.253416E-17

  FREE ENERGIE OF THE ION-ELECTRON SYSTEM (eV)
  ---------------------------------------------------
  free  energy   TOTEN  =      -546.44920669 eV

  energy  without entropy=     -546.44920669  energy(sigma->0) =     -546.44920669

 dipolmoment           0.000000      0.000000     -0.093746 electrons x Angstroem
```

With H₂O, split:

```
       N       E                     dE             d eps       ncg     rms          rms(c)
DAV:   1    -0.563413263739E+03   -0.56341E+03   -0.68150E+00  1608   0.935E+00    0.565E+00
DAV:   2    -0.563400515357E+03    0.12748E-01   -0.47185E-01  2104   0.264E+00    0.480E+00
DAV:   3    -0.563390487682E+03    0.10028E-01   -0.18392E-01  1872   0.174E+00    0.773E-01
DAV:   4    -0.563389330797E+03    0.11569E-02   -0.57361E-02  1848   0.111E+00    0.841E-01
DAV:   5    -0.563389579722E+03   -0.24892E-03   -0.48878E-03  1944   0.219E-01    0.687E-01
DAV:   6    -0.563389987248E+03   -0.40753E-03   -0.73762E-04  1840   0.172E-01    0.295E-01
DAV:   7    -0.563390373804E+03   -0.38656E-03   -0.54936E-04  1472   0.713E-02    0.140E-01
DAV:   8    -0.563390357907E+03    0.15896E-04   -0.14572E-04  1552   0.752E-02
   1 F= -.56339036E+03 E0= -.56339036E+03  d E =-.548132E-77

  FREE ENERGIE OF THE ION-ELECTRON SYSTEM (eV)
  ---------------------------------------------------
  free  energy   TOTEN  =      -563.39035791 eV

  energy  without entropy=     -563.39035791  energy(sigma->0) =     -563.39035791

 dipolmoment           0.000000      0.000000     -0.302566 electrons x Angstroem

 POSITION                                       TOTAL-FORCE (eV/Angst)
 -----------------------------------------------------------------------------------
      7.92750      6.40214      7.81302         0.120426     -0.017858     -0.071872
      8.48771      1.30408      7.88583         0.049186      0.018820     -0.075867
      5.32193      8.51243      8.31370         0.024567     -0.001226      0.008484
      1.09738      4.23808      9.04967        -0.071929     -0.041536     -0.052332
      0.47956      9.10356      9.04396        -0.071571     -0.034730     -0.046397
      6.03310      6.45071      9.46577         0.051701     -0.067376      0.039388
      6.62261      1.64363      9.58290         0.009874      0.006295      0.062498
      5.48809      9.22498      8.15736        -0.039717     -0.014943     -0.012166
      0.29701      6.67780      9.57835        -0.079239      0.038373      0.050166
      0.89706      1.80556      9.57235        -0.067334      0.019121      0.032562
      7.85598      8.04522     10.22464         0.022082      0.049786      0.019947
      8.47695      3.16540     10.21263         0.001778      0.048651      0.037833
      2.04806      8.20182     10.74874         0.002227      0.008536      0.118316
      2.64703      3.31741     10.77046        -0.039218     -0.003857      0.077827
      7.85495      5.53185     10.70575         0.041020     -0.012389      0.175927
      8.44429      0.63723     10.73708         0.004918     -0.050994      0.129595
      5.29089      6.88790     11.13739         0.061495      0.001848     -0.061039
      0.09068      9.55130     11.53012        -0.048258     -0.106154      0.054936
      0.68531      4.69867     11.53629        -0.055884     -0.114478      0.065457
      5.09291      7.27565     11.75033        -0.110060      0.066178      0.159168
      0.22155      7.06419     11.84590        -0.196314     -0.031978      0.200575
      0.84299      2.19655     11.84754        -0.235463     -0.044761      0.170978
      7.85101      4.17501     12.61767         0.011305     -0.106065      0.283942
      7.25055      9.04518     12.62099        -0.007988     -0.139747      0.244947
      8.04217      1.71265     12.94636        -0.091116      0.083254      0.278658
      7.40488      6.57308     12.95178        -0.118729      0.042218      0.295713
      5.04705      5.16632     13.40298         0.042208     -0.045451     -0.216010
      0.84849      0.79527     13.71551        -0.059404     -0.143846      0.316357
      0.22858      5.66272     13.71688        -0.034041     -0.055564      0.255720
      6.14342      2.91280     13.86218         0.178098      0.022746      0.277910
      5.52672      7.90333     13.92788         0.156233     -0.015444      0.234756
      4.90323      5.34615     14.10904        -0.063201      0.090185      0.283207
      0.21694      3.19803     14.19010         0.007670     -0.005618      0.058379
     -0.39178      8.04068     14.20985         0.022069      0.022794     -0.001214
      7.87533      4.48964     15.09065         0.020250      0.051424      0.042858
      7.27750      9.36612     15.06720         0.038316      0.083118      0.041294
      1.93465      4.76087     15.16761         0.098635     -0.002815      0.109386
      1.35248      9.61307     15.12066         0.024433     -0.012082      0.117547
      7.78438      2.10082     15.47320         0.053789     -0.022043      0.128199
      7.14657      6.90953     15.46156        -0.012931      0.035353      0.054122
      4.76023      3.10344     16.58064         0.060408     -0.088843     -0.020921
      0.21952      6.04694     16.17258        -0.014831     -0.003558      0.051912
      0.91028      1.31821     16.09528        -0.073923     -0.002262      0.063167
      4.40346      3.75024     16.66995        -0.060313      0.109833      0.017567
      0.21681      3.69209     16.65156         0.001751     -0.070653     -0.017851
      2.00966      9.45949     18.19597        -0.030062      0.033820      0.018994
      8.37631      1.68294     18.06722        -0.008805     -0.051796      0.097398
      7.61314      6.25540     18.02492        -0.049130     -0.027011      0.189133
      0.19774      8.76720     17.46153         0.053355      0.032966     -0.009476
      2.74619      0.02171     18.70862         0.035258     -0.024143     -0.025750
     -0.44023      8.53435     16.78012        -0.026518     -0.006711     -0.067337
      8.29805      1.68158      9.42032         0.032113      0.151266     -0.003900
      7.69005      6.60421      9.37395        -0.032694      0.011824     -0.042213
      0.39283      8.18089     10.38356        -0.027699      0.004289     -0.097635
      1.00204      3.31050     10.38894        -0.013295     -0.038002     -0.095586
     -0.01652      0.75341     12.22725         0.633677      0.110485     -0.591093
     -0.64259      5.62451     12.23271         0.536902      0.191929     -0.867952
      7.16428      7.95190     13.97420        -0.362932      0.143629     -0.659840
      7.76223      3.09033     13.97449        -0.359059      0.049704     -0.616277
      0.32032      4.66636     15.10233        -0.017366      0.008351     -0.191748
     -0.27581      9.52436     15.13200         0.051357     -0.109146     -0.055650
      8.18988      6.86787     16.70649         0.016307      0.018620     -0.231559
      8.90556      2.15285     16.66372         0.005035      0.094420     -0.250494
      3.70313      1.18549      8.91773         0.019126      0.069072      0.009325
      3.13965      6.07614      9.09091         0.033585     -0.021620     -0.027047
      2.55501      7.44454     13.56916         0.040857     -0.053980     -0.185241
      3.17804      2.61383     13.63197        -0.009922     -0.033215     -0.109986
      5.63734      3.76371     11.03414        -0.029189     -0.055999     -0.087298
      5.74364      0.51147     12.01576        -0.067528      0.002334     -0.034793
      5.59239      0.34662     15.49593         0.019454     -0.001718     -0.033102
      4.31611      7.23514     16.96622         0.004200     -0.041629     -0.014506
 -----------------------------------------------------------------------------------
    total drift:                               -0.010997      0.001668     -0.015431
```

For H₂O alone:

```
  FREE ENERGIE OF THE ION-ELECTRON SYSTEM (eV)
  ---------------------------------------------------
  free  energy   TOTEN  =       -15.06444121 eV

  energy  without entropy=      -15.06444121  energy(sigma->0) =      -15.06444121
```

So E = −563.3904 − (−546.4492) − (−15.0644) = −1.877 eV, against PET-MAD's −1.727. The largest force on the molecule's atoms is 0.07 eV/Å.

With NH₃:

```
       N       E                     dE             d eps       ncg     rms          rms(c)
DAV:   1    -0.567543643028E+03   -0.56754E+03   -0.68004E+00  1648   0.922E+00    0.562E+00
DAV:   2    -0.567526815347E+03    0.16828E-01   -0.46956E-01  2040   0.257E+00    0.467E+00
DAV:   3    -0.567518330626E+03    0.84847E-02   -0.19181E-01  1856   0.173E+00    0.771E-01
DAV:   4    -0.567517330106E+03    0.10005E-02   -0.59969E-02  1848   0.113E+00    0.896E-01
DAV:   5    -0.567517592143E+03   -0.26204E-03   -0.40850E-03  2024   0.195E-01    0.820E-01
DAV:   6    -0.567518100163E+03   -0.50802E-03   -0.76302E-04  1912   0.157E-01    0.409E-01
DAV:   7    -0.567518599494E+03   -0.49933E-03   -0.62844E-04  1472   0.781E-02    0.297E-01
DAV:   8    -0.567518573893E+03    0.25601E-04   -0.16628E-04  1552   0.682E-02
   1 F= -.56751857E+03 E0= -.56751857E+03  d E =-.370592E-20

  FREE ENERGIE OF THE ION-ELECTRON SYSTEM (eV)
  ---------------------------------------------------
  free  energy   TOTEN  =      -567.51857389 eV

  energy  without entropy=     -567.51857389  energy(sigma->0) =     -567.51857389

 dipolmoment           0.000000      0.000000     -0.380170 electrons x Angstroem

 POSITION                                       TOTAL-FORCE (eV/Angst)
 -----------------------------------------------------------------------------------
      7.92750      6.40214      7.81302         0.118150     -0.017436     -0.074456
      8.48771      1.30408      7.88583         0.045090      0.018619     -0.074476
      5.32193      8.51243      8.31370         0.024983     -0.001414      0.008306
      1.09738      4.23808      9.04967        -0.069148     -0.045544     -0.057969
      0.47956      9.10356      9.04396        -0.069661     -0.030311     -0.043298
      6.03310      6.45071      9.46577         0.046475     -0.064523      0.035760
      6.62261      1.64363      9.58290         0.000657     -0.006043      0.071465
      5.48809      9.22498      8.15736        -0.039894     -0.015169     -0.012857
      0.29701      6.67780      9.57835        -0.076946      0.042456      0.045735
      0.89706      1.80556      9.57235        -0.068227      0.014843      0.031157
      7.85598      8.04522     10.22464         0.020613      0.052333      0.015342
      8.47695      3.16540     10.21263        -0.006555      0.041576      0.030925
      2.04806      8.20182     10.74874         0.016948      0.019482      0.120688
      2.64703      3.31741     10.77046        -0.033273     -0.011328      0.079279
      7.85495      5.53185     10.70575         0.037346     -0.009512      0.153331
      8.44429      0.63723     10.73708         0.000295     -0.053814      0.130434
      5.29089      6.88790     11.13739         0.060878      0.002814     -0.063666
      0.09068      9.55130     11.53012        -0.051453     -0.102414      0.068980
      0.68531      4.69867     11.53629        -0.049648     -0.130859      0.038921
      5.09291      7.27565     11.75033        -0.111331      0.064399      0.157704
      0.22155      7.06419     11.84590        -0.195170     -0.011650      0.166854
      0.84299      2.19655     11.84754        -0.235900     -0.055949      0.177466
      7.85101      4.17501     12.61767        -0.005755     -0.122389      0.250295
      7.25055      9.04518     12.62099        -0.019310     -0.099080      0.268011
      8.04217      1.71265     12.94636        -0.086059      0.058614      0.261535
      7.40488      6.57308     12.95178        -0.143690      0.074124      0.271371
      5.04705      5.16632     13.40298         0.040413     -0.047942     -0.222644
      0.84849      0.79527     13.71551        -0.019155     -0.114348      0.315186
      0.22858      5.66272     13.71688        -0.057775     -0.042432      0.068059
      6.14342      2.91280     13.86218         0.113891     -0.044102      0.254431
      5.52672      7.90333     13.92788         0.153791      0.059693      0.230326
      4.91269      5.34586     14.11101        -0.060684      0.090203      0.290281
      0.20618      3.22948     14.24937        -0.019863     -0.001452      0.061746
     -0.37933      8.05123     14.15271         0.008376      0.032397      0.027696
      7.81543      4.47455     15.08759         0.015283      0.041519      0.039224
      7.32163      9.35601     15.11369         0.017115      0.063050      0.033500
      1.89048      4.77085     15.23831         0.040422     -0.009853      0.042386
      1.38138      9.58995     15.14340         0.025841     -0.001717      0.088703
      7.77124      2.06709     15.46550         0.070125     -0.002920      0.125765
      7.15838      6.92628     15.47024        -0.001036      0.000231     -0.010696
      5.28142      3.33845     16.24166         0.079869     -0.066587     -0.074078
      0.07456      6.18320     16.07760        -0.024202     -0.003712      0.059952
      0.90278      1.25275     16.14066        -0.072528     -0.015459      0.068050
      4.88262      3.75268     16.71520        -0.055283      0.043671      0.057032
      0.18348      3.71143     16.68789        -0.014873     -0.094791      0.010168
     -0.27439      8.48413     16.63884         0.007467      0.032466     -0.073185
      8.34868      1.65216     18.02838         0.000132     -0.087924      0.049073
      8.02303      6.17569     18.10752         0.033653     -0.107154      0.148107
      5.94419      7.77810     18.23657        -0.040941     -0.044328      0.014841
      6.94077      9.07781     18.24573         0.019885      0.056482      0.041908
      5.98492      8.80161     16.96146        -0.031634     -0.007517     -0.013153
      6.56741      8.33496     17.65998         0.080695     -0.004142     -0.105033
      8.29805      1.68158      9.42032         0.047557      0.160601      0.001239
      7.69005      6.60421      9.37395        -0.029549      0.000027     -0.030046
      0.39283      8.18089     10.38356        -0.040034     -0.032926     -0.081123
      1.00204      3.31050     10.38894        -0.020184     -0.007151     -0.074375
     -0.01652      0.75341     12.22725         0.626925      0.152189     -0.624405
     -0.64259      5.62451     12.23271         0.573613      0.172322     -0.739850
      7.16428      7.95190     13.97420        -0.288857     -0.160373     -0.488461
      7.76223      3.09033     13.97449        -0.132359      0.220025     -0.482618
      0.24584      4.76586     15.15983         0.065927     -0.009437     -0.131011
     -0.23601      9.49114     15.09684        -0.013804     -0.019692     -0.117709
      8.05990      7.12064     16.84063        -0.070193      0.094091     -0.137644
      8.91091      2.16624     16.63723         0.004892      0.109624     -0.210930
      3.70313      1.18549      8.91773         0.013299      0.071686      0.004654
      3.13965      6.07614      9.09091         0.031004     -0.024177     -0.025226
      2.55501      7.44454     13.56916        -0.003395     -0.144450     -0.246903
      3.17804      2.61383     13.63197        -0.138787      0.095266     -0.092204
      5.63734      3.76371     11.03414        -0.027872     -0.054731     -0.085591
      5.74364      0.51147     12.01576        -0.056401      0.010995     -0.066171
      5.53958      0.34390     15.33670         0.062504     -0.026065      0.027334
      3.51263      6.30755     16.97737        -0.022686      0.057019      0.016559
 -----------------------------------------------------------------------------------
    total drift:                               -0.017540      0.002920     -0.008001
```

For NH₃ alone:

```
  FREE ENERGIE OF THE ION-ELECTRON SYSTEM (eV)
  ---------------------------------------------------
  free  energy   TOTEN  =       -20.19720939 eV

  energy  without entropy=      -20.19720939  energy(sigma->0) =      -20.19720939
```

So E = −567.5186 − (−546.4492) − (−20.1972) = −0.872 eV, against PET-MAD's −0.878. The largest force on the molecule's atoms is 0.13 eV/Å.

With H₂O:

```
       N       E                     dE             d eps       ncg     rms          rms(c)
DAV:   1    -0.562220922798E+03   -0.56222E+03   -0.67929E+00  1632   0.931E+00    0.561E+00
DAV:   2    -0.562207803744E+03    0.13119E-01   -0.49780E-01  2008   0.264E+00    0.463E+00
DAV:   3    -0.562196704322E+03    0.11099E-01   -0.18145E-01  1840   0.182E+00    0.707E-01
DAV:   4    -0.562197035886E+03   -0.33156E-03   -0.60153E-02  1896   0.110E+00    0.807E-01
DAV:   5    -0.562197266387E+03   -0.23050E-03   -0.42960E-03  2024   0.208E-01    0.703E-01
DAV:   6    -0.562197811456E+03   -0.54507E-03   -0.58200E-04  1768   0.152E-01    0.302E-01
DAV:   7    -0.562198121542E+03   -0.31009E-03   -0.76047E-04  1520   0.113E-01    0.222E-01
DAV:   8    -0.562198151942E+03   -0.30400E-04   -0.19756E-04  1640   0.560E-02
   1 F= -.56219815E+03 E0= -.56219815E+03  d E =-.227063E-58

  FREE ENERGIE OF THE ION-ELECTRON SYSTEM (eV)
  ---------------------------------------------------
  free  energy   TOTEN  =      -562.19815194 eV

  energy  without entropy=     -562.19815194  energy(sigma->0) =     -562.19815194

 dipolmoment           0.000000      0.000000     -0.451299 electrons x Angstroem

 POSITION                                       TOTAL-FORCE (eV/Angst)
 -----------------------------------------------------------------------------------
      7.92750      6.40214      7.81302         0.120316     -0.017645     -0.072105
      8.48771      1.30408      7.88583         0.049609      0.019401     -0.075405
      5.32193      8.51243      8.31370         0.024326     -0.001577      0.008658
      1.09738      4.23808      9.04967        -0.072226     -0.042385     -0.051981
      0.47956      9.10356      9.04396        -0.073358     -0.033739     -0.043934
      6.03310      6.45071      9.46577         0.052545     -0.067783      0.039440
      6.62261      1.64363      9.58290         0.011119      0.006470      0.060487
      5.48809      9.22498      8.15736        -0.039874     -0.014626     -0.011987
      0.29701      6.67780      9.57835        -0.079319      0.038706      0.049008
      0.89706      1.80556      9.57235        -0.067177      0.017612      0.035038
      7.85598      8.04522     10.22464         0.022523      0.050401      0.020702
      8.47695      3.16540     10.21263         0.002951      0.048676      0.036897
      2.04806      8.20182     10.74874        -0.001283      0.009986      0.117311
      2.64703      3.31741     10.77046        -0.039348     -0.003444      0.078932
      7.85495      5.53185     10.70575         0.039973     -0.011640      0.176244
      8.44429      0.63723     10.73708         0.005394     -0.054633      0.125950
      5.29089      6.88790     11.13739         0.060034      0.002876     -0.061456
      0.09068      9.55130     11.53012        -0.053917     -0.105905      0.071645
      0.68531      4.69867     11.53629        -0.058997     -0.116018      0.063127
      5.09291      7.27565     11.75033        -0.109360      0.066078      0.158894
      0.22155      7.06419     11.84590        -0.194959     -0.023984      0.197573
      0.84299      2.19655     11.84754        -0.234668     -0.057766      0.173145
      7.85101      4.17501     12.61767        -0.007162     -0.090221      0.309235
      7.25055      9.04518     12.62099         0.010144     -0.135401      0.258317
      8.04217      1.71265     12.94636        -0.094064      0.067899      0.252301
      7.40488      6.57308     12.95178        -0.105663      0.048114      0.266521
      5.04705      5.16632     13.40298         0.046966     -0.045331     -0.212541
      0.84849      0.79527     13.71551        -0.012175     -0.126760      0.256692
      0.22858      5.66272     13.71688        -0.034440     -0.077403      0.238256
      6.14342      2.91280     13.86218         0.175570      0.068341      0.293664
      5.52672      7.90333     13.92788         0.130262     -0.001173      0.208214
      4.87797      5.35151     14.10239        -0.064354      0.087094      0.278088
      0.23282      3.19703     14.13257        -0.007658      0.018391      0.062879
     -0.40626      8.04985     14.27031        -0.007872      0.000964      0.069978
      7.92742      4.47295     15.11951         0.019055      0.101969      0.067307
      7.23828      9.34135     15.11447         0.031257      0.022545      0.012839
      1.98603      4.76858     15.10859         0.096464      0.002639      0.111836
      1.27472      9.52825     15.28081         0.052735     -0.005941      0.054127
      7.80234      2.07488     15.46410         0.034734      0.027647      0.005769
      7.11820      6.87422     15.41538         0.063156      0.017443      0.091734
      4.66980      3.31520     16.45820         0.095713     -0.098787     -0.010698
      0.32316      6.10081     16.10204        -0.069741     -0.010772      0.055194
      0.71495      1.28673     16.12527        -0.064422     -0.001078      0.048758
      4.21093      3.89603     16.52760        -0.107134      0.100585      0.011550
      0.37237      3.62625     16.61550        -0.018269     -0.031771     -0.053456
     -0.50878      8.48288     16.75387        -0.024515     -0.071880     -0.023467
      8.53785      1.34793     18.10424        -0.012166      0.010927      0.053079
      7.68060      6.20590     17.86189         0.031797     -0.074014     -0.014650
      7.08005      3.26038     18.53573        -0.003375     -0.040530     -0.002153
      7.40042      4.48538     17.62463        -0.020328      0.054950     -0.022896
      7.29014      3.51206     17.63020         0.137736     -0.037496     -0.025035
      8.29805      1.68158      9.42032         0.026807      0.149976     -0.003362
      7.69005      6.60421      9.37395        -0.032485      0.011133     -0.042436
      0.39283      8.18089     10.38356        -0.026018     -0.007730     -0.101915
      1.00204      3.31050     10.38894        -0.015290     -0.035818     -0.093153
     -0.01652      0.75341     12.22725         0.612330      0.139931     -0.617895
     -0.64259      5.62451     12.23271         0.541991      0.203380     -0.856750
      7.16428      7.95190     13.97420        -0.436853      0.135568     -0.671663
      7.76223      3.09033     13.97449        -0.232237     -0.117985     -0.481669
      0.37711      4.62908     15.07311        -0.027369     -0.003279     -0.158225
     -0.34225      9.59911     15.16388         0.040152      0.048876     -0.103332
      8.27626      6.93762     16.55664        -0.015219      0.032218     -0.063180
      8.71986      2.25506     16.81189        -0.071369      0.059098     -0.094307
      3.70313      1.18549      8.91773         0.020069      0.069074      0.012560
      3.13965      6.07614      9.09091         0.033455     -0.021554     -0.024067
      2.55501      7.44454     13.56916        -0.007326      0.017545     -0.141995
      3.17804      2.61383     13.63197         0.016731     -0.095298     -0.134959
      5.63734      3.76371     11.03414        -0.028633     -0.055286     -0.087348
      5.74364      0.51147     12.01576        -0.065704      0.001589     -0.030985
      5.56538      0.37270     15.57448         0.025979     -0.011601     -0.036858
      4.43619      7.15803     16.87537         0.004430     -0.009850     -0.006082
 -----------------------------------------------------------------------------------
    total drift:                                0.003450      0.009188     -0.003871
```

So E = −562.1982 − (−546.4492) − (−15.0644) = −0.685 eV, against PET-MAD's −0.645. The largest force on the molecule's atoms is 0.14 eV/Å.

With CO₂:

```
       N       E                     dE             d eps       ncg     rms          rms(c)
DAV:   1    -0.571908368559E+03   -0.57191E+03   -0.70126E+00  1648   0.988E+00    0.574E+00
DAV:   2    -0.571881285505E+03    0.27083E-01   -0.51258E-01  2136   0.291E+00    0.462E+00
DAV:   3    -0.571872055664E+03    0.92298E-02   -0.20375E-01  1848   0.178E+00    0.800E-01
DAV:   4    -0.571870807452E+03    0.12482E-02   -0.69149E-02  1968   0.119E+00    0.884E-01
DAV:   5    -0.571871163489E+03   -0.35604E-03   -0.50687E-03  2008   0.225E-01    0.754E-01
DAV:   6    -0.571871566674E+03   -0.40319E-03   -0.67377E-04  1912   0.148E-01    0.234E-01
DAV:   7    -0.571871844432E+03   -0.27776E-03   -0.49707E-04  1496   0.787E-02    0.988E-02
DAV:   8    -0.571871945105E+03   -0.10067E-03   -0.15724E-04  1552   0.483E-02    0.860E-02
DAV:   9    -0.571872001668E+03   -0.56563E-04   -0.74979E-05  1152   0.333E-02
   1 F= -.57187200E+03 E0= -.57187200E+03  d E =-.960416E-83

  FREE ENERGIE OF THE ION-ELECTRON SYSTEM (eV)
  ---------------------------------------------------
  free  energy   TOTEN  =      -571.87200167 eV

  energy  without entropy=     -571.87200167  energy(sigma->0) =     -571.87200167

 dipolmoment           0.000000      0.000000     -0.119043 electrons x Angstroem

 POSITION                                       TOTAL-FORCE (eV/Angst)
 -----------------------------------------------------------------------------------
      7.92750      6.40214      7.81302         0.121304     -0.017638     -0.072473
      8.48771      1.30408      7.88583         0.052626      0.018114     -0.075503
      5.32193      8.51243      8.31370         0.024493     -0.001868      0.008487
      1.09738      4.23808      9.04967        -0.071704     -0.043358     -0.052049
      0.47956      9.10356      9.04396        -0.074456     -0.032746     -0.041329
      6.03310      6.45071      9.46577         0.053185     -0.065871      0.039087
      6.62261      1.64363      9.58290         0.016686      0.008140      0.059453
      5.48809      9.22498      8.15736        -0.039778     -0.014492     -0.012388
      0.29701      6.67780      9.57835        -0.078995      0.040282      0.050303
      0.89706      1.80556      9.57235        -0.066410      0.017682      0.036414
      7.85598      8.04522     10.22464         0.024890      0.052676      0.023072
      8.47695      3.16540     10.21263         0.005534      0.048569      0.040643
      2.04806      8.20182     10.74874        -0.004109      0.012335      0.117853
      2.64703      3.31741     10.77046        -0.043375     -0.007310      0.081518
      7.85495      5.53185     10.70575         0.042152     -0.010547      0.171895
      8.44429      0.63723     10.73708         0.007736     -0.054122      0.136626
      5.29089      6.88790     11.13739         0.060776      0.000963     -0.061551
      0.09068      9.55130     11.53012        -0.051936     -0.099543      0.080986
      0.68531      4.69867     11.53629        -0.054932     -0.117030      0.064405
      5.09291      7.27565     11.75033        -0.109888      0.064876      0.157739
      0.22155      7.06419     11.84590        -0.194801     -0.025128      0.193867
      0.84299      2.19655     11.84754        -0.234438     -0.062957      0.187363
      7.85101      4.17501     12.61767        -0.000070     -0.097512      0.278836
      7.25055      9.04518     12.62099        -0.002058     -0.106723      0.250317
      8.04217      1.71265     12.94636        -0.084441      0.058222      0.263548
      7.40488      6.57308     12.95178        -0.118081      0.052089      0.278534
      5.04705      5.16632     13.40298         0.041780     -0.049771     -0.218427
      0.84849      0.79527     13.71551        -0.006702     -0.111267      0.321048
      0.22858      5.66272     13.71688        -0.056313     -0.056825      0.294369
      6.14342      2.91280     13.86218         0.178472      0.040960      0.268922
      5.52672      7.90333     13.92788         0.181259      0.002679      0.204341
      4.90968      5.35744     14.10734        -0.064058      0.095175      0.283892
      0.21670      3.20228     14.17394         0.013059      0.000586      0.083874
     -0.39087      8.04002     14.17461         0.015401      0.030541      0.094426
      7.87481      4.47686     15.09629         0.027217      0.047473      0.052443
      7.27865      9.35366     15.09592         0.081298      0.028085      0.030824
      1.92428      4.75931     15.16831         0.083418      0.005316      0.126832
      1.33039      9.54223     15.19164         0.053532      0.025382      0.139963
      7.79740      2.07077     15.45283         0.069673      0.015501      0.148369
      7.16482      6.92086     15.44698         0.054726      0.000518      0.135618
      5.23136      3.66477     16.21142         0.101493     -0.014868     -0.106903
      0.21174      6.06213     16.20025        -0.049610      0.037509      0.062871
      0.85207      1.21165     16.15004        -0.058658     -0.004508      0.082799
      4.74087      3.70066     16.76799        -0.083387      0.016370      0.081208
      0.22774      3.64921     16.64950        -0.005510     -0.077114     -0.022306
     -0.41970      8.50866     16.64696         0.007142     -0.050866     -0.005138
      8.30408      1.64922     18.06455        -0.018554     -0.042398      0.122935
      7.62585      6.54589     18.07541        -0.021940     -0.024704      0.112189
      2.99902      0.58049     18.29997         0.040521      0.043875     -0.126583
      3.00354      1.68503     17.94057        -0.018348      0.113218     -0.000143
      1.79297      9.20313     18.65905        -0.003596     -0.148557      0.056770
      8.29805      1.68158      9.42032         0.021463      0.154217     -0.010952
      7.69005      6.60421      9.37395        -0.036227      0.005163     -0.043101
      0.39283      8.18089     10.38356        -0.021574     -0.018753     -0.110700
      1.00204      3.31050     10.38894        -0.014454     -0.025837     -0.104989
     -0.01652      0.75341     12.22725         0.587768      0.144424     -0.686522
     -0.64259      5.62451     12.23271         0.526207      0.184795     -0.850898
      7.16428      7.95190     13.97420        -0.499518     -0.049732     -0.696038
      7.76223      3.09033     13.97449        -0.304937      0.026275     -0.611643
      0.31300      4.66299     15.10863        -0.008419      0.009246     -0.177336
     -0.28532      9.50648     15.10378         0.006487      0.022327     -0.212911
      8.22768      6.98721     16.69594         0.016282      0.032100     -0.272817
      8.88024      2.12382     16.68534         0.010419      0.104000     -0.309341
      3.70313      1.18549      8.91773         0.024392      0.069787      0.006002
      3.13965      6.07614      9.09091         0.035908     -0.021581     -0.027502
      2.55501      7.44454     13.56916         0.061273     -0.091423     -0.157518
      3.17804      2.61383     13.63197         0.005433     -0.006473     -0.047102
      5.63734      3.76371     11.03414        -0.032231     -0.057465     -0.090764
      5.74364      0.51147     12.01576        -0.076665      0.003623     -0.078496
      5.64412      0.32927     15.34219        -0.042664      0.028384      0.044981
      4.33718      7.32007     16.97012        -0.001168     -0.052490      0.007801
 -----------------------------------------------------------------------------------
    total drift:                               -0.011876      0.016702     -0.014071
```

For CO₂ alone:

```
  FREE ENERGIE OF THE ION-ELECTRON SYSTEM (eV)
  ---------------------------------------------------
  free  energy   TOTEN  =       -25.19075556 eV

  energy  without entropy=      -25.19075556  energy(sigma->0) =      -25.19075556
```

So E = −571.8720 − (−546.4492) − (−25.1908) = −0.232 eV, against PET-MAD's −0.385. The largest force on the molecule's atoms is 0.16 eV/Å.

### Result

| Molecule | PET-MAD (eV) | DFT at that geometry, where checked (eV) | Closest contacts (Å) |
| --- | --- | --- | --- |
| H₂O, split | −1.73 | −1.88 | H–H 0.75, O–Al 1.79 |
| NH₃ | −0.88 | −0.87 | N–Al 2.09, H–H 2.32 |
| H₂O | −0.65 | −0.68 | H–H 1.76, O–Al 2.07 |
| CO₂ | −0.39 | −0.23 | O–H 2.84, C–H 3.10 |
| CO | −0.16 |  | C–H 3.20, O–H 3.41 |

DFT differs from PET-MAD by −0.15, +0.01, −0.04 and +0.15 eV. The largest in size, 0.15 eV, is taken as PET-MAD's error bar for the molecules that were checked.

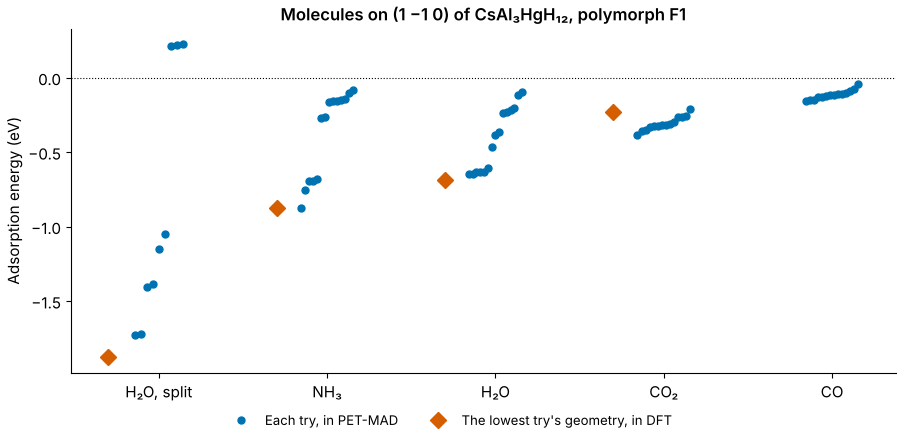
The adsorption energy at the end of each try that counts. Below zero the molecule is bound.

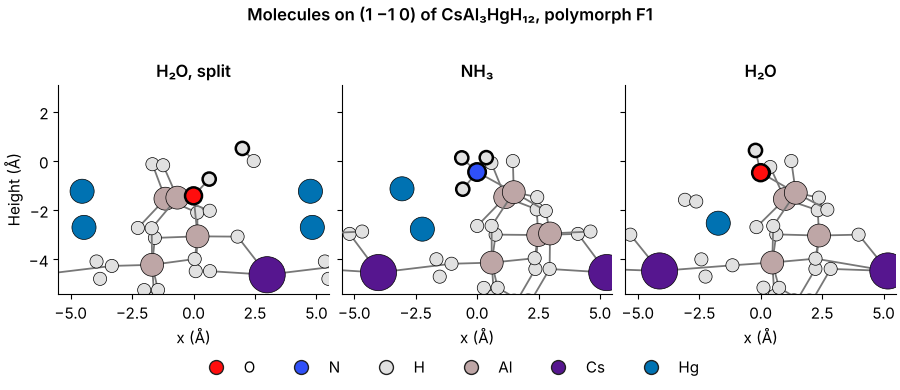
The geometries of the most strongly bound molecules in PET-MAD, seen along y, with a slice of the slab 7.2 Å deep. The molecule's atoms have heavy outlines and are drawn in front, and heights are from the face's outermost atom, which can lie outside the slice.

### Limits

These are static energies at 0 K for one molecule in each cell, with no zero-point energy or entropy. No barrier to splitting was calculated, and a search from random starts can miss the lowest site. Molecules with a spin, such as O₂, were left out, as PET-MAD has none. CO₂ was only started straight, and its lowest try stayed nearly so. Bent and bonded to the face, it might bind far more strongly. Under H₂O, split, an atom of the face moves 3.0 Å. Under NH₃ an atom of the face moves 1.2 Å. Spin–orbit coupling is left out, though it is strong in Hg.

## Native point defects in polymorph F1 of CsAl₃HgH₁₂

### The set-up

The host is state F1-1, which belongs to polymorph F1. Its space group is P1, with 34 atoms in its smallest cell. Only one of the polymorph's orderings was used, and it stands for orderings with 96% of the weight at 300 K.

Each defect is put in a supercell of 68 atoms, whose edges are 9.78, 9.80 and 10.95 Å and whose angles are 102.3°, 114.6° and 107.0°. A defect lies 9.78 Å from its nearest image. The supercell's vectors are the rows (1, −1, 0), (1, 1, 0) and (−1, 0, 1) in the small cell's. The cell is held at the perfect crystal's size and shape, as suits a dilute defect, and all the atoms move, with no symmetry imposed.

The energies are from VASP in r²SCAN+rVV10, with plane waves to 330 eV and lighter PAW datasets than the crystal's own relaxation had, as is usual for supercells. The supercell has one k-point, (0.230, −0.230, 0.250), chosen so that the waves of the shortest lattice vectors are small there, which is meant to average a defect level's dispersion. A second point, (0.230, 0.270, −0.375), is used to measure the error of that choice. VASP's output for the small cell, with these settings, ended as follows.

```
       N       E                     dE             d eps       ncg     rms          rms(c)
...
DAV:   2    -0.273011219275E+03    0.34809E-01   -0.29109E-01  3189   0.242E+00    0.300E+00
DAV:   3    -0.272993354162E+03    0.17865E-01   -0.55709E-02  3225   0.120E+00    0.135E+00
DAV:   4    -0.272993221893E+03    0.13227E-03   -0.20388E-02  3486   0.529E-01    0.463E-01
DAV:   5    -0.272993543302E+03   -0.32141E-03   -0.21416E-03  3594   0.200E-01    0.110E-01
DAV:   6    -0.272993518966E+03    0.24336E-04   -0.80987E-04  3144   0.968E-02    0.555E-02
DAV:   7    -0.272993553409E+03   -0.34443E-04   -0.10975E-04  3459   0.338E-02    0.580E-02
DAV:   8    -0.272993507177E+03    0.46233E-04   -0.17442E-05  2496   0.224E-02    0.208E-02
DAV:   9    -0.272993506981E+03    0.19525E-06   -0.72719E-06  1776   0.112E-02
   1 F= -.27299351E+03 E0= -.27299351E+03  d E =-.923652E-32

  free  energy   TOTEN  =      -272.99350698 eV
  energy  without entropy=     -272.99350698  energy(sigma->0) =     -272.99350698
```

The perfect supercell's runs took 6 min of wall time on 16 CPU cores. VASP's last iterations for it, and its energy in eV, were these.

```
       N       E                     dE             d eps       ncg     rms          rms(c)
DAV:   1    -0.545934238926E+03   -0.54593E+03   -0.58720E+00   200   0.612E+00    0.172E+00
DAV:   2    -0.545840419668E+03    0.93819E-01   -0.26803E-01   192   0.133E+00    0.105E+00
DAV:   3    -0.545836441527E+03    0.39781E-02   -0.60425E-02   200   0.674E-01    0.466E-01
DAV:   4    -0.545837478688E+03   -0.10372E-02   -0.13125E-02   216   0.335E-01    0.121E-01
DAV:   5    -0.545837432499E+03    0.46189E-04   -0.20808E-03   216   0.135E-01    0.424E-02
DAV:   6    -0.545837418540E+03    0.13958E-04   -0.24311E-04   144   0.445E-02
   1 F= -.54583742E+03 E0= -.54583742E+03  d E =-.454360E-13

  free  energy   TOTEN  =      -545.83741854 eV
  energy  without entropy=     -545.83741854  energy(sigma->0) =     -545.83741854
```

With the second sampling of k, which measures the error of the first, it gave this.

```
   1 F= -.54615287E+03 E0= -.54615287E+03  d E =-.396240E-12
```

Its levels round the gap, in eV, were these.

```
 k-point     1 :       0.2300   -0.2300    0.2500
  band No.  band energies     occupation
     79      -0.7690      2.00000
     80      -0.5537      2.00000
     81      -0.3743      2.00000
     82      -0.2404      2.00000
     83      -0.1944      2.00000
     84       0.0182      2.00000
     85       3.3509      0.00000
     86       3.7419      0.00000
     87       3.8266      0.00000
     88       3.9036      0.00000
     89       4.0253      0.00000
     90       4.3327      0.00000
```

It printed this electrostatic potential at each atom, as an electron's energy in eV. Its atoms are H 1 to 48, Al 49 to 60, Cs 61 to 64 and Hg 65 to 68.

```
       1 -36.2976       2 -38.1934       3 -35.5517       4 -35.3269       5 -36.7041
       6 -36.7037       7 -36.6214       8 -36.6062       9 -36.6072      10 -36.5711
      11 -36.3139      12 -38.2068      13 -36.3233      14 -38.3999      15 -36.7076
      16 -35.3738      17 -35.5667      18 -36.7158      19 -36.5224      20 -36.5879
      21 -36.5827      22 -36.4484      23 -36.2557      24 -38.3942      25 -36.2976
      26 -38.1934      27 -35.5517      28 -35.3269      29 -36.7041      30 -36.7037
      31 -36.6214      32 -36.6062      33 -36.6072      34 -36.5711      35 -36.3140
      36 -38.2068      37 -36.3233      38 -38.3999      39 -36.7076      40 -35.3738
      41 -35.5667      42 -36.7158      43 -36.5224      44 -36.5879      45 -36.5828
      46 -36.4484      47 -36.2557      48 -38.3942      49 -81.4076      50 -81.3118
      51 -81.6740      52 -81.4404      53 -81.3359      54 -81.6807      55 -81.4076
      56 -81.3118      57 -81.6740      58 -81.4404      59 -81.3359      60 -81.6807
      61 -55.6312      62 -55.6461      63 -55.6312      64 -55.6461      65 -46.7474
      66 -46.5552      67 -46.7474      68 -46.5552
```

With these settings the largest force in the small cell was 0.055 eV/Å, so its atoms were relaxed again, which left 0.013 eV/Å on a 4×3×3 mesh. All the work on the small cell took 4 min of wall time on 60 CPU cores. The perfect supercell's energy is −545.8374 eV, or −8.0270 eV per atom, against −272.9935/34 = −8.0292 from the small cell on that mesh. Defects are compared with the perfect supercell, and the second sampling shows how much of that difference cancels.

A defect's formation energy is

E_f = E_defect − E_perfect + E_corr − Σ n_i μ_i + q (E_v + E_F),

where n_i atoms of element i are added from a reservoir at the chemical potential μ_i, q is the defect's charge, E_v is the top of the valence band, E_F is the Fermi level above it, and E_corr removes what the charge owes to the cell's finite size. The sections that follow find each term.

### The band edges and the screening

These are the small cell's levels, in eV, at the k-points that hold the valence band's top and the conduction band's bottom.

```
 k-point     1 :       0.0000    0.0000    0.0000
  band No.  band energies     occupation
     39      -1.0065      2.00000
     40      -0.8632      2.00000
     41      -0.6298      2.00000
     42       0.2669      2.00000
     43       3.3769      0.00000
     44       3.4508      0.00000
     45       4.3686      0.00000

 k-point    16 :       0.0000   -0.3333    0.3333
  band No.  band energies     occupation
     40      -0.4370      2.00000
     41      -0.3597      2.00000
     42       0.0535      2.00000
     43       3.2432      0.00000
     44       3.7614      0.00000
     45       3.9605      0.00000
     46       4.2571      0.00000
```

In the small cell the valence band's top is at 0.267 eV and the conduction band's bottom at 3.243 eV, from the cell's mean electrostatic potential. That is a gap of 2.98 eV, against 3.05 eV with the fuller PAW datasets and cutoff of the crystal's own relaxation.

A semilocal gap is too narrow, and it's mostly the edges that are wrong, while a localised level stays nearly put against the mean potential. So the edges were also calculated in HSE06, at the same geometry, and both functionals were given the same 2×2×1 mesh. Together the two took 45 s of wall time on 60 CPU cores.

r²SCAN+rVV10 gave these levels at the two edges.

```
 k-point     1 :       0.0000    0.0000    0.0000
  band No.  band energies     occupation
     39      -1.0088      2.00000
     40      -0.8662      2.00000
     41      -0.6361      2.00000
     42       0.2688      2.00000
     43       3.3787      0.00000
     44       3.4386      0.00000
     45       4.3697      0.00000

 k-point     3 :       0.0000    0.5000    0.0000
  band No.  band energies     occupation
     40      -0.6556      2.00000
     41      -0.4953      2.00000
     42       0.1649      2.00000
     43       3.1780      0.00000
     44       3.7567      0.00000
     45       3.8984      0.00000
     46       4.4690      0.00000
```

HSE06 gave these levels at the two edges.

```
 k-point     1 :       0.0000    0.0000    0.0000
  band No.  band energies     occupation
     39      -1.4080      2.00000
     40      -1.1372      2.00000
     41      -0.9870      2.00000
     42       0.0536      2.00000
     43       3.5526      0.00000
     44       3.5962      0.00000
     45       4.5653      0.00000

 k-point     3 :       0.0000    0.5000    0.0000
  band No.  band energies     occupation
     40      -1.0203      2.00000
     41      -0.8787      2.00000
     42       0.0424      2.00000
     43       3.3284      0.00000
     44       3.9972      0.00000
     45       4.0787      0.00000
     46       4.6761      0.00000
```

| Edge on that mesh | r²SCAN+rVV10 (eV) | HSE06 (eV) | Shift (eV) |
|---|---|---|---|
| Valence top | 0.269 | 0.054 | −0.215 |
| Conduction bottom | 3.178 | 3.328 | +0.150 |

With those shifts E_v = 0.267 + (−0.215) = 0.052 eV, and the gap is 3.243 + (0.150) − (0.052) = 3.34 eV. All Fermi levels and transition levels below are measured from this E_v. The defects' own energies stay those of r²SCAN+rVV10. Spin–orbit coupling is left out.

A charged defect is screened by both the electrons and the relaxed ions, so its correction needs the static permittivity.

The tensor is the one that DFT gave for this polymorph's dielectric response, and its principal values are 6.2, 8.3 and 10.3.

| Static permittivity | x | y | z |
|---|---|---|---|
| x | 10.30 | −0.16 | −0.02 |
| y | −0.16 | 8.27 | 0.14 |
| z | −0.02 | 0.14 | 6.18 |

### The chemical potentials

The potentials must add up to the crystal's energy, and mustn't be so high that another phase would grow instead. From the competing phases that the structure search had relaxed in its learned potential, those that bound this region were picked, with the pure elements, and calculated with the supercells' settings. Each takes the form that that potential puts lowest at 0 K, or a nearly equal one, so molecular elements are solids or lone molecules with no thermal energy. A phase whose cell had already been relaxed in DFT, for the crystal's stability, keeps that cell, and only its atoms move.

VASP's last line for each phase is this, with the cell that it's for.

```
Hg3             1 F= -.14716572E+03 E0= -.14716425E+03  d E =-.293838E-02
Al2H6           1 F= -.34372718E+02 E0= -.34372718E+02  d E =-.371285E-25
Cs1             1 F= -.24565724E+02 E0= -.24560810E+02  d E =-.982762E-02
H4              1 F= -.13595970E+02 E0= -.13595970E+02  d E =-.152886E-25
Al1             1 F= -.66671775E+01 E0= -.66661922E+01  d E =-.197075E-02
Cs3Hg33         1 F= -.16973043E+04 E0= -.16972943E+04  d E =-.199035E-01
H8Al2Cs2        1 F= -.93314812E+02 E0= -.93314812E+02  d E =-.165187E-11
```

A phase's energy is its E0 over its atoms, and its formation energy is that less the pure elements' in the same proportions. For the crystal that is −8.0292 − (0.0588 × (−24.5608) + 0.1765 × (−6.6662) + 0.0588 × (−49.0548) + 0.7059 × (−3.3990)) = −0.123 eV per atom.

| Phase | Space group | Energy (eV/atom) | Formation energy (eV/atom) | In the learned potential | Source |
|---|---|---|---|---|---|
| Hg | P-1 | −49.0548 | 0.000 | −0.010 | DFT |
| AlH₃ | R-3c | −4.2966 | −0.081 | −0.056 | DFT |
| Cs | Im-3m | −24.5608 | 0.000 | 0.000 | DFT |
| H | P6_3/mmc | −3.3990 | 0.000 | 0.000 | DFT |
| Al | Fm-3m | −6.6662 | 0.000 | 0.000 | DFT |
| CsHg₁₁ | Pm-3m | −47.1471 | −0.133 | −0.118 | DFT |
| CsAlH₄ | I4_1/amd | −7.7762 | −0.306 | −0.282 | DFT |
| CsAl₃HgH₁₂ | P1 | −8.0292 | −0.123 |  | DFT |

With these settings the crystal lies 23 meV per atom above a mixture of AlH₃, H, CsHg₁₁ and CsAlH₄, so no chemical potentials make it stable. A choice has to be made, and the one made here is to raise every other phase by those 23 meV per atom. The crystal then just touches that mixture, and the potentials can move only as far as the mixture's own can. This describes a metastable crystal that is kept from splitting, and a potential can exceed its pure element's by that much.

Writing Δμ for a potential less the pure element's, the crystal requires 0.0588 Δμ(Cs) + 0.1765 Δμ(Al) + 0.0588 Δμ(Hg) + 0.7059 Δμ(H) = −0.123 eV. The region's corners are these, in eV.

| Δμ(Cs) | Δμ(Al) | Δμ(Hg) | Phases that it touches |
|---|---|---|---|
| −1.49 | −0.30 | 0.02 | AlH₃, H, CsHg₁₁, CsAlH₄ |

So the neighbouring phases leave the potentials no room, and there is only one condition, fixed by those rival phases.

### Choosing each defect's site

The small cell has 34 distinct sites, and the widest corners of the atoms' Voronoi cells give 8 distinct voids. Its vectors are (5.822, 0.003, 0.002), (0.012, 7.869, −0.009) and (0.025, 1.405, 9.183) Å.

| Site | Fractional coordinates | In the small cell | Nearest atom (Å) |
|---|---|---|---|
| Cs1 | 0.002 0.019 0.465 | 1 |  |
| Cs2 | 0.497 0.527 0.461 | 1 |  |
| Al1 | 0.500 0.190 0.196 | 1 |  |
| Al2 | 0.001 0.943 0.968 | 1 |  |
| Al3 | 0.001 0.318 0.083 | 1 |  |
| Al4 | 0.000 0.690 0.194 | 1 |  |
| Al5 | 0.501 0.443 0.968 | 1 |  |
| Al6 | 0.500 0.817 0.080 | 1 |  |
| Hg1 | 0.996 0.359 0.698 | 1 |  |
| Hg2 | 0.501 0.115 0.721 | 1 |  |
| H1 | 0.500 0.415 0.161 | 1 |  |
| H2 | 0.264 0.684 0.715 | 1 |  |
| H3 | 0.500 0.174 0.376 | 1 |  |
| H4 | 0.003 0.970 0.790 | 1 |  |
| H5 | 0.201 0.199 0.191 | 1 |  |
| H6 | 0.800 0.199 0.191 | 1 |  |
| H7 | 0.000 0.467 0.205 | 1 |  |
| H8 | 0.299 0.936 0.979 | 1 |  |
| H9 | 0.702 0.936 0.979 | 1 |  |
| H10 | 0.001 0.164 0.970 | 1 |  |
| H11 | 0.501 0.216 0.008 | 1 |  |
| H12 | 0.220 0.771 0.725 | 1 |  |
| H13 | 0.999 0.915 0.161 | 1 |  |
| H14 | 0.781 0.697 0.689 | 1 |  |
| H15 | 0.299 0.699 0.189 | 1 |  |
| H16 | 0.499 0.452 0.791 | 1 |  |
| H17 | 0.999 0.674 0.375 | 1 |  |
| H18 | 0.701 0.699 0.189 | 1 |  |
| H19 | 0.500 0.966 0.204 | 1 |  |
| H20 | 0.799 0.435 0.979 | 1 |  |
| H21 | 0.202 0.435 0.979 | 1 |  |
| H22 | 0.502 0.664 0.966 | 1 |  |
| H23 | 0.001 0.718 0.005 | 1 |  |
| H24 | 0.708 0.774 0.698 | 1 |  |
| void 1 | 0.436 0.852 0.478 | 1 | 2.59 |
| void 2 | 0.144 0.324 0.449 | 1 | 2.52 |
| void 3 | 0.855 0.322 0.448 | 1 | 2.52 |
| void 4 | 0.648 0.819 0.435 | 1 | 2.44 |
| void 5 | 0.231 0.223 0.549 | 1 | 2.31 |
| void 6 | 0.443 0.934 0.550 | 1 | 2.31 |
| void 7 | 0.769 0.222 0.548 | 1 | 2.31 |
| void 8 | 0.348 0.799 0.406 | 1 | 2.3 |

Every vacancy, interstitial and antisite was first relaxed, shaken and neutral, in the potential PET-MAD, with the far atoms held, and the lowest site of each kind went on to DFT. Cations and anions were put on one another's sites only where their electronegativities are close. Such a potential knows no charge states, so a charged defect may prefer another site. The table gives the energy that it returned for each, in eV, with a star where the relaxation hadn't ended. The perfect supercell's was −235.309.

| Defect | Sites | Chosen |
|---|---|---|
| Cs vacancy | Cs1 −231.510*; Cs2 −231.468 | Cs1 |
| Cs interstitial | void 1 −236.649*; void 2 −236.049*; void 3 −236.123*; void 4 −236.468; void 5 −236.137*; void 6 −236.490*; void 7 −236.150*; void 8 −236.495* | void 1 |
| Cs-on-Al antisite | Al1 −228.558*; Al2 −229.342*; Al3 −228.733*; Al4 −228.875*; Al5 −229.546*; Al6 −229.220* | Al5 |
| Cs-on-Hg antisite | Hg1 −237.599; Hg2 −237.786 | Hg2 |
| Al vacancy | Al1 −227.778*; Al2 −227.788*; Al3 −227.493*; Al4 −227.648*; Al5 −227.967*; Al6 −227.488* | Al5 |
| Al interstitial | void 1 −237.322; void 2 −237.050; void 3 −237.052; void 4 −237.308; void 5 −237.138*; void 6 −237.202; void 7 −237.130*; void 8 −237.268 | void 1 |
| Al-on-Cs antisite | Cs1 −235.501*; Cs2 −234.853* | Cs1 |
| Al-on-Hg antisite | Hg1 −237.922; Hg2 −237.886 | Hg1 |
| Al-on-H antisite | H1 −233.459; H2 −235.311; H3 −232.735*; H4 −233.551*; H5 −233.544; H6 −233.474; H7 −232.954; H8 −233.894; H9 −233.899; H10 −234.239; H11 −234.107; H12 −235.326; H13 −233.526; H14 −235.286*; H15 −233.555*; H16 −233.647*; H17 −232.408; H18 −233.574*; H19 −233.078; H20 −233.952; H21 −233.939; H22 −233.530*; H23 −234.239; H24 −235.273 | H12 |
| Hg vacancy | Hg1 −234.909; Hg2 −234.910 | Hg2 |
| Hg interstitial | void 1 −234.934; void 2 −234.349; void 3 −234.367; void 4 −234.919*; void 5 −234.491*; void 6 −234.942; void 7 −234.538*; void 8 −234.922 | void 6 |
| Hg-on-Cs antisite | Cs1 −231.875; Cs2 −231.892 | Cs2 |
| Hg-on-Al antisite | Al1 −228.176; Al2 −228.014; Al3 −227.938; Al4 −228.080; Al5 −228.020; Al6 −227.956 | Al1 |
| Hg-on-H antisite | H1 −229.933; H2 −230.911; H3 −231.248; H4 −231.175*; H5 −229.715; H6 −229.759; H7 −230.805; H8 −230.532; H9 −230.568; H10 −230.531; H11 −230.766; H12 −231.047; H13 −229.888; H14 −230.818; H15 −229.500; H16 −231.512*; H17 −231.228; H18 −229.525; H19 −230.948; H20 −230.746; H21 −230.743; H22 −230.983; H23 −231.231; H24 −231.086* | H16 |
| H vacancy | H1 −231.456; H2 −230.694*; H3 −231.522; H4 −231.718; H5 −231.367*; H6 −231.456*; H7 −231.219*; H8 −231.655*; H9 −231.661*; H10 −231.349; H11 −231.445; H12 −230.587*; H13 −231.396; H14 −230.658*; H15 −231.158; H16 −231.737; H17 −231.418; H18 −231.152; H19 −231.361*; H20 −231.719*; H21 −231.737*; H22 −231.237; H23 −231.398; H24 −230.645* | H16 |
| H interstitial | void 1 −237.740*; void 2 −237.799*; void 3 −237.794*; void 4 −237.640*; void 5 −237.910*; void 6 −237.996*; void 7 −237.816*; void 8 −237.872* | void 6 |
| H-on-Al antisite | Al1 −230.304*; Al2 −230.098; Al3 −229.750; Al4 −230.082*; Al5 −230.740*; Al6 −230.815* | Al6 |
| H-on-Hg antisite | Hg1 −236.320; Hg2 −236.100* | Hg1 |

Together these 142 relaxations took 9 min of wall time on 60 CPU cores.

### How a charged supercell is read

A charged supercell has a neutralising background, and its charge meets its own images. The correction is that of Kumagai and Oba: the energy of a point charge's lattice in the permittivity above is taken away, and so is q times the constant by which the potential at the far atoms differs from that point charge's. The scatter about that constant, to which strain, shifted layers and any carrier held far from the defect also add, goes into the error bar. One thing is added to their method. A host atom whose potential misses the far atoms' median by over 1.5 V, and five times their median miss, has usually changed its charge or its bonds. So it and its nearest neighbours aren't counted among the far atoms.

Each defect's orbitals are measured from the perfect supercell's highest filled level, 0.018 eV, after aligning the two cells' mean potentials. Those well inside its gap, which ends at 3.33 eV on this scale, are listed, with the last filled and first empty ones. That highest level isn't E_v, since the supercell's one k-point misses the true band edges. In the same functional those lie at 0.25 and 3.23 eV on this scale. Atoms are numbered as in each supercell.

An orbital spans 1/Σw² atoms, where w are its shares in the atoms' spheres. The perfect supercell's highest filled and lowest empty orbitals span 12.2 and 6.6. A carrier counts as gone to a band if its orbital spans over 40% as many atoms as that band's, and lies no more than 0.35 eV into the gap from it. If the orbital closely resembles the band's own, twice that depth is allowed. An orbital that spans at most 12 atoms, and is centred within 3.2 Å of the defect, always counts as the defect's own. So does one that is mostly on a single ion, or whose band's edge is itself a level of single ions.

### The defects, one by one

Each energy's error bar adds these in quadrature, in this order: its change with the second sampling of k, the charge times the scatter of the far atoms' potentials, and the energy that the optimiser still expected to gain, or that of the last three steps where a large force was left. The sum goes up to the next 0.01 eV, unless it's within 0.003 eV of the one below, and is never under 0.01 eV. In VASP's lines F is the free energy and E0 the energy without smearing, which is the one used, and the count of steps starts again whenever the program did. Each defect's first charges were guessed from its ions' nominal charges or valence electrons, and go up to three steps towards neutral or just past it. The cheaper defects at least got a further charge where the last had a half-filled level or lost a carrier to a band, and some a second start where two charges had relaxed to different structures. A transition level's error bar is found in the same way, from the difference of its two states' changes with k and from their other parts, over the change of charge.

The nominal charges, +1 for Cs, +3 for Al, +2 for Hg and −1 for H, balance the formula and choose the charges and dopants that are tried. They needn't be the ions' real ones.

#### The Cs vacancy, on site Cs1

##### Charge +1

VASP printed this energy after each step of the relaxation, in eV, and then these last iterations.

```
   1 F= -.51591779E+03 E0= -.51591779E+03  d E =-.500402E-05  mag=     0.0062
   1 F= -.51659662E+03 E0= -.51659662E+03  d E =-.516597E+03  mag=    -0.0000
   2 F= -.51694627E+03 E0= -.51694627E+03  d E =-.516946E+03  mag=    -0.0000
   3 F= -.51720235E+03 E0= -.51720235E+03  d E =-.517202E+03  mag=     0.0000
   4 F= -.51738550E+03 E0= -.51738550E+03  d E =-.517385E+03  mag=     0.0000
   5 F= -.51755026E+03 E0= -.51755026E+03  d E =-.517550E+03  mag=    -0.0000
   6 F= -.51773863E+03 E0= -.51773863E+03  d E =-.517739E+03  mag=     0.0000
   7 F= -.51794284E+03 E0= -.51794284E+03  d E =-.517943E+03  mag=    -0.0000
   8 F= -.51806395E+03 E0= -.51806395E+03  d E =-.518064E+03  mag=     0.0000
   9 F= -.51811435E+03 E0= -.51811435E+03  d E =-.518114E+03  mag=    -0.0000
  10 F= -.51818055E+03 E0= -.51818055E+03  d E =-.518181E+03  mag=     0.0000
  11 F= -.51823694E+03 E0= -.51823694E+03  d E =-.518237E+03  mag=     0.0000
  12 F= -.51821575E+03 E0= -.51821575E+03  d E =-.518216E+03  mag=     0.0000
  13 F= -.51829178E+03 E0= -.51829178E+03  d E =-.518292E+03  mag=     0.0000
  14 F= -.51835726E+03 E0= -.51835726E+03  d E =-.518357E+03  mag=     0.0000
  15 F= -.51834837E+03 E0= -.51834837E+03  d E =-.518348E+03  mag=     0.0000
  16 F= -.51836819E+03 E0= -.51836819E+03  d E =-.518368E+03  mag=     0.0000
  17 F= -.51836455E+03 E0= -.51836455E+03  d E =-.518365E+03  mag=     0.0000
  18 F= -.51838271E+03 E0= -.51838271E+03  d E =-.518383E+03  mag=     0.0000
  19 F= -.51838262E+03 E0= -.51838262E+03  d E =-.518383E+03  mag=     0.0000
  20 F= -.51838695E+03 E0= -.51838695E+03  d E =-.518387E+03  mag=    -0.0000
   1 F= -.51838797E+03 E0= -.51838797E+03  d E =-.914745E-26  mag=    -0.0000

       N       E                     dE             d eps       ncg     rms          rms(c)
DAV:   1    -0.518538444973E+03   -0.51854E+03   -0.75685E+00   376   0.804E+00    0.210E+00
DAV:   2    -0.518411713153E+03    0.12673E+00   -0.34953E-01   368   0.213E+00    0.125E+00
DAV:   3    -0.518384875342E+03    0.26838E-01   -0.17103E-01   376   0.127E+00    0.541E-01
DAV:   4    -0.518388167874E+03   -0.32925E-02   -0.37096E-02   400   0.600E-01    0.271E-01
DAV:   5    -0.518388000161E+03    0.16771E-03   -0.11871E-03   416   0.142E-01    0.838E-02
DAV:   6    -0.518387974486E+03    0.25675E-04   -0.43223E-04   288   0.716E-02
   1 F= -.51838797E+03 E0= -.51838797E+03  d E =-.914745E-26  mag=    -0.0000

  free  energy   TOTEN  =      -518.38797449 eV
  energy  without entropy=     -518.38797449  energy(sigma->0) =     -518.38797449
```

It has 2 holes more than the nominal charges would give. It started from the perfect crystal's positions, with the bonds round one or two ions bent to hold the extra charge, slightly shaken. In 22 steps F fell by 2.47 eV, E0 ended at −518.3880 eV, and the largest force ended at 0.100 eV/Å. The cell's moment is 0.00 μB. The relaxation and the second sampling of k took 13 min of wall time on 16 CPU cores.

Its atoms are H 1 to 48, Al 49 to 60, Cs 61 to 63 and Hg 64 to 67. These are the relaxed atoms nearest to the defect, and any others that moved far or hold much spin, with the moments that VASP found in their spheres.

| Atom | From the defect (Å) | Offset x, y, z (Å) | Moved (Å) | Moment (μB) |
|---|---|---|---|---|
| Hg66 | 2.24 | 0.06 1.14 1.93 | 1.90 | 0.00 |
| H5 | 2.85 | 1.17 1.02 −2.39 | 0.13 | 0.00 |
| H30 | 2.86 | −1.20 1.03 −2.38 | 0.14 | 0.00 |
| H17 | 2.99 | −0.04 −2.84 −0.93 | 0.11 | 0.00 |
| H36 | 3.07 | 1.26 −1.73 2.20 | 0.22 | 0.00 |
| H28 | 3.08 | 0.01 −0.35 3.06 | 0.40 | 0.00 |
| H24 | 3.11 | −1.75 −1.58 2.02 | 0.14 | 0.00 |
| H13 | 3.13 | −0.03 −1.22 −2.89 | 0.11 | 0.00 |
| H14 | 3.26 | −1.32 −2.19 2.02 | 0.07 | 0.00 |
| H3 | 3.35 | 3.07 1.10 −0.74 | 0.20 | 0.00 |
| H27 | 3.37 | −3.10 1.10 −0.74 | 0.19 | 0.00 |
| H26 | 3.67 | 1.54 −2.42 2.29 | 0.12 | 0.00 |
| Al51 | 3.79 | −0.01 1.78 −3.35 | 0.16 | 0.00 |
| Al49 | 3.85 | 2.90 0.92 −2.36 | 0.11 | 0.00 |
| Hg67 | 4.07 | −2.27 2.30 2.47 | 1.42 | 0.00 |
| Hg65 | 4.15 | 2.39 2.27 2.52 | 1.34 | 0.00 |
| Cs63 | 4.49 | 2.72 −3.57 −0.18 | 0.38 | 0.00 |
| Cs61 | 4.58 | −2.81 −3.61 −0.20 | 0.35 | 0.00 |
| H16 | 5.71 | −2.64 −4.02 3.08 | 0.31 | 0.00 |

These pairs are much closer than any of their kind in the perfect crystal: Hg–Hg at 2.66 Å and Hg–Hg at 2.66 Å.

VASP's levels round the last filled one were these, in eV. The second spin's were the same.

```
 spin component 1
 k-point     1 :       0.2300   -0.2300    0.2500
  band No.  band energies     occupation
     74      -1.1907      1.00000
     75      -1.0120      1.00000
     76      -0.8301      1.00000
     77      -0.6363      1.00000
     78      -0.4359      1.00000
     79      -0.3826      1.00000
     80       1.8090      0.00000
     81       2.9436      0.00000
     82       3.0299      0.00000
     83       3.6108      0.00000
     84       3.8227      0.00000
     85       3.9376      0.00000
```

The mean potential at the atoms differs from the perfect cell's so that +0.458 eV is added to each, and the perfect cell's highest filled level, 0.018 eV, is taken away. The shares are from VASP's projections on the atoms.

| Band | Level (eV) | Filling | Atoms spanned | Largest shares |
|---|---|---|---|---|
| 79 | 0.06 | 1.00 | 9.7 | Hg65 19%, Hg67 17%, Hg66 12% |
| 80 | 2.25 | 0.00 | 5.3 | Hg66 29%, Hg65 23%, Hg67 22% |

VASP's potentials at the atoms were these, in eV.

```
       1 -36.8948       2 -38.5405       3 -35.6702       4 -35.6474       5 -36.8481
       6 -36.8936       7 -36.7978       8 -36.7779       9 -37.1361      10 -37.0518
      11 -36.7786      12 -38.5561      13 -36.4611      14 -38.4698      15 -36.9443
      16 -37.5946      17 -35.5848      18 -37.1256      19 -36.8882      20 -36.9724
      21 -36.9879      22 -37.0106      23 -36.7422      24 -38.4381      25 -36.8967
      26 -38.4093      27 -35.6696      28 -37.3590      29 -36.9019      30 -36.8444
      31 -36.9723      32 -37.1497      33 -36.7825      34 -36.8428      35 -36.7940
      36 -38.3749      37 -36.8817      38 -38.6844      39 -37.1088      40 -37.6578
      41 -35.8988      42 -36.9481      43 -36.9111      44 -37.0055      45 -36.9777
      46 -37.0030      47 -36.4144      48 -38.6789      49 -81.7381      50 -81.5763
      51 -81.9935      52 -81.5774      53 -82.0475      54 -82.0572      55 -81.7451
      56 -81.9318      57 -82.1106      58 -81.7623      59 -82.0581      60 -82.0450
      61 -55.7815      62 -55.7197      63 -55.7958      64 -47.1457      65 -48.0026
      66 -47.9866      67 -48.0276
```

H40, 5.7 Å away, lies 1.9 V from the far atoms' median. So the alignment leaves out H40 and Al59. H16, 5.7 Å away, lies 1.8 V from the far atoms' median. So the alignment leaves out H16 and Al53.

The point-charge model gives +0.268 eV for the images. Beyond 4.89 Å the 32 remaining far atoms' potentials differ from the model's by +0.454 V, with a scatter of 0.144 V. So E_corr = 0.268 − (+1)(0.454) = −0.186 eV.

E_defect − E_perfect = −518.3880 − (−545.8374) = 27.449 eV.

With the second sampling of k the same atoms gave this.

```
   1 F= -.51862692E+03 E0= -.51862692E+03  d E =-.593967E-13  mag=    -0.0000
```

There the difference is −518.6269 − (−546.1529) = 27.526 eV. The error bar is √(0.077² + 0.144² + 0.005²), which is rounded to 0.17 eV.

Against the pure elements, with E_F = 0, E_f = 27.449 + (−0.186) + (−24.561) + (+1)(0.052) = 2.75 ± 0.17 eV. It becomes 2.75 + (−1.49) = 1.27 eV when fixed by the rival phases.

##### Charge 0

VASP printed this energy after each step of the relaxation, in eV, and then these last iterations.

```
   1 F= -.51705508E+03 E0= -.51705508E+03  d E =-.180111E-19  mag=     1.0000
   1 F= -.51724099E+03 E0= -.51724099E+03  d E =-.517241E+03  mag=     1.0000
   2 F= -.51745247E+03 E0= -.51745247E+03  d E =-.517452E+03  mag=     1.0000
   3 F= -.51750966E+03 E0= -.51750966E+03  d E =-.517510E+03  mag=     1.0000
   4 F= -.51754853E+03 E0= -.51754853E+03  d E =-.517549E+03  mag=     1.0000
   5 F= -.51755768E+03 E0= -.51755768E+03  d E =-.517558E+03  mag=     1.0000
   6 F= -.51756609E+03 E0= -.51756609E+03  d E =-.517566E+03  mag=     1.0000
   7 F= -.51757599E+03 E0= -.51757599E+03  d E =-.517576E+03  mag=     1.0000
   8 F= -.51757950E+03 E0= -.51757950E+03  d E =-.517580E+03  mag=     1.0000
   9 F= -.51758143E+03 E0= -.51758143E+03  d E =-.517581E+03  mag=     1.0000
  10 F= -.51758290E+03 E0= -.51758290E+03  d E =-.517583E+03  mag=     1.0000
  11 F= -.51758042E+03 E0= -.51758042E+03  d E =-.517580E+03  mag=     1.0000
  12 F= -.51758433E+03 E0= -.51758433E+03  d E =-.517584E+03  mag=     1.0000
  13 F= -.51756838E+03 E0= -.51756838E+03  d E =-.517568E+03  mag=     1.0000
  14 F= -.51758668E+03 E0= -.51758668E+03  d E =-.517587E+03  mag=     1.0000
  15 F= -.51758717E+03 E0= -.51758717E+03  d E =-.517587E+03  mag=     1.0000
  16 F= -.51756505E+03 E0= -.51756505E+03  d E =-.517565E+03  mag=     1.0000
   1 F= -.51758716E+03 E0= -.51758716E+03  d E =-.191015E-34  mag=     1.0000

       N       E                     dE             d eps       ncg     rms          rms(c)
...
DAV:   6    -0.517556045020E+03   -0.87527E-02   -0.56000E-02   384   0.908E-01    0.784E-01
DAV:   7    -0.517572537323E+03   -0.16492E-01   -0.27707E-02   380   0.582E-01    0.187E-01
DAV:   8    -0.517583817601E+03   -0.11280E-01   -0.12546E-02   384   0.349E-01    0.940E-02
DAV:   9    -0.517586292157E+03   -0.24746E-02   -0.24245E-03   400   0.151E-01    0.520E-02
DAV:  10    -0.517587071657E+03   -0.77950E-03   -0.96559E-04   352   0.969E-02    0.247E-02
DAV:  11    -0.517587157677E+03   -0.86020E-04   -0.99640E-05   240   0.352E-02
   1 F= -.51758716E+03 E0= -.51758716E+03  d E =-.191015E-34  mag=     1.0000

  free  energy   TOTEN  =      -517.58715768 eV
  energy  without entropy=     -517.58715768  energy(sigma->0) =     -517.58715768
```

It has 1 hole more than the nominal charges would give. It started from PET-MAD's structure, with the bonds round one or two ions bent to hold the extra charge, slightly shaken. In 18 steps F fell by 0.53 eV, E0 ended at −517.5872 eV, and the largest force ended at 0.077 eV/Å. The cell's moment is 1.00 μB. The relaxation and the second sampling of k took 9 min of wall time on 16 CPU cores.

Its atoms are H 1 to 48, Al 49 to 60, Cs 61 to 63 and Hg 64 to 67. These are the relaxed atoms nearest to the defect, and any others that moved far or hold much spin, with the moments that VASP found in their spheres.

| Atom | From the defect (Å) | Offset x, y, z (Å) | Moved (Å) | Moment (μB) |
|---|---|---|---|---|
| Hg66 | 2.30 | −0.11 1.38 1.83 | 1.68 | 0.20 |
| H24 | 2.84 | −1.59 −1.49 1.81 | 0.37 | 0.00 |
| H5 | 2.88 | 1.18 1.04 −2.41 | 0.10 | 0.00 |
| H30 | 2.89 | −1.20 1.04 −2.41 | 0.11 | 0.00 |
| H36 | 2.89 | 1.34 −1.60 2.00 | 0.39 | 0.00 |
| H17 | 3.04 | −0.04 −2.93 −0.81 | 0.08 | 0.00 |
| H28 | 3.04 | −0.01 −0.17 3.04 | 0.22 | 0.04 |
| H13 | 3.04 | −0.04 −1.25 −2.77 | 0.02 | 0.00 |
| H3 | 3.36 | 3.07 1.12 −0.80 | 0.18 | 0.00 |
| H27 | 3.38 | −3.10 1.09 −0.80 | 0.17 | 0.00 |
| H14 | 3.53 | −1.77 −2.09 2.24 | 0.54 | 0.00 |
| H26 | 3.60 | 1.75 −2.16 2.28 | 0.27 | 0.00 |
| Al51 | 3.83 | −0.01 1.79 −3.39 | 0.12 | 0.00 |
| Al52 | 3.85 | −0.02 −2.96 −2.46 | 0.03 | 0.00 |
| Hg67 | 4.11 | −3.02 1.32 2.46 | 0.32 | 0.11 |

These pairs are much closer than any of their kind in the perfect crystal: Hg–Hg at 2.97 Å.

VASP's levels round the last filled one were these, in eV.

```
 spin component 1
 k-point     1 :       0.2300   -0.2300    0.2500
  band No.  band energies     occupation
     75      -1.1051      1.00000
     76      -0.8501      1.00000
     77      -0.7152      1.00000
     78      -0.5363      1.00000
     79      -0.5162      1.00000
     80       0.1069      1.00000
     81       2.5900      0.00000
     82       3.2162      0.00000
     83       3.6226      0.00000
     84       3.6994      0.00000
     85       3.9335      0.00000
     86       4.1094      0.00000
 spin component 2
 k-point     1 :       0.2300   -0.2300    0.2500
  band No.  band energies     occupation
     74      -1.2195      1.00000
     75      -1.0592      1.00000
     76      -0.7838      1.00000
     77      -0.6230      1.00000
     78      -0.5035      1.00000
     79      -0.4273      1.00000
     80       0.6025      0.00000
     81       2.6974      0.00000
     82       3.3363      0.00000
     83       3.6628      0.00000
     84       3.7557      0.00000
     85       3.9993      0.00000
```

The mean potential at the atoms differs from the perfect cell's so that +0.382 eV is added to each, and the perfect cell's highest filled level, 0.018 eV, is taken away. The shares are from VASP's projections on the atoms.

| Spin | Band | Level (eV) | Filling | Atoms spanned | Largest shares |
|---|---|---|---|---|---|
| up | 80 | 0.47 | 1.00 | 5.7 | Hg66 27%, Hg67 23%, Hg65 19% |
| up | 81 | 2.95 | 0.00 | 5.1 | Hg66 25%, Hg67 23%, Hg65 23% |
| down | 79 | −0.06 | 1.00 | 19.1 | Hg64 15%, H28 7%, H17 6% |
| down | 80 | 0.97 | 0.00 | 4.9 | Hg66 37%, Hg67 20%, Hg65 16% |
| down | 81 | 3.06 | 0.00 | 5.5 | Hg66 23%, Hg65 22%, Hg67 22% |

E_defect − E_perfect = −517.5872 − (−545.8374) = 28.250 eV.

With the second sampling of k the same atoms gave this.

```
   1 F= -.51788040E+03 E0= -.51788040E+03  d E =-.721870E-20  mag=     1.0000
```

There the difference is −517.8804 − (−546.1529) = 28.272 eV. The error bar is √(0.022² + 0.002²), which is rounded to 0.02 eV.

Against the pure elements, with E_F = 0, E_f = 28.250 + (−24.561) = 3.69 ± 0.02 eV. It becomes 3.69 + (−1.49) = 2.20 eV when fixed by the rival phases.

Another start, from the atoms of charge −1, ended at nearly the same energy, in 11 min of wall time on 16 CPU cores.

```
1 F= -.51758350E+03 E0= -.51758350E+03  d E =-.120941E-15  mag=     1.0000
```

##### Charge −1

VASP printed this energy after each step of the relaxation, in eV, and then these last iterations.

```
   1 F= -.51725904E+03 E0= -.51725904E+03  d E =-.894126E-22
   1 F= -.51724058E+03 E0= -.51724058E+03  d E =-.517241E+03
   2 F= -.51738960E+03 E0= -.51738960E+03  d E =-.517390E+03
   3 F= -.51739929E+03 E0= -.51739929E+03  d E =-.517399E+03
   4 F= -.51741717E+03 E0= -.51741717E+03  d E =-.517417E+03
   5 F= -.51742554E+03 E0= -.51742554E+03  d E =-.517426E+03
   6 F= -.51743215E+03 E0= -.51743215E+03  d E =-.517432E+03
   7 F= -.51743695E+03 E0= -.51743695E+03  d E =-.517437E+03
   8 F= -.51744001E+03 E0= -.51744001E+03  d E =-.517440E+03
   9 F= -.51744198E+03 E0= -.51744198E+03  d E =-.517442E+03
  10 F= -.51744290E+03 E0= -.51744290E+03  d E =-.517443E+03
  11 F= -.51744267E+03 E0= -.51744267E+03  d E =-.517443E+03
  12 F= -.51744333E+03 E0= -.51744333E+03  d E =-.517443E+03
  13 F= -.51742620E+03 E0= -.51742620E+03  d E =-.517426E+03
  14 F= -.51744504E+03 E0= -.51744504E+03  d E =-.517445E+03
  15 F= -.51744517E+03 E0= -.51744517E+03  d E =-.517445E+03
   1 F= -.51744312E+03 E0= -.51744312E+03  d E =-.636479E-26

       N       E                     dE             d eps       ncg     rms          rms(c)
DAV:   1    -0.518252830174E+03   -0.51825E+03   -0.71953E+01   188   0.221E+01    0.748E+00
DAV:   2    -0.517432465314E+03    0.82036E+00   -0.24133E+00   188   0.530E+00    0.425E+00
DAV:   3    -0.517427390445E+03    0.50749E-02   -0.50048E-01   188   0.250E+00    0.214E+00
DAV:   4    -0.517442422977E+03   -0.15033E-01   -0.91241E-02   200   0.113E+00    0.386E-01
DAV:   5    -0.517443163129E+03   -0.74015E-03   -0.11480E-02   208   0.369E-01    0.213E-01
DAV:   6    -0.517443115983E+03    0.47146E-04   -0.73837E-04   200   0.993E-02
   1 F= -.51744312E+03 E0= -.51744312E+03  d E =-.636479E-26

  free  energy   TOTEN  =      -517.44311598 eV
  energy  without entropy=     -517.44311598  energy(sigma->0) =     -517.44311598
```

At this charge every ion could keep its nominal one. It started from the perfect crystal's positions, slightly shaken. In 17 steps F fell by 0.18 eV, E0 ended at −517.4431 eV, and the largest force ended at 0.072 eV/Å. Its electrons are even in number, and this run had no unpaired spins. The relaxation and the second sampling of k took 7 min of wall time on 16 CPU cores.

Its atoms are H 1 to 48, Al 49 to 60, Cs 61 to 63 and Hg 64 to 67. These are the relaxed atoms nearest to the defect, and any others that moved far.

| Atom | From the defect (Å) | Offset x, y, z (Å) | Moved (Å) |
|---|---|---|---|
| H5 | 2.89 | 1.16 1.06 −2.43 | 0.09 |
| H30 | 2.91 | −1.20 1.06 −2.43 | 0.09 |
| H24 | 2.99 | −1.59 −1.57 1.99 | 0.20 |
| H28 | 2.99 | 0.01 0.05 2.99 | 0.01 |
| H36 | 3.00 | 1.24 −1.59 2.22 | 0.17 |
| H17 | 3.01 | −0.03 −2.90 −0.80 | 0.06 |
| H13 | 3.03 | −0.03 −1.23 −2.77 | 0.02 |
| H14 | 3.22 | −1.22 −2.22 1.98 | 0.11 |
| Hg66 | 3.27 | −0.02 2.64 1.94 | 0.46 |
| H3 | 3.34 | 3.03 1.14 −0.80 | 0.15 |
| H27 | 3.37 | −3.07 1.14 −0.80 | 0.15 |
| H26 | 3.57 | 1.51 −2.29 2.28 | 0.02 |
| Hg65 | 3.71 | 2.80 0.99 2.23 | 0.16 |
| Hg67 | 3.76 | −2.83 1.00 2.26 | 0.12 |

VASP's levels round the last filled one were these, in eV.

```
 k-point     1 :       0.2300   -0.2300    0.2500
  band No.  band energies     occupation
     75      -1.1523      2.00000
     76      -0.8826      2.00000
     77      -0.6780      2.00000
     78      -0.5473      2.00000
     79      -0.5162      2.00000
     80      -0.2830      2.00000
     81       2.9653      0.00000
     82       3.3684      0.00000
     83       3.4298      0.00000
     84       3.5765      0.00000
     85       3.8123      0.00000
     86       4.0262      0.00000
```

The mean potential at the atoms differs from the perfect cell's so that +0.370 eV is added to each, and the perfect cell's highest filled level, 0.018 eV, is taken away. The shares are from VASP's projections on the atoms.

| Band | Level (eV) | Filling | Atoms spanned | Largest shares |
|---|---|---|---|---|
| 80 | 0.07 | 1.00 | 9 | Hg67 20%, Hg65 18%, Hg66 16% |
| 81 | 3.32 | 0.00 | 5.9 | Hg66 25%, Hg65 19%, Hg67 19% |

VASP's potentials at the atoms were these, in eV.

```
       1 -36.6910       2 -38.6894       3 -35.8379       4 -35.7321       5 -36.9610
       6 -37.0173       7 -36.9214       8 -37.0244       9 -37.0489      10 -36.9567
      11 -36.6870      12 -38.7021      13 -36.5955      14 -38.5077      15 -37.1626
      16 -35.7569      17 -35.7579      18 -37.1261      19 -36.8987      20 -36.9279
      21 -36.9275      22 -36.8420      23 -36.7035      24 -38.4914      25 -36.6832
      26 -38.3849      27 -35.8313      28 -35.6503      29 -37.0110      30 -36.9558
      31 -37.0439      32 -37.0457      33 -37.0204      34 -36.9733      35 -36.6710
      36 -38.3594      37 -36.8089      38 -38.8826      39 -37.1144      40 -35.7631
      41 -36.0299      42 -37.1672      43 -36.9009      44 -36.9392      45 -36.9282
      46 -36.8470      47 -36.6178      48 -38.8840      49 -81.7652      50 -81.6986
      51 -82.0645      52 -81.7695      53 -81.7316      54 -82.1052      55 -81.7593
      56 -81.7055      57 -82.0142      58 -81.8971      59 -81.7365      60 -82.1035
      61 -56.0735      62 -56.1332      63 -56.0735      64 -47.1624      65 -46.9249
      66 -47.0945      67 -46.9133
```

The point-charge model gives +0.268 eV for the images. Beyond 4.89 Å the 37 far atoms' potentials differ from the model's by +0.303 V, with a scatter of 0.070 V. So E_corr = 0.268 − (−1)(0.303) = +0.571 eV.

E_defect − E_perfect = −517.4431 − (−545.8374) = 28.394 eV.

With the second sampling of k the same atoms gave this.

```
   1 F= -.51780051E+03 E0= -.51780051E+03  d E =-.446332E-27
```

There the difference is −517.8005 − (−546.1529) = 28.352 eV. The error bar is √(0.042² + 0.070² + 0.003²), which is rounded to 0.08 eV.

Against the pure elements, with E_F = 0, E_f = 28.394 + (0.571) + (−24.561) + (−1)(0.052) = 4.35 ± 0.08 eV. It becomes 4.35 + (−1.49) = 2.86 eV when fixed by the rival phases.

Another start, from the atoms of charge 0, ended at nearly the same energy, in 5 min of wall time on 16 CPU cores.

```
1 F= -.51743702E+03 E0= -.51743702E+03  d E =-.457483E-20
```

##### Its transition levels

Its lowest states cross where E_F = (4.35 − (2.75))/2 = 0.80 eV, from +1 to −1.

#### The Cs interstitial, from void 1

##### Charge +1

VASP printed this energy after each step of the relaxation, in eV, and then these last iterations.

```
   1 F= -.57282157E+03 E0= -.57282157E+03  d E =-.417744E-11
   1 F= -.57294481E+03 E0= -.57294481E+03  d E =-.572945E+03
   2 F= -.57310231E+03 E0= -.57310231E+03  d E =-.573102E+03
   3 F= -.57312958E+03 E0= -.57312958E+03  d E =-.573130E+03
   4 F= -.57316237E+03 E0= -.57316237E+03  d E =-.573162E+03
   5 F= -.57317636E+03 E0= -.57317636E+03  d E =-.573176E+03
   6 F= -.57319084E+03 E0= -.57319084E+03  d E =-.573191E+03
   7 F= -.57319762E+03 E0= -.57319762E+03  d E =-.573198E+03
   8 F= -.57320365E+03 E0= -.57320365E+03  d E =-.573204E+03
   9 F= -.57320795E+03 E0= -.57320795E+03  d E =-.573208E+03
  10 F= -.57321192E+03 E0= -.57321192E+03  d E =-.573212E+03
  11 F= -.57321637E+03 E0= -.57321637E+03  d E =-.573216E+03
  12 F= -.57322147E+03 E0= -.57322147E+03  d E =-.573221E+03
  13 F= -.57323122E+03 E0= -.57323122E+03  d E =-.573231E+03
  14 F= -.57324689E+03 E0= -.57324689E+03  d E =-.573247E+03
  15 F= -.57325885E+03 E0= -.57325885E+03  d E =-.573259E+03
  16 F= -.57329228E+03 E0= -.57329228E+03  d E =-.573292E+03
  17 F= -.57333995E+03 E0= -.57333995E+03  d E =-.573340E+03
  18 F= -.57342878E+03 E0= -.57342878E+03  d E =-.573429E+03
  19 F= -.57347933E+03 E0= -.57347933E+03  d E =-.573479E+03
  20 F= -.57349262E+03 E0= -.57349262E+03  d E =-.573493E+03
  21 F= -.57356981E+03 E0= -.57356981E+03  d E =-.573570E+03
  22 F= -.57358862E+03 E0= -.57358862E+03  d E =-.573589E+03
  23 F= -.57360951E+03 E0= -.57360951E+03  d E =-.573610E+03
  24 F= -.57362354E+03 E0= -.57362354E+03  d E =-.573624E+03
  25 F= -.57363542E+03 E0= -.57363542E+03  d E =-.573635E+03
  26 F= -.57364082E+03 E0= -.57364082E+03  d E =-.573641E+03
  27 F= -.57364422E+03 E0= -.57364422E+03  d E =-.573644E+03
  28 F= -.57364657E+03 E0= -.57364657E+03  d E =-.573647E+03
   1 F= -.57364812E+03 E0= -.57364812E+03  d E =-.113143E-15

       N       E                     dE             d eps       ncg     rms          rms(c)
DAV:   1    -0.573840613091E+03   -0.57384E+03   -0.11277E+01   212   0.927E+00    0.249E+00
DAV:   2    -0.573672207878E+03    0.16841E+00   -0.46221E-01   208   0.217E+00    0.148E+00
DAV:   3    -0.573643886361E+03    0.28322E-01   -0.20270E-01   212   0.140E+00    0.589E-01
DAV:   4    -0.573648324073E+03   -0.44377E-02   -0.45545E-02   224   0.629E-01    0.267E-01
DAV:   5    -0.573648149422E+03    0.17465E-03   -0.19534E-03   224   0.145E-01    0.104E-01
DAV:   6    -0.573648117675E+03    0.31746E-04   -0.35749E-04   160   0.619E-02
   1 F= -.57364812E+03 E0= -.57364812E+03  d E =-.113143E-15

  free  energy   TOTEN  =      -573.64811768 eV
  energy  without entropy=     -573.64811768  energy(sigma->0) =     -573.64811768
```

At this charge every ion could keep its nominal one. It started from PET-MAD's structure, slightly shaken. In 30 steps F fell by 0.83 eV, E0 ended at −573.6481 eV, and the largest force ended at 0.110 eV/Å. Its electrons are even in number, and this run had no unpaired spins. The relaxation and the second sampling of k took 6 min of wall time on 16 CPU cores.

Its atoms are H 1 to 48, Al 49 to 60, Cs 61 to 65 and Hg 66 to 69. These are the relaxed atoms nearest to the defect, and any others that moved far.

| Atom | From the defect (Å) | Offset x, y, z (Å) | Moved (Å) |
|---|---|---|---|
| Cs65 (the defect's) | 0.00 | 0.00 0.00 0.00 |  |
| H4 | 2.70 | −1.34 2.25 0.68 | 0.20 |
| H16 | 2.78 | 1.85 −1.96 0.69 | 0.19 |
| H22 | 2.86 | 1.73 −0.07 2.28 | 0.06 |
| H47 | 2.89 | −1.26 0.49 2.55 | 0.08 |
| H2 | 2.94 | −2.92 −0.10 −0.25 | 3.23 |
| H21 | 2.95 | 0.02 −1.86 2.28 | 0.12 |
| H12 | 2.98 | −2.93 0.50 0.20 | 2.99 |
| H14 | 3.09 | 3.08 −0.20 −0.19 | 0.26 |
| H8 | 3.11 | 0.48 2.05 2.30 | 0.10 |
| H24 | 3.21 | 3.16 0.54 −0.07 | 0.33 |
| H41 | 3.37 | −1.20 −0.62 −3.09 | 0.20 |
| Al53 | 3.46 | 1.79 −1.83 2.33 | 0.13 |
| Al50 | 3.49 | −1.28 2.27 2.32 | 0.15 |
| Hg68 | 3.50 | −1.39 −3.19 −0.31 | 0.44 |
| Cs63 | 3.74 | −1.25 2.50 −2.49 | 0.46 |
| H38 | 4.23 | −3.43 0.60 −2.40 | 2.42 |
| H48 | 4.76 | −3.90 1.18 −2.46 | 2.55 |

These pairs are much closer than any of their kind in the perfect crystal: Cs–Cs at 3.70 Å and Cs–Cs at 3.74 Å.

VASP's levels round the last filled one were these, in eV.

```
 k-point     1 :       0.2300   -0.2300    0.2500
  band No.  band energies     occupation
     83      -0.4575      2.00000
     84      -0.2277      2.00000
     85      -0.0659      2.00000
     86       0.0440      2.00000
     87       0.1294      2.00000
     88       0.4089      2.00000
     89       3.4954      0.00000
     90       3.9510      0.00000
     91       4.1879      0.00000
     92       4.3096      0.00000
     93       4.4261      0.00000
     94       4.5929      0.00000
```

The mean potential at the atoms differs from the perfect cell's so that −0.301 eV is added to each, and the perfect cell's highest filled level, 0.018 eV, is taken away. The shares are from VASP's projections on the atoms.

| Band | Level (eV) | Filling | Atoms spanned | Largest shares |
|---|---|---|---|---|
| 88 | 0.09 | 1.00 | 8.3 | Hg67 20%, Hg69 19%, Hg68 16% |
| 89 | 3.18 | 0.00 | 5.7 | Hg68 29%, Hg69 23%, Hg67 15% |

VASP's potentials at the atoms were these, in eV.

```
       1 -36.0336       2 -38.0955       3 -35.2846       4 -35.1467       5 -36.4509
       6 -36.3794       7 -36.3379       8 -36.2624       9 -36.2682      10 -36.2881
      11 -36.0235      12 -38.0927      13 -36.1527      14 -38.0793      15 -36.3430
      16 -35.2319      17 -35.2398      18 -36.3841      19 -36.2348      20 -36.4264
      21 -36.3466      22 -36.2762      23 -35.8475      24 -38.0778      25 -36.0524
      26 -37.6975      27 -35.2232      28 -35.0280      29 -36.3265      30 -36.2997
      31 -36.2177      32 -36.2684      33 -36.3064      34 -36.2930      35 -36.0901
      36 -37.6982      37 -35.9436      38 -38.5069      39 -36.4117      40 -35.0789
      41 -35.2010      42 -36.3142      43 -36.3116      44 -36.1967      45 -36.1752
      46 -36.1289      47 -36.0703      48 -38.4943      49 -81.0103      50 -81.0309
      51 -81.3141      52 -81.1347      53 -81.0221      54 -81.2945      55 -81.0561
      56 -80.9474      57 -81.3581      58 -81.1409      59 -80.9861      60 -81.3826
      61 -55.1773      62 -55.3604      63 -55.2932      64 -55.0981      65 -55.2419
      66 -46.2512      67 -46.1218      68 -46.5733      69 -46.3341
```

The point-charge model gives +0.268 eV for the images. Beyond 4.89 Å the 32 far atoms' potentials differ from the model's by −0.269 V, with a scatter of 0.099 V. So E_corr = 0.268 − (+1)(−0.269) = +0.537 eV.

E_defect − E_perfect = −573.6481 − (−545.8374) = −27.811 eV.

With the second sampling of k the same atoms gave this.

```
   1 F= -.57406978E+03 E0= -.57406978E+03  d E =-.103189E-18
```

There the difference is −574.0698 − (−546.1529) = −27.917 eV. The error bar is √(0.106² + 0.099² + 0.007²), which is rounded to 0.15 eV.

Against the pure elements, with E_F = 0, E_f = −27.811 + (0.537) − (−24.561) + (+1)(0.052) = −2.66 ± 0.15 eV. It becomes −2.66 − (−1.49) = −1.17 eV when fixed by the rival phases.

##### Charge 0

VASP printed this energy after each step of the relaxation, in eV, and then these last iterations.

```
   1 F= -.56921955E+03 E0= -.56921955E+03  d E =-.173483E-31  mag=     1.0005
   1 F= -.56946831E+03 E0= -.56946831E+03  d E =-.569468E+03  mag=     1.0000
   2 F= -.56966497E+03 E0= -.56966497E+03  d E =-.569665E+03  mag=     1.0000
   3 F= -.56972694E+03 E0= -.56972694E+03  d E =-.569727E+03  mag=     1.0000
   4 F= -.56978301E+03 E0= -.56978301E+03  d E =-.569783E+03  mag=     1.0000
   5 F= -.56981188E+03 E0= -.56981188E+03  d E =-.569812E+03  mag=     1.0000
   6 F= -.56983445E+03 E0= -.56983445E+03  d E =-.569834E+03  mag=     1.0000
   7 F= -.56984916E+03 E0= -.56984916E+03  d E =-.569849E+03  mag=     1.0000
   8 F= -.56986004E+03 E0= -.56986004E+03  d E =-.569860E+03  mag=     1.0000
   9 F= -.56986847E+03 E0= -.56986847E+03  d E =-.569868E+03  mag=     1.0000
  10 F= -.56987539E+03 E0= -.56987539E+03  d E =-.569875E+03  mag=     1.0000
  11 F= -.56988176E+03 E0= -.56988176E+03  d E =-.569882E+03  mag=     1.0000
  12 F= -.56989256E+03 E0= -.56989256E+03  d E =-.569893E+03  mag=     1.0000
  13 F= -.56991145E+03 E0= -.56991145E+03  d E =-.569911E+03  mag=     1.0000
  14 F= -.56993387E+03 E0= -.56993387E+03  d E =-.569934E+03  mag=     1.0000
  15 F= -.56996533E+03 E0= -.56996533E+03  d E =-.569965E+03  mag=     1.0000
  16 F= -.57000645E+03 E0= -.57000645E+03  d E =-.570006E+03  mag=     1.0000
  17 F= -.57003260E+03 E0= -.57003260E+03  d E =-.570033E+03  mag=     1.0000
  18 F= -.57006665E+03 E0= -.57006665E+03  d E =-.570067E+03  mag=     1.0000
  19 F= -.57010765E+03 E0= -.57010765E+03  d E =-.570108E+03  mag=     1.0000
  20 F= -.57014153E+03 E0= -.57014153E+03  d E =-.570142E+03  mag=     1.0000
  21 F= -.57018708E+03 E0= -.57018708E+03  d E =-.570187E+03  mag=     1.0000
  22 F= -.57022614E+03 E0= -.57022614E+03  d E =-.570226E+03  mag=     1.0000
  23 F= -.57025574E+03 E0= -.57025574E+03  d E =-.570256E+03  mag=     1.0000
  24 F= -.57027093E+03 E0= -.57027093E+03  d E =-.570271E+03  mag=     1.0000
  25 F= -.57027276E+03 E0= -.57027276E+03  d E =-.570273E+03  mag=     1.0000
  26 F= -.57028492E+03 E0= -.57028492E+03  d E =-.570285E+03  mag=     1.0000
  27 F= -.57028987E+03 E0= -.57028987E+03  d E =-.570290E+03  mag=     1.0000
  28 F= -.57029346E+03 E0= -.57029346E+03  d E =-.570293E+03  mag=     1.0000
  29 F= -.57029728E+03 E0= -.57029728E+03  d E =-.570297E+03  mag=     1.0000
  30 F= -.57029991E+03 E0= -.57029991E+03  d E =-.570300E+03  mag=     1.0000
  31 F= -.57030092E+03 E0= -.57030092E+03  d E =-.570301E+03  mag=     1.0000
  32 F= -.57030489E+03 E0= -.57030489E+03  d E =-.570305E+03  mag=     1.0000
  33 F= -.57030444E+03 E0= -.57030444E+03  d E =-.570304E+03  mag=     1.0000
  34 F= -.57030988E+03 E0= -.57030988E+03  d E =-.570310E+03  mag=     1.0000
  35 F= -.57030641E+03 E0= -.57030641E+03  d E =-.570306E+03  mag=     1.0000
  36 F= -.57031382E+03 E0= -.57031382E+03  d E =-.570314E+03  mag=     1.0000
  37 F= -.57031501E+03 E0= -.57031501E+03  d E =-.570315E+03  mag=     1.0000
   1 F= -.57031726E+03 E0= -.57031726E+03  d E =-.155675E-32  mag=     1.0000

       N       E                     dE             d eps       ncg     rms          rms(c)
DAV:   1    -0.570388684426E+03   -0.57039E+03   -0.54414E+00   416   0.631E+00    0.169E+00
DAV:   2    -0.570329404028E+03    0.59280E-01   -0.15446E-01   416   0.117E+00    0.103E+00
DAV:   3    -0.570315849748E+03    0.13554E-01   -0.79190E-02   432   0.808E-01    0.342E-01
DAV:   4    -0.570317335222E+03   -0.14855E-02   -0.13914E-02   464   0.345E-01    0.162E-01
DAV:   5    -0.570317263221E+03    0.72001E-04   -0.48070E-04   360   0.700E-02
   1 F= -.57031726E+03 E0= -.57031726E+03  d E =-.155675E-32  mag=     1.0000

  free  energy   TOTEN  =      -570.31726322 eV
  energy  without entropy=     -570.31726322  energy(sigma->0) =     -570.31726322
```

It started from PET-MAD's structure, with the bonds round one or two ions bent to hold the extra charge, slightly shaken. In 39 steps F fell by 1.10 eV, E0 ended at −570.3173 eV, and the largest force ended at 0.191 eV/Å. The cell's moment is 1.00 μB. The relaxation and the second sampling of k took 24 min of wall time on 16 CPU cores.

Its atoms are H 1 to 48, Al 49 to 60, Cs 61 to 65 and Hg 66 to 69. These are the relaxed atoms nearest to the defect, and any others that moved far or hold much spin, with the moments that VASP found in their spheres.

| Atom | From the defect (Å) | Offset x, y, z (Å) | Moved (Å) | Moment (μB) |
|---|---|---|---|---|
| Cs65 (the defect's) | 0.00 | 0.00 0.00 0.00 |  | 0.01 |
| H4 | 2.70 | −1.26 2.29 0.66 | 0.20 | 0.00 |
| H16 | 2.79 | 1.93 −1.90 0.66 | 0.18 | 0.00 |
| H47 | 2.86 | −1.17 0.55 2.55 | 0.08 | 0.00 |
| H22 | 2.89 | 1.81 0.00 2.25 | 0.05 | 0.00 |
| H21 | 2.90 | 0.11 −1.77 2.29 | 0.09 | 0.00 |
| H2 | 2.95 | −2.95 −0.10 −0.09 | 3.34 | 0.00 |
| H12 | 3.02 | −2.94 0.65 −0.06 | 3.09 | 0.00 |
| H8 | 3.18 | 0.57 2.12 2.30 | 0.08 | 0.00 |
| H24 | 3.19 | 3.14 0.56 −0.17 | 0.18 | 0.00 |
| H14 | 3.20 | 3.19 −0.19 −0.17 | 0.27 | 0.00 |
| H41 | 3.37 | −1.11 −0.58 −3.13 | 0.19 | 0.00 |
| Al53 | 3.45 | 1.88 −1.76 2.30 | 0.13 | 0.00 |
| Al50 | 3.48 | −1.18 2.33 2.29 | 0.15 | 0.00 |
| Hg68 | 3.49 | −1.25 −3.24 −0.36 | 0.53 | 0.06 |
| Cs63 | 3.70 | −1.19 2.41 −2.54 | 0.34 | 0.01 |
| H38 | 4.51 | −3.69 0.75 −2.48 | 2.65 | 0.00 |
| H48 | 4.73 | −3.95 1.40 −2.20 | 2.42 | 0.00 |

These pairs are much closer than any of their kind in the perfect crystal: Cs–Cs at 3.70 Å and Cs–Cs at 3.70 Å.

VASP's levels round the last filled one were these, in eV.

```
 spin component 1
 k-point     1 :       0.2300   -0.2300    0.2500
  band No.  band energies     occupation
     84      -0.2795      1.00000
     85      -0.1399      1.00000
     86       0.0163      1.00000
     87       0.1081      1.00000
     88       0.6329      1.00000
     89       3.2596      1.00000
     90       3.8805      0.00000
     91       4.1453      0.00000
     92       4.2952      0.00000
     93       4.4049      0.00000
     94       4.5699      0.00000
     95       4.6311      0.00000
 spin component 2
 k-point     1 :       0.2300   -0.2300    0.2500
  band No.  band energies     occupation
     83      -0.4878      1.00000
     84      -0.2588      1.00000
     85      -0.1287      1.00000
     86       0.0549      1.00000
     87       0.1450      1.00000
     88       0.7223      1.00000
     89       3.7088      0.00000
     90       3.9733      0.00000
     91       4.2064      0.00000
     92       4.3621      0.00000
     93       4.4520      0.00000
     94       4.6377      0.00000
```

The mean potential at the atoms differs from the perfect cell's so that −0.225 eV is added to each, and the perfect cell's highest filled level, 0.018 eV, is taken away. The shares are from VASP's projections on the atoms.

| Spin | Band | Level (eV) | Filling | Atoms spanned | Largest shares |
|---|---|---|---|---|---|
| up | 88 | 0.39 | 1.00 | 6 | Hg67 23%, Hg69 21%, Hg68 21% |
| up | 89 | 3.02 | 1.00 | 5.8 | Hg68 26%, Hg69 22%, Hg67 18% |
| up | 90 | 3.64 | 0.00 | 14.1 | Hg69 14%, Hg66 12%, Hg67 11% |
| down | 88 | 0.48 | 1.00 | 5.6 | Hg68 24%, Hg67 23%, Hg69 23% |
| down | 89 | 3.47 | 0.00 | 6.5 | Hg68 23%, Hg69 20%, Hg67 18% |

The orbital that holds the electron, or part of it, spans 5.8 atoms and lies near the conduction band's edge, so the electron has gone to the band. From this start the defect doesn't localise that carrier, so this isn't counted as a charge state of its own. The carrier is taken as free, which leaves out any weaker binding.

##### Its transition levels

Only charge +1 counts as a state of its own, so no level is found.

#### The Cs-on-Al antisite, on site Al5

##### Charge 0

VASP printed this energy after each step of the relaxation, in eV, and then these last iterations.

```
   1 F= -.56080875E+03 E0= -.56080875E+03  d E =-.338266E-16  mag=    -0.0001
   1 F= -.56085435E+03 E0= -.56085435E+03  d E =-.560854E+03  mag=     0.0000
   2 F= -.56119670E+03 E0= -.56119670E+03  d E =-.561197E+03  mag=    -0.0000
   3 F= -.56123621E+03 E0= -.56123621E+03  d E =-.561236E+03  mag=     0.0000
   4 F= -.56137666E+03 E0= -.56137666E+03  d E =-.561377E+03  mag=     0.0000
   5 F= -.56137158E+03 E0= -.56137158E+03  d E =-.561372E+03  mag=    -0.0000
   6 F= -.56144670E+03 E0= -.56144670E+03  d E =-.561447E+03  mag=     0.0000
   7 F= -.56145709E+03 E0= -.56145709E+03  d E =-.561457E+03  mag=    -0.0000
   8 F= -.56151107E+03 E0= -.56151107E+03  d E =-.561511E+03  mag=    -0.0000
   9 F= -.56158172E+03 E0= -.56158172E+03  d E =-.561582E+03  mag=     0.0000
  10 F= -.56163283E+03 E0= -.56163283E+03  d E =-.561633E+03  mag=     0.0000
  11 F= -.56168795E+03 E0= -.56168795E+03  d E =-.561688E+03  mag=    -0.0000
  12 F= -.56174282E+03 E0= -.56174282E+03  d E =-.561743E+03  mag=    -0.0000
  13 F= -.56174716E+03 E0= -.56174716E+03  d E =-.561747E+03  mag=    -0.0000
  14 F= -.56176807E+03 E0= -.56176807E+03  d E =-.561768E+03  mag=    -0.0000
  15 F= -.56177050E+03 E0= -.56177050E+03  d E =-.561770E+03  mag=     0.0000
  16 F= -.56177709E+03 E0= -.56177709E+03  d E =-.561777E+03  mag=     0.0000
  17 F= -.56177811E+03 E0= -.56177811E+03  d E =-.561778E+03  mag=    -0.0000
  18 F= -.56178047E+03 E0= -.56178047E+03  d E =-.561780E+03  mag=     0.0000
   1 F= -.56178118E+03 E0= -.56178118E+03  d E =-.621964E-29  mag=    -0.0000

       N       E                     dE             d eps       ncg     rms          rms(c)
DAV:   1    -0.561963396278E+03   -0.56196E+03   -0.57822E+00   432   0.678E+00    0.192E+00
DAV:   2    -0.561821011430E+03    0.14238E+00   -0.36246E-01   416   0.186E+00    0.102E+00
DAV:   3    -0.561776657945E+03    0.44353E-01   -0.25953E-01   432   0.135E+00    0.319E-01
DAV:   4    -0.561781498895E+03   -0.48410E-02   -0.51686E-02   440   0.591E-01    0.241E-01
DAV:   5    -0.561781289547E+03    0.20935E-03   -0.12933E-03   448   0.117E-01    0.902E-02
DAV:   6    -0.561781180911E+03    0.10864E-03   -0.11992E-03   432   0.102E-01
   1 F= -.56178118E+03 E0= -.56178118E+03  d E =-.621964E-29  mag=    -0.0000

  free  energy   TOTEN  =      -561.78118091 eV
  energy  without entropy=     -561.78118091  energy(sigma->0) =     -561.78118091
```

It has 2 holes more than the nominal charges would give. It started from PET-MAD's structure, with the bonds round one or two ions bent to hold the extra charge, slightly shaken. In 20 steps F fell by 0.97 eV, E0 ended at −561.7812 eV, and the largest force ended at 0.030 eV/Å. The cell's moment is 0.00 μB. The relaxation and the second sampling of k took 11 min of wall time on 16 CPU cores.

Its atoms are H 1 to 48, Al 49 to 59, Cs 60 to 64 and Hg 65 to 68. These are the relaxed atoms nearest to the defect, and any others that moved far or hold much spin, with the moments that VASP found in their spheres.

| Atom | From the defect (Å) | Offset x, y, z (Å) | Moved (Å) | Moment (μB) |
|---|---|---|---|---|
| Cs60 (the defect's) | 0.00 | 0.00 0.00 0.00 | 1.91 | 0.00 |
| H22 | 2.43 | 0.08 0.44 2.39 | 1.18 | 0.00 |
| H21 | 2.67 | −1.77 −1.48 1.35 | 0.05 | 0.00 |
| H20 | 2.70 | 1.82 −1.47 1.35 | 0.06 | 0.00 |
| H24 | 2.76 | 2.18 0.71 −1.54 | 1.00 | 0.00 |
| H12 | 2.79 | −2.26 0.72 −1.46 | 0.79 | 0.00 |
| H2 | 3.03 | −2.28 0.20 −2.00 | 1.29 | 0.00 |
| H14 | 3.07 | 2.25 0.19 −2.08 | 0.98 | 0.00 |
| H35 | 3.09 | 0.03 −2.92 1.02 | 0.64 | 0.00 |
| H8 | 3.34 | −1.06 2.64 1.75 | 0.45 | 0.00 |
| H47 | 3.36 | −2.67 0.89 1.83 | 0.36 | 0.00 |
| H9 | 3.40 | 1.14 2.67 1.76 | 0.48 | 0.00 |
| H23 | 3.42 | 2.73 0.90 1.85 | 0.36 | 0.00 |
| Al59 | 3.47 | 0.04 1.94 2.87 | 0.67 | 0.00 |
| H4 | 3.47 | −2.54 2.35 −0.21 | 0.39 | 0.00 |
| H28 | 3.51 | 2.61 2.34 −0.20 | 0.40 | 0.00 |
| Hg66 | 3.95 | 0.00 −3.93 −0.29 | 0.91 | 0.00 |
| H39 | 4.38 | −1.27 1.44 3.94 | 0.89 | 0.00 |
| H42 | 4.44 | 1.35 1.47 3.97 | 0.94 | 0.00 |
| H38 | 4.63 | −4.47 0.31 −1.17 | 0.36 | 0.00 |
| H41 | 4.75 | −2.53 −0.27 −4.01 | 0.47 | 0.00 |
| Al57 | 4.76 | 2.99 1.02 3.56 | 0.32 | 0.00 |
| H17 | 4.78 | 2.57 −0.28 −4.02 | 0.42 | 0.00 |
| H48 | 5.03 | −4.79 0.99 −1.17 | 0.30 | 0.00 |

These pairs are much closer than any of their kind in the perfect crystal: Cs–Cs at 3.75 Å.

VASP's levels round the last filled one were these, in eV. The second spin's were the same.

```
 spin component 1
 k-point     1 :       0.2300   -0.2300    0.2500
  band No.  band energies     occupation
     82      -0.4314      1.00000
     83      -0.3653      1.00000
     84      -0.1333      1.00000
     85      -0.0747      1.00000
     86       0.0647      1.00000
     87       0.3348      1.00000
     88       3.2249      0.00000
     89       3.4380      0.00000
     90       3.8651      0.00000
     91       4.0144      0.00000
     92       4.1869      0.00000
     93       4.3094      0.00000
```

The mean potential at the atoms differs from the perfect cell's so that −0.143 eV is added to each, and the perfect cell's highest filled level, 0.018 eV, is taken away. The shares are from VASP's projections on the atoms.

| Band | Level (eV) | Filling | Atoms spanned | Largest shares |
|---|---|---|---|---|
| 87 | 0.17 | 1.00 | 10.2 | H22 25%, H25 14%, Al59 5% |
| 88 | 3.06 | 0.00 | 6.3 | Hg66 24%, Hg65 20%, Hg67 20% |

E_defect − E_perfect = −561.7812 − (−545.8374) = −15.944 eV.

With the second sampling of k the same atoms gave this.

```
   1 F= -.56197326E+03 E0= -.56197326E+03  d E =-.150405E-12  mag=    -0.0000
```

There the difference is −561.9733 − (−546.1529) = −15.820 eV. The error bar is √(0.123² + 0.001²), which is rounded to 0.13 eV.

Against the pure elements, with E_F = 0, E_f = −15.944 − (−24.561) + (−6.666) = 1.95 ± 0.13 eV. It becomes 1.95 − (−1.49) + (−0.30) = 3.14 eV when fixed by the rival phases.

##### Charge −1

VASP printed this energy after each step of the relaxation, in eV, and then these last iterations.

```
   1 F= -.54479956E+03 E0= -.54479956E+03  d E =-.460806E-29  mag=     1.0000
   1 F= -.55101619E+03 E0= -.55101619E+03  d E =-.551016E+03  mag=     1.0000
   2 F= -.55296998E+03 E0= -.55296998E+03  d E =-.552970E+03  mag=     1.0000
   3 F= -.55448128E+03 E0= -.55448128E+03  d E =-.554481E+03  mag=     1.0000
   4 F= -.55542215E+03 E0= -.55542215E+03  d E =-.555422E+03  mag=     1.0000
   5 F= -.55613480E+03 E0= -.55613480E+03  d E =-.556135E+03  mag=     1.0000
   6 F= -.55672316E+03 E0= -.55672316E+03  d E =-.556723E+03  mag=     1.0000
   7 F= -.55732774E+03 E0= -.55732774E+03  d E =-.557328E+03  mag=     1.0000
   8 F= -.55773978E+03 E0= -.55773978E+03  d E =-.557740E+03  mag=     1.0000
   9 F= -.55803720E+03 E0= -.55803720E+03  d E =-.558037E+03  mag=     1.0000
  10 F= -.55824116E+03 E0= -.55824116E+03  d E =-.558241E+03  mag=     1.0000
  11 F= -.55837431E+03 E0= -.55837431E+03  d E =-.558374E+03  mag=     1.0000
  12 F= -.55844146E+03 E0= -.55844146E+03  d E =-.558441E+03  mag=     1.0000
  13 F= -.55846323E+03 E0= -.55846323E+03  d E =-.558463E+03  mag=     1.0000
  14 F= -.55849322E+03 E0= -.55849322E+03  d E =-.558493E+03  mag=     1.0000
  15 F= -.55851992E+03 E0= -.55851992E+03  d E =-.558520E+03  mag=     1.0000
  16 F= -.55854520E+03 E0= -.55854520E+03  d E =-.558545E+03  mag=     1.0000
  17 F= -.55852695E+03 E0= -.55852695E+03  d E =-.558527E+03  mag=     1.0000
  18 F= -.55857047E+03 E0= -.55857047E+03  d E =-.558570E+03  mag=     1.0000
  19 F= -.55858123E+03 E0= -.55858123E+03  d E =-.558581E+03  mag=     1.0000
  20 F= -.55859645E+03 E0= -.55859645E+03  d E =-.558596E+03  mag=     1.0000
  21 F= -.55860381E+03 E0= -.55860381E+03  d E =-.558604E+03  mag=     1.0000
  22 F= -.55861580E+03 E0= -.55861580E+03  d E =-.558616E+03  mag=     1.0000
  23 F= -.55862236E+03 E0= -.55862236E+03  d E =-.558622E+03  mag=     1.0000
  24 F= -.55863230E+03 E0= -.55863230E+03  d E =-.558632E+03  mag=     1.0000
  25 F= -.55863944E+03 E0= -.55863944E+03  d E =-.558639E+03  mag=     1.0000
  26 F= -.55864657E+03 E0= -.55864657E+03  d E =-.558647E+03  mag=     1.0000
  27 F= -.55865672E+03 E0= -.55865672E+03  d E =-.558657E+03  mag=     1.0000
  28 F= -.55866941E+03 E0= -.55866941E+03  d E =-.558669E+03  mag=     1.0000
  29 F= -.55867977E+03 E0= -.55867977E+03  d E =-.558680E+03  mag=     1.0000
  30 F= -.55869207E+03 E0= -.55869207E+03  d E =-.558692E+03  mag=     1.0000
  31 F= -.55870395E+03 E0= -.55870395E+03  d E =-.558704E+03  mag=     1.0000
  32 F= -.55871702E+03 E0= -.55871702E+03  d E =-.558717E+03  mag=     1.0000
  33 F= -.55873144E+03 E0= -.55873144E+03  d E =-.558731E+03  mag=     1.0000
  34 F= -.55874517E+03 E0= -.55874517E+03  d E =-.558745E+03  mag=     1.0000
  35 F= -.55875499E+03 E0= -.55875499E+03  d E =-.558755E+03  mag=     1.0000
  36 F= -.55876087E+03 E0= -.55876087E+03  d E =-.558761E+03  mag=     1.0000
  37 F= -.55876565E+03 E0= -.55876565E+03  d E =-.558766E+03  mag=     1.0000
  38 F= -.55876919E+03 E0= -.55876919E+03  d E =-.558769E+03  mag=     1.0000
  39 F= -.55877238E+03 E0= -.55877238E+03  d E =-.558772E+03  mag=     1.0000
  40 F= -.55877522E+03 E0= -.55877522E+03  d E =-.558775E+03  mag=     1.0000
  41 F= -.55877799E+03 E0= -.55877799E+03  d E =-.558778E+03  mag=     1.0000
  42 F= -.55878091E+03 E0= -.55878091E+03  d E =-.558781E+03  mag=     1.0000
   1 F= -.55878281E+03 E0= -.55878281E+03  d E =-.932047E-14  mag=     1.0000

       N       E                     dE             d eps       ncg     rms          rms(c)
DAV:   1    -0.558953888696E+03   -0.55895E+03   -0.89157E+00   444   0.860E+00    0.220E+00
DAV:   2    -0.558813138899E+03    0.14075E+00   -0.40577E-01   420   0.192E+00    0.130E+00
DAV:   3    -0.558780156681E+03    0.32982E-01   -0.18815E-01   444   0.130E+00    0.500E-01
DAV:   4    -0.558783092915E+03   -0.29362E-02   -0.41820E-02   448   0.595E-01    0.244E-01
DAV:   5    -0.558782831701E+03    0.26121E-03   -0.18545E-03   464   0.145E-01    0.827E-02
DAV:   6    -0.558782811807E+03    0.19894E-04   -0.33918E-04   336   0.615E-02
   1 F= -.55878281E+03 E0= -.55878281E+03  d E =-.932047E-14  mag=     1.0000

  free  energy   TOTEN  =      -558.78281181 eV
  energy  without entropy=     -558.78281181  energy(sigma->0) =     -558.78281181
```

It has 1 hole more than the nominal charges would give. It started from the perfect crystal's positions, with the bonds round one or two ions bent to hold the extra charge, slightly shaken. In 44 steps F fell by 13.98 eV, E0 ended at −558.7828 eV, and the largest force ended at 0.064 eV/Å. The cell's moment is 1.00 μB. The relaxation and the second sampling of k took 20 min of wall time on 16 CPU cores.

Its atoms are H 1 to 48, Al 49 to 59, Cs 60 to 64 and Hg 65 to 68. These are the relaxed atoms nearest to the defect, and any others that moved far or hold much spin, with the moments that VASP found in their spheres.

| Atom | From the defect (Å) | Offset x, y, z (Å) | Moved (Å) | Moment (μB) |
|---|---|---|---|---|
| Cs60 (the defect's) | 0.00 | 0.00 0.00 0.00 | 1.43 | 0.01 |
| H21 | 2.47 | −1.73 0.37 1.72 | 0.31 | 0.00 |
| H20 | 2.55 | 2.04 0.28 1.51 | 0.18 | 0.00 |
| H22 | 2.62 | 0.17 2.37 1.11 | 0.48 | 0.00 |
| H35 | 2.64 | 0.13 −1.74 1.98 | 0.32 | 0.00 |
| H12 | 3.00 | −1.58 2.16 −1.35 | 0.60 | 0.00 |
| H2 | 3.00 | −1.89 1.57 −1.71 | 1.04 | 0.01 |
| H24 | 3.03 | 1.77 2.17 −1.16 | 0.51 | 0.00 |
| H16 | 3.04 | −2.38 −0.76 −1.73 | 3.04 | 0.10 |
| H14 | 3.11 | 2.14 1.64 −1.55 | 0.57 | 0.00 |
| H25 | 3.44 | 0.16 0.40 3.41 | 0.26 | 0.00 |
| Hg66 | 3.51 | 0.19 −3.36 −1.02 | 0.62 | 0.00 |
| H10 | 3.58 | −2.70 −1.88 1.41 | 0.11 | 0.00 |
| Cs62 | 3.58 | 0.16 0.17 −3.57 | 0.33 | 0.01 |
| Hg65 | 3.74 | 3.46 −1.03 −0.97 | 0.52 | 0.00 |
| Hg67 | 4.15 | −3.82 −1.37 −0.85 | 1.20 | 0.20 |
| H38 | 4.46 | −4.08 1.54 −0.96 | 0.35 | 0.00 |
| Hg68 | 4.55 | −0.02 4.45 −0.94 | 0.68 | 0.08 |
| H48 | 4.88 | −4.21 2.28 −0.94 | 0.34 | 0.00 |

These pairs are much closer than any of their kind in the perfect crystal: Hg–Hg at 2.89 Å and Cs–Cs at 3.58 Å.

VASP's levels round the last filled one were these, in eV.

```
 spin component 1
 k-point     1 :       0.2300   -0.2300    0.2500
  band No.  band energies     occupation
     83      -0.2643      1.00000
     84      -0.2251      1.00000
     85      -0.1624      1.00000
     86       0.0036      1.00000
     87       0.5188      1.00000
     88       1.4258      1.00000
     89       3.2303      0.00000
     90       3.7207      0.00000
     91       3.8537      0.00000
     92       3.9803      0.00000
     93       4.1684      0.00000
     94       4.2472      0.00000
 spin component 2
 k-point     1 :       0.2300   -0.2300    0.2500
  band No.  band energies     occupation
     82      -0.3417      1.00000
     83      -0.2540      1.00000
     84      -0.1984      1.00000
     85      -0.1277      1.00000
     86       0.0375      1.00000
     87       0.5294      1.00000
     88       2.2257      0.00000
     89       3.2937      0.00000
     90       3.7791      0.00000
     91       3.8992      0.00000
     92       4.0572      0.00000
     93       4.2160      0.00000
```

The mean potential at the atoms differs from the perfect cell's so that −0.190 eV is added to each, and the perfect cell's highest filled level, 0.018 eV, is taken away. The shares are from VASP's projections on the atoms.

| Spin | Band | Level (eV) | Filling | Atoms spanned | Largest shares |
|---|---|---|---|---|---|
| up | 87 | 0.31 | 1.00 | 13.8 | H25 14%, H35 13%, H27 13% |
| up | 88 | 1.22 | 1.00 | 4 | Hg67 43%, Hg68 21%, H16 11% |
| up | 89 | 3.02 | 0.00 | 6.7 | Hg65 29%, Hg68 22%, Hg66 10% |
| down | 87 | 0.32 | 1.00 | 14.2 | H25 14%, H35 13%, H27 13% |
| down | 88 | 2.02 | 0.00 | 4 | Hg67 44%, Hg68 20%, H16 13% |
| down | 89 | 3.09 | 0.00 | 6.7 | Hg65 29%, Hg68 21%, Hg66 11% |

VASP's potentials at the atoms were these, in eV.

```
       1 -36.2805       2 -38.8749       3 -35.5174       4 -35.3833       5 -36.4902
       6 -36.5517       7 -36.3539       8 -36.3720       9 -36.3397      10 -36.3825
      11 -36.1277      12 -38.8883      13 -36.1354      14 -38.9695      15 -36.5419
      16 -36.9487      17 -35.4918      18 -36.5292      19 -35.5167      20 -35.0246
      21 -35.0849      22 -35.1311      23 -36.0803      24 -38.9573      25 -34.5758
      26 -38.4046      27 -35.1220      28 -35.4558      29 -36.1518      30 -36.1286
      31 -36.3701      32 -36.4869      33 -36.4839      34 -36.3750      35 -34.8370
      36 -38.3999      37 -36.1835      38 -38.4587      39 -36.4554      40 -35.7919
      41 -35.4555      42 -36.4881      43 -36.3677      44 -36.3192      45 -36.3054
      46 -36.0851      47 -36.0977      48 -38.4795      49 -81.1948      50 -81.1313
      51 -81.0077      52 -81.2697      53 -81.3308      54 -80.3908      55 -81.1873
      56 -80.9918      57 -81.2314      58 -81.0882      59 -81.2200      60 -54.9434
      61 -55.5323      62 -55.8506      63 -55.5125      64 -55.5983      65 -46.9688
      66 -46.9387      67 -47.3874      68 -46.8635
```

The point-charge model gives +0.268 eV for the images. Beyond 4.89 Å the 26 far atoms' potentials differ from the model's by −0.258 V, with a scatter of 0.256 V. So E_corr = 0.268 − (−1)(−0.258) = +0.010 eV.

E_defect − E_perfect = −558.7828 − (−545.8374) = −12.945 eV.

With the second sampling of k the same atoms gave this.

```
   1 F= -.55907002E+03 E0= -.55907002E+03  d E =-.406006E-28  mag=     1.0000
```

There the difference is −559.0700 − (−546.1529) = −12.917 eV. The error bar is √(0.028² + 0.256² + 0.002²), which is rounded to 0.26 eV.

Against the pure elements, with E_F = 0, E_f = −12.945 + (0.010) − (−24.561) + (−6.666) + (−1)(0.052) = 4.91 ± 0.26 eV. It becomes 4.91 − (−1.49) + (−0.30) = 6.10 eV when fixed by the rival phases.

##### Charge −2

VASP printed this energy after each step of the relaxation, in eV, and then these last iterations.

```
   1 F= -.54250472E+03 E0= -.54250472E+03  d E =-.150539E-10
   1 F= -.54777352E+03 E0= -.54777352E+03  d E =-.547774E+03
   2 F= -.54985356E+03 E0= -.54985356E+03  d E =-.549854E+03
   3 F= -.55145053E+03 E0= -.55145053E+03  d E =-.551451E+03
   4 F= -.55273084E+03 E0= -.55273084E+03  d E =-.552731E+03
   5 F= -.55390059E+03 E0= -.55390059E+03  d E =-.553901E+03
   6 F= -.55482369E+03 E0= -.55482369E+03  d E =-.554824E+03
   7 F= -.55564235E+03 E0= -.55564235E+03  d E =-.555642E+03
   8 F= -.55628241E+03 E0= -.55628241E+03  d E =-.556282E+03
   9 F= -.55667590E+03 E0= -.55667590E+03  d E =-.556676E+03
  10 F= -.55689074E+03 E0= -.55689074E+03  d E =-.556891E+03
  11 F= -.55696512E+03 E0= -.55696512E+03  d E =-.556965E+03
  12 F= -.55703653E+03 E0= -.55703653E+03  d E =-.557037E+03
  13 F= -.55707651E+03 E0= -.55707651E+03  d E =-.557077E+03
  14 F= -.55710708E+03 E0= -.55710708E+03  d E =-.557107E+03
  15 F= -.55712153E+03 E0= -.55712153E+03  d E =-.557122E+03
  16 F= -.55713757E+03 E0= -.55713757E+03  d E =-.557138E+03
  17 F= -.55715106E+03 E0= -.55715106E+03  d E =-.557151E+03
  18 F= -.55716726E+03 E0= -.55716726E+03  d E =-.557167E+03
  19 F= -.55718100E+03 E0= -.55718100E+03  d E =-.557181E+03
  20 F= -.55719494E+03 E0= -.55719494E+03  d E =-.557195E+03
  21 F= -.55720441E+03 E0= -.55720441E+03  d E =-.557204E+03
  22 F= -.55721535E+03 E0= -.55721535E+03  d E =-.557215E+03
  23 F= -.55722373E+03 E0= -.55722373E+03  d E =-.557224E+03
  24 F= -.55723096E+03 E0= -.55723096E+03  d E =-.557231E+03
  25 F= -.55723789E+03 E0= -.55723789E+03  d E =-.557238E+03
  26 F= -.55724252E+03 E0= -.55724252E+03  d E =-.557243E+03
  27 F= -.55724728E+03 E0= -.55724728E+03  d E =-.557247E+03
  28 F= -.55725108E+03 E0= -.55725108E+03  d E =-.557251E+03
  29 F= -.55725474E+03 E0= -.55725474E+03  d E =-.557255E+03
  30 F= -.55725799E+03 E0= -.55725799E+03  d E =-.557258E+03
  31 F= -.55726087E+03 E0= -.55726087E+03  d E =-.557261E+03
   1 F= -.55726326E+03 E0= -.55726326E+03  d E =-.239285E-25

       N       E                     dE             d eps       ncg     rms          rms(c)
DAV:   1    -0.557388883978E+03   -0.55739E+03   -0.70631E+00   200   0.751E+00    0.198E+00
DAV:   2    -0.557281807274E+03    0.10708E+00   -0.28365E-01   200   0.158E+00    0.117E+00
DAV:   3    -0.557260777479E+03    0.21030E-01   -0.13576E-01   200   0.104E+00    0.423E-01
DAV:   4    -0.557263395014E+03   -0.26175E-02   -0.26160E-02   216   0.441E-01    0.213E-01
DAV:   5    -0.557263260651E+03    0.13436E-03   -0.97264E-04   208   0.941E-02
   1 F= -.55726326E+03 E0= -.55726326E+03  d E =-.239285E-25

  free  energy   TOTEN  =      -557.26326065 eV
  energy  without entropy=     -557.26326065  energy(sigma->0) =     -557.26326065
```

At this charge every ion could keep its nominal one. It started from the perfect crystal's positions, slightly shaken. In 33 steps F fell by 14.76 eV, E0 ended at −557.2633 eV, and the largest force ended at 0.072 eV/Å. Its electrons are even in number, and this run had no unpaired spins. The relaxation and the second sampling of k took 12 min of wall time on 16 CPU cores.

Its atoms are H 1 to 48, Al 49 to 59, Cs 60 to 64 and Hg 65 to 68. These are the relaxed atoms nearest to the defect, and any others that moved far.

| Atom | From the defect (Å) | Offset x, y, z (Å) | Moved (Å) |
|---|---|---|---|
| Cs60 (the defect's) | 0.00 | 0.00 0.00 0.00 | 1.47 |
| H20 | 2.55 | 1.76 0.58 1.75 | 0.30 |
| H21 | 2.55 | −1.86 0.58 1.64 | 0.22 |
| H35 | 2.60 | 0.02 −1.45 2.16 | 0.45 |
| H22 | 2.75 | −0.04 2.52 1.09 | 0.41 |
| H16 | 2.85 | −1.36 −1.66 −1.88 | 2.87 |
| H2 | 2.99 | −1.57 2.03 −1.52 | 0.60 |
| H14 | 3.02 | 1.54 2.09 −1.55 | 0.39 |
| H24 | 3.09 | 1.16 2.61 −1.17 | 0.11 |
| H12 | 3.18 | −1.42 2.62 −1.08 | 0.35 |
| H34 | 3.53 | 2.75 −1.66 1.48 | 0.16 |
| H10 | 3.55 | −2.80 −1.68 1.39 | 0.15 |
| Hg65 | 3.55 | 3.29 −0.80 −1.09 | 0.52 |
| Hg66 | 3.60 | −0.01 −3.32 −1.39 | 0.95 |
| Cs62 | 3.62 | −0.07 0.31 −3.61 | 0.37 |
| Hg67 | 3.63 | −3.28 −0.82 −1.32 | 0.49 |
| Al54 | 3.76 | −0.03 −0.88 3.65 | 0.36 |
| H25 | 3.81 | −0.05 0.74 3.73 | 0.60 |
| H38 | 4.31 | −3.89 1.70 −0.76 | 0.65 |
| H26 | 4.44 | 3.95 1.84 −0.81 | 0.50 |
| H36 | 4.61 | 3.75 2.56 −0.75 | 0.44 |
| H48 | 4.81 | −4.08 2.43 −0.76 | 0.70 |
| H19 | 4.94 | −0.05 −3.20 3.76 | 0.32 |
| Cs64 | 6.48 | 0.01 2.38 6.03 | 0.55 |

These pairs are much closer than any of their kind in the perfect crystal: Cs–Cs at 3.62 Å.

VASP's levels round the last filled one were these, in eV.

```
 k-point     1 :       0.2300   -0.2300    0.2500
  band No.  band energies     occupation
     83      -0.3948      2.00000
     84      -0.1841      2.00000
     85      -0.1234      2.00000
     86       0.0689      2.00000
     87       0.3644      2.00000
     88       1.2072      2.00000
     89       3.2447      0.00000
     90       3.5364      0.00000
     91       3.7570      0.00000
     92       3.8535      0.00000
     93       4.1372      0.00000
     94       4.2901      0.00000
```

The mean potential at the atoms differs from the perfect cell's so that −0.192 eV is added to each, and the perfect cell's highest filled level, 0.018 eV, is taken away. The shares are from VASP's projections on the atoms.

| Band | Level (eV) | Filling | Atoms spanned | Largest shares |
|---|---|---|---|---|
| 87 | 0.15 | 1.00 | 16.9 | H27 13%, H19 12%, H35 9% |
| 88 | 1.00 | 1.00 | 4.7 | Hg67 29%, H16 25%, Hg66 23% |
| 89 | 3.04 | 0.00 | 7.4 | Hg65 25%, Hg68 20%, Hg66 14% |

VASP's potentials at the atoms were these, in eV.

```
       1 -36.3229       2 -39.1522       3 -35.5253       4 -35.3676       5 -36.5560
       6 -36.6056       7 -36.4649       8 -36.3948       9 -36.3892      10 -36.4221
      11 -36.2145      12 -39.1290      13 -36.2343      14 -39.2672      15 -36.5457
      16 -35.0617      17 -35.5756      18 -36.5283      19 -35.2657      20 -35.1174
      21 -35.1530      22 -35.1095      23 -36.1612      24 -39.2554      25 -34.9065
      26 -38.3626      27 -35.3754      28 -35.4198      29 -36.1625      30 -36.2288
      31 -36.4735      32 -36.4546      33 -36.4432      34 -36.4143      35 -35.1303
      36 -38.3950      37 -36.2636      38 -38.0216      39 -36.4866      40 -35.3969
      41 -35.5885      42 -36.5303      43 -36.4268      44 -36.2664      45 -36.3315
      46 -36.1011      47 -36.1542      48 -38.0092      49 -81.2468      50 -81.2203
      51 -81.0547      52 -81.3349      53 -81.2692      54 -80.4976      55 -81.2479
      56 -81.0992      57 -81.3434      58 -81.1199      59 -81.3061      60 -55.0696
      61 -55.5322      62 -55.8173      63 -55.5833      64 -55.7336      65 -47.1242
      66 -46.6292      67 -46.7241      68 -46.7818
```

The point-charge model gives +1.073 eV for the images. Beyond 4.89 Å the 27 far atoms' potentials differ from the model's by −0.346 V, with a scatter of 0.258 V. So E_corr = 1.073 − (−2)(−0.346) = +0.381 eV.

E_defect − E_perfect = −557.2633 − (−545.8374) = −11.426 eV.

With the second sampling of k the same atoms gave this.

```
   1 F= -.55739685E+03 E0= -.55739685E+03  d E =-.131167E-18
```

There the difference is −557.3968 − (−546.1529) = −11.244 eV. The error bar is √(0.182² + 0.515² + 0.003²), which is rounded to 0.55 eV.

Against the pure elements, with E_F = 0, E_f = −11.426 + (0.381) − (−24.561) + (−6.666) + (−2)(0.052) = 6.75 ± 0.55 eV. It becomes 6.75 − (−1.49) + (−0.30) = 7.93 eV when fixed by the rival phases.

##### Its transition levels

Its lowest states cross where E_F = (6.75 − (1.95))/2 = 2.40 eV, from 0 to −2.

#### The Cs-on-Hg antisite, on site Hg2

##### Charge +1

VASP printed this energy after each step of the relaxation, in eV, and then these last iterations.

```
   1 F= -.52470146E+03 E0= -.52470146E+03  d E =-.332218E-35  mag=     0.0006
   1 F= -.52493477E+03 E0= -.52493477E+03  d E =-.524935E+03  mag=    -0.0000
   2 F= -.52516317E+03 E0= -.52516317E+03  d E =-.525163E+03  mag=     0.0000
   3 F= -.52519852E+03 E0= -.52519852E+03  d E =-.525199E+03  mag=     0.0000
   4 F= -.52523219E+03 E0= -.52523219E+03  d E =-.525232E+03  mag=     0.0000
   5 F= -.52523680E+03 E0= -.52523680E+03  d E =-.525237E+03  mag=     0.0000
   6 F= -.52524443E+03 E0= -.52524443E+03  d E =-.525244E+03  mag=    -0.0000
   7 F= -.52524696E+03 E0= -.52524696E+03  d E =-.525247E+03  mag=     0.0000
   8 F= -.52525027E+03 E0= -.52525027E+03  d E =-.525250E+03  mag=    -0.0000
   9 F= -.52525287E+03 E0= -.52525287E+03  d E =-.525253E+03  mag=    -0.0000
  10 F= -.52525421E+03 E0= -.52525421E+03  d E =-.525254E+03  mag=    -0.0000
  11 F= -.52525573E+03 E0= -.52525573E+03  d E =-.525256E+03  mag=    -0.0000
  12 F= -.52525682E+03 E0= -.52525682E+03  d E =-.525257E+03  mag=     0.0000
  13 F= -.52525830E+03 E0= -.52525830E+03  d E =-.525258E+03  mag=     0.0000
  14 F= -.52525956E+03 E0= -.52525956E+03  d E =-.525260E+03  mag=    -0.0000
  15 F= -.52526076E+03 E0= -.52526076E+03  d E =-.525261E+03  mag=    -0.0000
  16 F= -.52526225E+03 E0= -.52526225E+03  d E =-.525262E+03  mag=    -0.0000
  17 F= -.52526354E+03 E0= -.52526354E+03  d E =-.525264E+03  mag=     0.0000
  18 F= -.52526438E+03 E0= -.52526438E+03  d E =-.525264E+03  mag=    -0.0000
   1 F= -.52526466E+03 E0= -.52526466E+03  d E =-.234722E-20  mag=    -0.0000

       N       E                     dE             d eps       ncg     rms          rms(c)
DAV:   1    -0.525356686557E+03   -0.52536E+03   -0.51968E+00   416   0.595E+00    0.168E+00
DAV:   2    -0.525274023977E+03    0.82663E-01   -0.23257E-01   400   0.148E+00    0.100E+00
DAV:   3    -0.525263061727E+03    0.10962E-01   -0.81576E-02   416   0.914E-01    0.429E-01
DAV:   4    -0.525264796282E+03   -0.17346E-02   -0.21697E-02   432   0.438E-01    0.174E-01
DAV:   5    -0.525264672610E+03    0.12367E-03   -0.20450E-03   400   0.125E-01    0.666E-02
DAV:   6    -0.525264658930E+03    0.13680E-04   -0.24247E-04   272   0.546E-02
   1 F= -.52526466E+03 E0= -.52526466E+03  d E =-.234722E-20  mag=    -0.0000

  free  energy   TOTEN  =      -525.26465893 eV
  energy  without entropy=     -525.26465893  energy(sigma->0) =     -525.26465893
```

It has 2 holes more than the nominal charges would give. It started from the perfect crystal's positions, with the bonds round one or two ions bent to hold the extra charge, slightly shaken. In 20 steps F fell by 0.56 eV, E0 ended at −525.2647 eV, and the largest force ended at 0.079 eV/Å. The cell's moment is 0.00 μB. The relaxation and the second sampling of k took 11 min of wall time on 16 CPU cores.

Its atoms are H 1 to 48, Al 49 to 60, Cs 61 to 65 and Hg 66 to 68. These are the relaxed atoms nearest to the defect, and any others that moved far or hold much spin, with the moments that VASP found in their spheres.

| Atom | From the defect (Å) | Offset x, y, z (Å) | Moved (Å) | Moment (μB) |
|---|---|---|---|---|
| Cs63 (the defect's) | 0.00 | 0.00 0.00 0.00 | 0.11 | 0.00 |
| H33 | 2.79 | 1.17 −0.92 2.36 | 0.06 | 0.00 |
| H32 | 2.79 | −1.17 −0.92 2.36 | 0.05 | 0.00 |
| H35 | 2.87 | 0.01 1.33 2.54 | 0.02 | 0.00 |
| H16 | 2.88 | −0.01 2.83 0.56 | 0.03 | 0.00 |
| H28 | 3.01 | −2.81 −0.92 0.57 | 0.08 | 0.00 |
| H4 | 3.01 | 2.81 −0.92 0.57 | 0.12 | 0.00 |
| H48 | 3.06 | 1.34 −2.73 −0.37 | 0.20 | 0.00 |
| H36 | 3.12 | −1.69 −2.62 −0.07 | 0.07 | 0.00 |
| H3 | 3.16 | −0.01 0.07 −3.16 | 0.07 | 0.00 |
| H26 | 3.35 | −1.15 −3.15 −0.14 | 0.27 | 0.00 |
| Al54 | 3.72 | 0.00 −1.73 3.30 | 0.06 | 0.00 |
| H10 | 3.75 | −2.91 0.86 2.20 | 0.01 | 0.00 |
| Hg67 | 3.75 | −3.16 2.00 −0.26 | 0.24 | 0.00 |

These pairs are much closer than any of their kind in the perfect crystal: Cs–Cs at 3.95 Å.

VASP's levels round the last filled one were these, in eV. The second spin's were the same.

```
 spin component 1
 k-point     1 :       0.2300   -0.2300    0.2500
  band No.  band energies     occupation
     77      -0.7585      1.00000
     78      -0.4325      1.00000
     79      -0.2370      1.00000
     80      -0.1677      1.00000
     81      -0.1057      1.00000
     82       0.0884      1.00000
     83       3.7590      0.00000
     84       3.8992      0.00000
     85       4.0187      0.00000
     86       4.0770      0.00000
     87       4.2545      0.00000
     88       4.4590      0.00000
```

The mean potential at the atoms differs from the perfect cell's so that −0.176 eV is added to each, and the perfect cell's highest filled level, 0.018 eV, is taken away. The shares are from VASP's projections on the atoms.

| Band | Level (eV) | Filling | Atoms spanned | Largest shares |
|---|---|---|---|---|
| 82 | −0.11 | 1.00 | 11 | Hg68 24%, Hg67 9%, Hg66 9% |
| 83 | 3.57 | 0.00 | 5.8 | Hg68 26%, Hg66 22%, Hg67 22% |

VASP's potentials at the atoms were these, in eV.

```
       1 -36.0562       2 -37.9609       3 -35.4507       4 -35.2432       5 -36.4058
       6 -36.4040       7 -36.3901       8 -36.4710       9 -36.4758      10 -36.3731
      11 -36.0398      12 -37.9662      13 -36.1221      14 -38.1176      15 -36.5661
      16 -35.2123      17 -35.3092      18 -36.5705      19 -36.3226      20 -36.2790
      21 -36.2730      22 -36.2524      23 -36.0424      24 -38.1022      25 -36.1263
      26 -38.2408      27 -35.3551      28 -35.2726      29 -36.5348      30 -36.5355
      31 -36.3892      32 -36.5213      33 -36.5147      34 -36.3633      35 -36.2064
      36 -38.2669      37 -36.1310      38 -38.5744      39 -36.5137      40 -35.2239
      41 -35.3125      42 -36.5158      43 -36.2866      44 -36.3961      45 -36.3944
      46 -36.2537      47 -36.0384      48 -38.5315      49 -81.2905      50 -81.1767
      51 -81.4526      52 -81.2059      53 -81.1328      54 -81.4915      55 -81.1959
      56 -81.1834      57 -81.4468      58 -81.2167      59 -81.1393      60 -81.5011
      61 -55.4470      62 -55.5571      63 -55.5150      64 -55.4443      65 -55.2755
      66 -46.5965      67 -46.6312      68 -46.3898
```

The point-charge model gives +0.268 eV for the images. Beyond 4.89 Å the 34 far atoms' potentials differ from the model's by −0.120 V, with a scatter of 0.063 V. So E_corr = 0.268 − (+1)(−0.120) = +0.388 eV.

E_defect − E_perfect = −525.2647 − (−545.8374) = 20.573 eV.

With the second sampling of k the same atoms gave this.

```
   1 F= -.52543273E+03 E0= -.52543273E+03  d E =-.251539E-26  mag=     0.0000
```

There the difference is −525.4327 − (−546.1529) = 20.720 eV. The error bar is √(0.147² + 0.063² + 0.001²), which is rounded to 0.16 eV.

Against the pure elements, with E_F = 0, E_f = 20.573 + (0.388) − (−24.561) + (−49.055) + (+1)(0.052) = −3.48 ± 0.16 eV. It becomes −3.48 − (−1.49) + (0.02) = −1.98 eV when fixed by the rival phases.

##### Charge 0

VASP printed this energy after each step of the relaxation, in eV, and then these last iterations.

```
   1 F= -.52128064E+03 E0= -.52128064E+03  d E =-.396221E-05  mag=     0.9994
   1 F= -.52141484E+03 E0= -.52141484E+03  d E =-.521415E+03  mag=     1.0000
   2 F= -.52160031E+03 E0= -.52160031E+03  d E =-.521600E+03  mag=     1.0000
   3 F= -.52163212E+03 E0= -.52163212E+03  d E =-.521632E+03  mag=     1.0000
   4 F= -.52166246E+03 E0= -.52166246E+03  d E =-.521662E+03  mag=     1.0000
   5 F= -.52166383E+03 E0= -.52166383E+03  d E =-.521664E+03  mag=     1.0000
   6 F= -.52166875E+03 E0= -.52166875E+03  d E =-.521669E+03  mag=     1.0000
   7 F= -.52166966E+03 E0= -.52166966E+03  d E =-.521670E+03  mag=     1.0000
   8 F= -.52167124E+03 E0= -.52167124E+03  d E =-.521671E+03  mag=     1.0000
   9 F= -.52167234E+03 E0= -.52167234E+03  d E =-.521672E+03  mag=     1.0000
  10 F= -.52167069E+03 E0= -.52167069E+03  d E =-.521671E+03  mag=     1.0000
  11 F= -.52167267E+03 E0= -.52167267E+03  d E =-.521673E+03  mag=     1.0000
  12 F= -.52166294E+03 E0= -.52166294E+03  d E =-.521663E+03  mag=     1.0000
  13 F= -.52167379E+03 E0= -.52167379E+03  d E =-.521674E+03  mag=     1.0000
   1 F= -.52167434E+03 E0= -.52167434E+03  d E =-.165806E-23  mag=     1.0000

       N       E                     dE             d eps       ncg     rms          rms(c)
DAV:   1    -0.521782145251E+03   -0.52178E+03   -0.63818E+00   400   0.609E+00    0.182E+00
DAV:   2    -0.521677988730E+03    0.10416E+00   -0.28879E-01   384   0.138E+00    0.110E+00
DAV:   3    -0.521672910555E+03    0.50782E-02   -0.68330E-02   400   0.737E-01    0.497E-01
DAV:   4    -0.521674383794E+03   -0.14732E-02   -0.15885E-02   432   0.359E-01    0.140E-01
DAV:   5    -0.521674358690E+03    0.25104E-04   -0.28040E-03   432   0.144E-01    0.556E-02
DAV:   6    -0.521674339456E+03    0.19234E-04   -0.21668E-04   272   0.429E-02
   1 F= -.52167434E+03 E0= -.52167434E+03  d E =-.165806E-23  mag=     1.0000

  free  energy   TOTEN  =      -521.67433946 eV
  energy  without entropy=     -521.67433946  energy(sigma->0) =     -521.67433946
```

It started from PET-MAD's structure, with the bonds round one or two ions bent to hold the extra charge, slightly shaken. In 15 steps F fell by 0.39 eV, E0 ended at −521.6743 eV, and the largest force ended at 0.032 eV/Å. The cell's moment is 1.00 μB. The relaxation and the second sampling of k took 7 min of wall time on 16 CPU cores.

Its atoms are H 1 to 48, Al 49 to 60, Cs 61 to 65 and Hg 66 to 68. These are the relaxed atoms nearest to the defect, and any others that moved far or hold much spin, with the moments that VASP found in their spheres.

| Atom | From the defect (Å) | Offset x, y, z (Å) | Moved (Å) | Moment (μB) |
|---|---|---|---|---|
| Cs63 (the defect's) | 0.00 | 0.00 0.00 0.00 | 0.15 | 0.01 |
| H33 | 2.81 | 1.15 −0.86 2.42 | 0.11 | 0.00 |
| H32 | 2.82 | −1.19 −0.88 2.41 | 0.10 | 0.00 |
| H16 | 2.89 | −0.02 2.83 0.56 | 0.08 | 0.00 |
| H35 | 2.89 | −0.01 1.35 2.56 | 0.02 | 0.00 |
| H4 | 2.94 | 2.72 −0.93 0.60 | 0.19 | 0.00 |
| H28 | 2.96 | −2.76 −0.92 0.58 | 0.17 | 0.00 |
| H48 | 3.04 | 1.28 −2.70 −0.59 | 0.36 | 0.00 |
| H36 | 3.15 | −1.72 −2.63 −0.08 | 0.13 | 0.00 |
| H3 | 3.17 | −0.03 0.06 −3.17 | 0.11 | 0.00 |
| H26 | 3.40 | −1.20 −3.18 −0.11 | 0.22 | 0.00 |
| Hg67 | 3.64 | −3.08 1.90 −0.36 | 0.26 | 0.06 |
| Hg66 | 3.64 | 3.00 2.03 −0.36 | 0.19 | 0.05 |
| H38 | 3.69 | 1.66 −3.28 −0.31 | 0.13 | 0.00 |
| Hg68 | 5.79 | 5.77 0.46 −0.19 | 0.35 | 0.06 |

These pairs are much closer than any of their kind in the perfect crystal: Cs–Cs at 3.95 Å.

VASP's levels round the last filled one were these, in eV.

```
 spin component 1
 k-point     1 :       0.2300   -0.2300    0.2500
  band No.  band energies     occupation
     78      -0.4389      1.00000
     79      -0.3132      1.00000
     80      -0.2420      1.00000
     81      -0.1597      1.00000
     82       0.2471      1.00000
     83       3.4498      1.00000
     84       3.8345      0.00000
     85       3.9542      0.00000
     86       4.0634      0.00000
     87       4.2218      0.00000
     88       4.4018      0.00000
     89       4.5405      0.00000
 spin component 2
 k-point     1 :       0.2300   -0.2300    0.2500
  band No.  band energies     occupation
     77      -0.8012      1.00000
     78      -0.4041      1.00000
     79      -0.2874      1.00000
     80      -0.2237      1.00000
     81      -0.1323      1.00000
     82       0.3769      1.00000
     83       3.8840      0.00000
     84       3.9774      0.00000
     85       4.0243      0.00000
     86       4.1459      0.00000
     87       4.2775      0.00000
     88       4.4702      0.00000
```

The mean potential at the atoms differs from the perfect cell's so that −0.103 eV is added to each, and the perfect cell's highest filled level, 0.018 eV, is taken away. The shares are from VASP's projections on the atoms.

| Spin | Band | Level (eV) | Filling | Atoms spanned | Largest shares |
|---|---|---|---|---|---|
| up | 82 | 0.13 | 1.00 | 5.3 | Hg68 38%, Hg67 14%, Hg66 13% |
| up | 83 | 3.33 | 1.00 | 5.4 | Hg68 27%, Hg67 23%, Hg66 22% |
| up | 84 | 3.71 | 0.00 | 18.2 | Hg67 14%, Hg68 9%, Hg66 7% |
| down | 82 | 0.26 | 1.00 | 4.2 | Hg68 44%, Hg67 15%, Hg66 14% |
| down | 83 | 3.76 | 0.00 | 18.3 | Hg67 14%, Hg68 8%, Cs63 7% |

The defect, or an ion beside it, has given up one or more of the electrons that its nominal charge would keep. The orbital that holds the electron, or part of it, spans 5.4 atoms and lies near the conduction band's edge, so the electron has gone to the band. From this start the defect doesn't localise that carrier, so this isn't counted as a charge state of its own. The carrier is taken as free, which leaves out any weaker binding.

##### Charge −1

VASP printed this energy after each step of the relaxation, in eV, and then these last iterations.

```
   1 F= -.51734467E+03 E0= -.51734054E+03  d E =-.825483E-02
   1 F= -.51767054E+03 E0= -.51767054E+03  d E =-.517671E+03
   2 F= -.51778001E+03 E0= -.51778001E+03  d E =-.517780E+03
   3 F= -.51783228E+03 E0= -.51783228E+03  d E =-.517832E+03
   4 F= -.51786478E+03 E0= -.51786478E+03  d E =-.517865E+03
   5 F= -.51788337E+03 E0= -.51788337E+03  d E =-.517883E+03
   6 F= -.51789870E+03 E0= -.51789870E+03  d E =-.517899E+03
   7 F= -.51790891E+03 E0= -.51790891E+03  d E =-.517909E+03
   8 F= -.51791795E+03 E0= -.51791795E+03  d E =-.517918E+03
   9 F= -.51793004E+03 E0= -.51793004E+03  d E =-.517930E+03
  10 F= -.51794292E+03 E0= -.51794292E+03  d E =-.517943E+03
  11 F= -.51795908E+03 E0= -.51795908E+03  d E =-.517959E+03
  12 F= -.51798296E+03 E0= -.51798296E+03  d E =-.517983E+03
  13 F= -.51799778E+03 E0= -.51799778E+03  d E =-.517998E+03
  14 F= -.51800915E+03 E0= -.51800915E+03  d E =-.518009E+03
  15 F= -.51801475E+03 E0= -.51801475E+03  d E =-.518015E+03
  16 F= -.51802018E+03 E0= -.51802018E+03  d E =-.518020E+03
  17 F= -.51802384E+03 E0= -.51802384E+03  d E =-.518024E+03
  18 F= -.51802511E+03 E0= -.51802511E+03  d E =-.518025E+03
  19 F= -.51802697E+03 E0= -.51802697E+03  d E =-.518027E+03
  20 F= -.51802973E+03 E0= -.51802973E+03  d E =-.518030E+03
  21 F= -.51803172E+03 E0= -.51803172E+03  d E =-.518032E+03
   1 F= -.51803442E+03 E0= -.51803442E+03  d E =-.325767E-14
   1 F= -.51803170E+03 E0= -.51803170E+03  d E =-.633805E-33
   1 F= -.51803947E+03 E0= -.51803947E+03  d E =-.111953E-11

       N       E                     dE             d eps       ncg     rms          rms(c)
...
DAV:   2    -0.518099903193E+03    0.84982E+00   -0.26390E+00   192   0.528E+00    0.444E+00
DAV:   3    -0.518022038357E+03    0.77865E-01   -0.79062E-01   200   0.265E+00    0.214E+00
DAV:   4    -0.518038550016E+03   -0.16512E-01   -0.11993E-01   216   0.134E+00    0.540E-01
DAV:   5    -0.518039681048E+03   -0.11310E-02   -0.99274E-03   224   0.393E-01    0.174E-01
DAV:   6    -0.518039452809E+03    0.22824E-03   -0.12305E-03   208   0.125E-01    0.679E-02
DAV:   7    -0.518039471134E+03   -0.18325E-04   -0.49538E-04   168   0.711E-02
   1 F= -.51803947E+03 E0= -.51803947E+03  d E =-.111953E-11

  free  energy   TOTEN  =      -518.03947113 eV
  energy  without entropy=     -518.03947113  energy(sigma->0) =     -518.03947113
```

It started from the perfect crystal's positions, slightly shaken. In 25 steps F fell by 0.69 eV, E0 ended at −518.0395 eV, and the largest force ended at 0.205 eV/Å. Its electrons are even in number, and this run had no unpaired spins. The relaxation and the second sampling of k took 8 min of wall time on 16 CPU cores.

Its atoms are H 1 to 48, Al 49 to 60, Cs 61 to 65 and Hg 66 to 68. These are the relaxed atoms nearest to the defect, and any others that moved far.

| Atom | From the defect (Å) | Offset x, y, z (Å) | Moved (Å) |
|---|---|---|---|
| Cs63 (the defect's) | 0.00 | 0.00 0.00 0.00 | 0.37 |
| H33 | 2.79 | 0.90 −1.04 2.43 | 0.16 |
| H16 | 2.81 | −0.35 2.73 0.59 | 0.05 |
| H4 | 2.86 | 2.53 −1.19 0.63 | 0.19 |
| H35 | 2.87 | −0.30 1.21 2.59 | 0.06 |
| H32 | 2.99 | −1.45 −1.05 2.39 | 0.12 |
| H36 | 3.03 | −1.65 −2.54 −0.10 | 0.37 |
| H3 | 3.18 | −0.35 −0.12 −3.16 | 0.15 |
| H26 | 3.19 | −1.04 −3.01 −0.10 | 0.79 |
| H28 | 3.21 | −2.99 −1.03 0.57 | 0.26 |
| H48 | 3.24 | 1.17 −2.99 −0.39 | 0.45 |
| H34 | 3.49 | 2.63 0.70 2.18 | 0.10 |
| Al50 | 3.63 | 2.66 −1.03 2.25 | 0.13 |
| Al53 | 3.70 | −0.29 2.96 2.21 | 0.05 |
| Hg67 | 3.75 | −3.40 1.54 −0.34 | 0.43 |
| Hg66 | 3.84 | 2.48 2.91 −0.38 | 0.96 |
| H38 | 3.98 | 1.44 −3.69 −0.30 | 0.42 |
| Cs64 | 4.08 | 3.06 −1.33 −2.34 | 0.57 |
| H2 | 4.66 | −1.90 4.26 0.01 | 0.33 |
| H12 | 4.68 | 3.60 −2.98 0.30 | 0.52 |
| H14 | 5.08 | 0.58 5.01 −0.62 | 0.87 |
| Hg68 | 5.20 | 5.17 0.51 −0.12 | 0.61 |
| H24 | 5.60 | 0.09 5.53 −0.92 | 1.06 |

These pairs are much closer than any of their kind in the perfect crystal: Cs–Cs at 3.82 Å and Cs–Cs at 4.08 Å.

VASP's levels round the last filled one were these, in eV.

```
 k-point     1 :       0.2300   -0.2300    0.2500
  band No.  band energies     occupation
     78      -0.5135      2.00000
     79      -0.3798      2.00000
     80      -0.2512      2.00000
     81      -0.1711      2.00000
     82       0.2847      2.00000
     83       3.4189      2.00000
     84       3.9482      0.00000
     85       4.0458      0.00000
     86       4.1833      0.00000
     87       4.2979      0.00000
     88       4.3749      0.00000
     89       4.5837      0.00000
```

The mean potential at the atoms differs from the perfect cell's so that −0.031 eV is added to each, and the perfect cell's highest filled level, 0.018 eV, is taken away. The shares are from VASP's projections on the atoms.

| Band | Level (eV) | Filling | Atoms spanned | Largest shares |
|---|---|---|---|---|
| 82 | 0.24 | 1.00 | 4.1 | Hg68 47%, Hg67 13%, Hg66 8% |
| 83 | 3.37 | 1.00 | 9.2 | Hg66 20%, Hg68 17%, Hg67 16% |
| 84 | 3.90 | 0.00 | 15.1 | Hg67 18%, Al57 10%, Cs61 7% |

The defect, or an ion beside it, has given up one or more of the electrons that its nominal charge would keep. The orbital that holds the electron, or part of it, spans 9.2 atoms and lies near the conduction band's edge, so the electron has gone to the band. From this start the defect doesn't localise that carrier, so this isn't counted as a charge state of its own. The carrier is taken as free, which leaves out any weaker binding.

##### Its transition levels

Only charge +1 counts as a state of its own, so no level is found.

#### The Al vacancy, on site Al5

##### Charge +1

VASP printed this energy after each step of the relaxation, in eV, and then these last iterations.

```
   1 F= -.53030269E+03 E0= -.53030191E+03  d E =-.155919E-02  mag=     4.0212
   1 F= -.53082805E+03 E0= -.53082805E+03  d E =-.530828E+03  mag=     2.0000
   2 F= -.53126415E+03 E0= -.53126415E+03  d E =-.531264E+03  mag=     2.0000
   1 F= -.53167299E+03 E0= -.53167299E+03  d E =-.153272E-21  mag=     2.0000
   1 F= -.53182735E+03 E0= -.53182735E+03  d E =-.716845E-13  mag=     2.0000
   1 F= -.53216673E+03 E0= -.53216673E+03  d E =-.979156E-19  mag=     2.0000
   1 F= -.53238305E+03 E0= -.53238305E+03  d E =-.303833E-11  mag=     2.0000
   1 F= -.53271533E+03 E0= -.53271533E+03  d E =-.924990E-27  mag=     2.0000
   1 F= -.53354932E+03 E0= -.53354932E+03  d E =-.112554E-16  mag=    -0.0001
   1 F= -.53457008E+03 E0= -.53457008E+03  d E =-.132998E-26  mag=    -0.0000
   1 F= -.53416635E+03 E0= -.53416635E+03  d E =-.378331E-18  mag=    -0.0000
   1 F= -.53505634E+03 E0= -.53505634E+03  d E =-.402500E-18  mag=    -0.0000
   1 F= -.53567716E+03 E0= -.53567716E+03  d E =-.482501E-24  mag=    -0.0000
   1 F= -.53580862E+03 E0= -.53580862E+03  d E =-.138013E-13  mag=    -0.0000
   1 F= -.53601185E+03 E0= -.53601185E+03  d E =-.235436E-31  mag=     0.0000
   1 F= -.53608410E+03 E0= -.53608410E+03  d E =-.483800E-11  mag=     0.0000
   1 F= -.53656499E+03 E0= -.53656499E+03  d E =-.206294E-23  mag=    -0.0000
   1 F= -.53661795E+03 E0= -.53661795E+03  d E =-.231988E-21  mag=     0.0000
   1 F= -.53653797E+03 E0= -.53653797E+03  d E =-.503565E-14  mag=     0.0000
   1 F= -.53682106E+03 E0= -.53682106E+03  d E =-.692592E-31  mag=     0.0000
   1 F= -.53694505E+03 E0= -.53694505E+03  d E =-.206458E-15  mag=    -0.0000
   1 F= -.53697378E+03 E0= -.53697378E+03  d E =-.882929E-28  mag=     0.0000
   1 F= -.53701327E+03 E0= -.53701327E+03  d E =-.424739E-12  mag=    -0.0000
   1 F= -.53709601E+03 E0= -.53709601E+03  d E =-.170136E-20  mag=     0.0000
   1 F= -.53712034E+03 E0= -.53712034E+03  d E =-.651042E-12  mag=     0.0000
   1 F= -.53716442E+03 E0= -.53716442E+03  d E =-.307863E-21  mag=     0.0000
   1 F= -.53719447E+03 E0= -.53719447E+03  d E =-.112796E-22  mag=     0.0000
   1 F= -.53722477E+03 E0= -.53722477E+03  d E =-.155537E-27  mag=     0.0000
   1 F= -.53723649E+03 E0= -.53723649E+03  d E =-.485703E-18  mag=     0.0000
   1 F= -.53724897E+03 E0= -.53724897E+03  d E =-.986381E-22  mag=     0.0000
   1 F= -.53726127E+03 E0= -.53726127E+03  d E =-.466965E-24  mag=    -0.0000
   1 F= -.53727346E+03 E0= -.53727346E+03  d E =-.314551E-27  mag=     0.0000
   1 F= -.53729102E+03 E0= -.53729102E+03  d E =-.435109E-17  mag=     0.0000
   1 F= -.53730612E+03 E0= -.53730612E+03  d E =-.247895E-15  mag=     0.0000
   1 F= -.53732496E+03 E0= -.53732496E+03  d E =-.523832E-14  mag=     0.0000
   1 F= -.53734083E+03 E0= -.53734083E+03  d E =-.170262E-15  mag=     0.0000
   1 F= -.53735561E+03 E0= -.53735561E+03  d E =-.117040E-16  mag=    -0.0000
   1 F= -.53736776E+03 E0= -.53736776E+03  d E =-.187787E-19  mag=     0.0000
   1 F= -.53738114E+03 E0= -.53738114E+03  d E =-.403596E-22  mag=    -0.0000
   1 F= -.53739489E+03 E0= -.53739489E+03  d E =-.187331E-23  mag=    -0.0000
   1 F= -.53741333E+03 E0= -.53741333E+03  d E =-.531119E-25  mag=    -0.0000
   1 F= -.53744091E+03 E0= -.53744091E+03  d E =-.165797E-11  mag=     0.0000
   1 F= -.53749359E+03 E0= -.53749359E+03  d E =-.181051E-16  mag=     0.0000
   1 F= -.53749173E+03 E0= -.53749173E+03  d E =-.108453E-22  mag=    -0.0000
   1 F= -.53760774E+03 E0= -.53760774E+03  d E =-.268675E-13  mag=     0.0000
   1 F= -.53750986E+03 E0= -.53750986E+03  d E =-.516589E-26  mag=     0.0000
   1 F= -.53771856E+03 E0= -.53771856E+03  d E =-.668820E-17  mag=     0.0000
   1 F= -.53780242E+03 E0= -.53780242E+03  d E =-.238826E-26  mag=    -0.0000
   1 F= -.53783514E+03 E0= -.53783514E+03  d E =-.322027E-31  mag=     0.0000
   1 F= -.53785915E+03 E0= -.53785915E+03  d E =-.201355E-31  mag=     0.0000
   1 F= -.53787214E+03 E0= -.53787214E+03  d E =-.177757E-25  mag=     0.0000
   1 F= -.53788545E+03 E0= -.53788545E+03  d E =-.713857E-31  mag=    -0.0000
   1 F= -.53789045E+03 E0= -.53789045E+03  d E =-.838526E-34  mag=     0.0000
   1 F= -.53789506E+03 E0= -.53789506E+03  d E =-.163371E-34  mag=     0.0000
   1 F= -.53789987E+03 E0= -.53789987E+03  d E =-.775905E-34  mag=     0.0000

       N       E                     dE             d eps       ncg     rms          rms(c)
...
DAV:   2    -0.538022995991E+03    0.65094E+00   -0.18272E+00   400   0.432E+00    0.293E+00
DAV:   3    -0.537886280389E+03    0.13672E+00   -0.83586E-01   400   0.274E+00    0.117E+00
DAV:   4    -0.537900737780E+03   -0.14457E-01   -0.17939E-01   432   0.123E+00    0.535E-01
DAV:   5    -0.537899843426E+03    0.89435E-03   -0.82958E-03   432   0.317E-01    0.176E-01
DAV:   6    -0.537899827780E+03    0.15646E-04   -0.14522E-03   416   0.126E-01    0.594E-02
DAV:   7    -0.537899869989E+03   -0.42209E-04   -0.16775E-04   272   0.473E-02
   1 F= -.53789987E+03 E0= -.53789987E+03  d E =-.775905E-34  mag=     0.0000

  free  energy   TOTEN  =      -537.89986999 eV
  energy  without entropy=     -537.89986999  energy(sigma->0) =     -537.89986999
```

It has 4 holes more than the nominal charges would give. It started from the perfect crystal's positions, with the bonds round one or two ions bent to hold the extra charge, slightly shaken. In 55 steps F fell by 7.60 eV, E0 ended at −537.8999 eV, and the largest force ended at 0.138 eV/Å. The cell's moment is 0.00 μB. The relaxation and the second sampling of k took 60 min of wall time on 16 CPU cores.

Its atoms are H 1 to 48, Al 49 to 59, Cs 60 to 63 and Hg 64 to 67. These are the relaxed atoms nearest to the defect, and any others that moved far or hold much spin, with the moments that VASP found in their spheres.

| Atom | From the defect (Å) | Offset x, y, z (Å) | Moved (Å) | Moment (μB) |
|---|---|---|---|---|
| H25 | 1.38 | 1.37 −0.10 −0.03 | 2.33 | 0.00 |
| H21 | 1.69 | −1.69 −0.01 −0.03 | 0.21 | 0.00 |
| H20 | 1.72 | 1.60 0.62 0.04 | 0.68 | 0.00 |
| H35 | 1.87 | −0.01 −1.84 0.36 | 0.12 | 0.00 |
| H22 | 2.10 | −0.01 2.09 −0.16 | 0.40 | 0.00 |
| Hg65 | 2.62 | −0.09 −2.28 −1.27 | 1.19 | 0.00 |
| H30 | 2.80 | 1.46 −1.28 2.02 | 0.43 | 0.00 |
| H29 | 2.87 | −1.48 −1.30 2.09 | 0.42 | 0.00 |
| Al56 | 3.04 | −2.82 −0.64 0.94 | 0.27 | 0.00 |
| Al54 | 3.06 | −0.01 −2.02 2.29 | 0.38 | 0.00 |
| H24 | 3.17 | 1.17 1.94 −2.21 | 0.35 | 0.00 |
| H2 | 3.33 | −1.65 1.51 −2.47 | 0.31 | 0.00 |
| H34 | 3.34 | 2.63 −2.04 0.16 | 0.30 | 0.00 |
| Al59 | 3.35 | −0.03 3.20 0.99 | 0.13 | 0.00 |
| H16 | 3.91 | −0.11 −2.63 −2.89 | 2.77 | 0.00 |
| H27 | 4.36 | 0.07 −1.90 3.92 | 0.39 | 0.00 |
| H9 | 4.39 | 1.20 4.21 0.29 | 0.34 | 0.00 |
| H8 | 4.42 | −1.26 4.22 0.31 | 0.36 | 0.00 |

VASP's levels round the last filled one were these, in eV. The second spin's were the same.

```
 spin component 1
 k-point     1 :       0.2300   -0.2300    0.2500
  band No.  band energies     occupation
     77      -0.9033      1.00000
     78      -0.6351      1.00000
     79      -0.5659      1.00000
     80      -0.3904      1.00000
     81      -0.3354      1.00000
     82      -0.1108      1.00000
     83       3.0698      0.00000
     84       3.1778      0.00000
     85       3.4758      0.00000
     86       3.7267      0.00000
     87       3.8601      0.00000
     88       4.0301      0.00000
```

The mean potential at the atoms differs from the perfect cell's so that +0.297 eV is added to each, and the perfect cell's highest filled level, 0.018 eV, is taken away. The shares are from VASP's projections on the atoms.

| Band | Level (eV) | Filling | Atoms spanned | Largest shares |
|---|---|---|---|---|
| 82 | 0.17 | 1.00 | 13.1 | H22 21%, H21 12%, Hg66 7% |
| 83 | 3.35 | 0.00 | 9.5 | Hg65 26%, Al54 14%, Hg64 6% |

VASP's potentials at the atoms were these, in eV.

```
       1 -36.5058       2 -38.2530       3 -35.7997       4 -35.5597       5 -37.1589
       6 -36.6213       7 -36.7447       8 -36.5534       9 -36.5558      10 -36.6814
      11 -36.6781      12 -38.2368      13 -36.4671      14 -38.3428      15 -36.8951
      16 -37.9948      17 -35.6235      18 -36.8962      19 -37.6119      20 -38.8687
      21 -35.1010      22 -34.7480      23 -36.4909      24 -38.3013      25 -38.9111
      26 -38.2933      27 -36.1649      28 -35.4557      29 -37.2786      30 -37.5780
      31 -37.1339      32 -36.8866      33 -36.8602      34 -37.0396      35 -37.9148
      36 -38.3199      37 -36.4781      38 -38.6026      39 -36.5798      40 -35.6130
      41 -35.7238      42 -36.6237      43 -36.4783      44 -36.8560      45 -37.0829
      46 -37.0143      47 -36.4059      48 -38.5878      49 -81.6507      50 -81.5090
      51 -82.3805      52 -81.5115      53 -81.8902      54 -82.1744      55 -81.3743
      56 -81.5567      57 -81.5706      58 -81.5487      59 -81.2803      60 -55.7590
      61 -55.7294      62 -55.7510      63 -55.9041      64 -46.9018      65 -48.1501
      66 -46.8299      67 -46.5216
```

The point-charge model gives +0.268 eV for the images. Beyond 4.89 Å the 25 far atoms' potentials differ from the model's by +0.268 V, with a scatter of 0.121 V. So E_corr = 0.268 − (+1)(0.268) = 0.000 eV.

E_defect − E_perfect = −537.8999 − (−545.8374) = 7.938 eV.

With the second sampling of k the same atoms gave this.

```
   1 F= -.53811833E+03 E0= -.53811833E+03  d E =-.278309E-14  mag=     0.0000
```

There the difference is −538.1183 − (−546.1529) = 8.035 eV. The error bar is √(0.097² + 0.121² + 0.014²), which is rounded to 0.16 eV.

Against the pure elements, with E_F = 0, E_f = 7.938 + (0.000) + (−6.666) + (+1)(0.052) = 1.32 ± 0.16 eV. It becomes 1.32 + (−0.30) = 1.02 eV when fixed by the rival phases.

##### Charge 0

VASP printed this energy after each step of the relaxation, in eV, and then these last iterations.

```
   1 F= -.53472443E+03 E0= -.53472443E+03  d E =-.990029E-16  mag=     0.9998
   1 F= -.53510930E+03 E0= -.53510930E+03  d E =-.535109E+03  mag=     1.0000
   2 F= -.53533710E+03 E0= -.53533710E+03  d E =-.535337E+03  mag=     1.0000
   3 F= -.53545050E+03 E0= -.53545050E+03  d E =-.535450E+03  mag=     1.0000
   4 F= -.53552532E+03 E0= -.53552532E+03  d E =-.535525E+03  mag=     1.0000
   5 F= -.53554055E+03 E0= -.53554055E+03  d E =-.535541E+03  mag=     1.0000
   6 F= -.53556127E+03 E0= -.53556127E+03  d E =-.535561E+03  mag=     1.0000
   7 F= -.53558296E+03 E0= -.53558296E+03  d E =-.535583E+03  mag=     1.0000
   8 F= -.53560475E+03 E0= -.53560475E+03  d E =-.535605E+03  mag=     1.0000
   9 F= -.53563121E+03 E0= -.53563121E+03  d E =-.535631E+03  mag=     1.0000
  10 F= -.53565517E+03 E0= -.53565517E+03  d E =-.535655E+03  mag=     1.0000
  11 F= -.53566952E+03 E0= -.53566952E+03  d E =-.535670E+03  mag=     1.0000
  12 F= -.53568276E+03 E0= -.53568276E+03  d E =-.535683E+03  mag=     1.0000
  13 F= -.53568834E+03 E0= -.53568834E+03  d E =-.535688E+03  mag=     1.0000
  14 F= -.53569213E+03 E0= -.53569213E+03  d E =-.535692E+03  mag=     1.0000
  15 F= -.53569464E+03 E0= -.53569464E+03  d E =-.535695E+03  mag=     1.0000
  16 F= -.53569587E+03 E0= -.53569587E+03  d E =-.535696E+03  mag=     1.0000
  17 F= -.53569728E+03 E0= -.53569728E+03  d E =-.535697E+03  mag=     1.0000
  18 F= -.53570077E+03 E0= -.53570077E+03  d E =-.535701E+03  mag=     1.0000
  19 F= -.53570119E+03 E0= -.53570119E+03  d E =-.535701E+03  mag=     1.0000
   1 F= -.53570433E+03 E0= -.53570433E+03  d E =-.439660E-27  mag=     1.0000
   1 F= -.53570442E+03 E0= -.53570442E+03  d E =-.118430E-13  mag=     1.0000
   1 F= -.53571003E+03 E0= -.53571003E+03  d E =-.263298E-33  mag=     1.0000

       N       E                     dE             d eps       ncg     rms          rms(c)
DAV:   1    -0.536015040137E+03   -0.53602E+03   -0.28215E+01   384   0.139E+01    0.413E+00
DAV:   2    -0.535711548263E+03    0.30349E+00   -0.81451E-01   384   0.264E+00    0.253E+00
DAV:   3    -0.535703816816E+03    0.77314E-02   -0.23466E-01   384   0.137E+00    0.105E+00
DAV:   4    -0.535710230956E+03   -0.64141E-02   -0.33147E-02   416   0.619E-01    0.275E-01
DAV:   5    -0.535710034029E+03    0.19693E-03   -0.25061E-03   432   0.171E-01    0.882E-02
DAV:   6    -0.535710034446E+03   -0.41629E-06   -0.50342E-04   320   0.630E-02
   1 F= -.53571003E+03 E0= -.53571003E+03  d E =-.263298E-33  mag=     1.0000

  free  energy   TOTEN  =      -535.71003445 eV
  energy  without entropy=     -535.71003445  energy(sigma->0) =     -535.71003445
```

It has 3 holes more than the nominal charges would give. It started from PET-MAD's structure, with the bonds round one or two ions bent to hold the extra charge, slightly shaken. In 23 steps F fell by 0.99 eV, E0 ended at −535.7100 eV, and the largest force ended at 0.174 eV/Å. The cell's moment is 1.00 μB. The relaxation and the second sampling of k took 12 min of wall time on 16 CPU cores.

Its atoms are H 1 to 48, Al 49 to 59, Cs 60 to 63 and Hg 64 to 67. These are the relaxed atoms nearest to the defect, and any others that moved far or hold much spin, with the moments that VASP found in their spheres.

| Atom | From the defect (Å) | Offset x, y, z (Å) | Moved (Å) | Moment (μB) |
|---|---|---|---|---|
| H16 | 1.47 | −1.38 0.19 0.47 | 2.52 | 0.00 |
| Hg65 | 1.72 | 0.48 −1.18 −1.15 | 2.19 | 0.19 |
| H20 | 1.76 | 1.76 −0.05 0.00 | 0.13 | 0.02 |
| H25 | 1.89 | −0.11 0.03 1.88 | 0.13 | 0.02 |
| H22 | 1.90 | 0.05 1.88 −0.27 | 0.31 | 0.00 |
| H35 | 1.92 | −0.31 −1.87 0.34 | 0.33 | 0.07 |
| H21 | 1.94 | −1.92 0.22 −0.07 | 0.38 | 0.00 |
| Al54 | 2.66 | −0.05 −1.58 2.14 | 0.11 | 0.00 |
| H2 | 2.93 | −1.08 1.69 −2.14 | 0.39 | 0.00 |
| H30 | 3.09 | 1.69 −1.64 1.99 | 0.09 | 0.00 |
| Al51 | 3.13 | 2.85 −0.78 1.02 | 0.08 | 0.00 |
| Al59 | 3.16 | −0.01 3.04 0.86 | 0.20 | 0.00 |
| H39 | 3.23 | −1.19 2.29 1.93 | 0.12 | 0.00 |
| H29 | 3.25 | −1.85 −1.61 2.14 | 0.12 | 0.00 |
| H24 | 3.32 | 1.36 1.97 −2.30 | 0.34 | 0.00 |
| H12 | 3.52 | −1.73 1.73 −2.52 | 0.59 | 0.00 |
| H48 | 5.36 | −4.30 2.24 −2.28 | 0.37 | 0.00 |

These pairs are much closer than any of their kind in the perfect crystal: Hg–Hg at 2.95 Å.

VASP's levels round the last filled one were these, in eV.

```
 spin component 1
 k-point     1 :       0.2300   -0.2300    0.2500
  band No.  band energies     occupation
     78      -0.8130      1.00000
     79      -0.5636      1.00000
     80      -0.4907      1.00000
     81      -0.3795      1.00000
     82      -0.2547      1.00000
     83       0.7145      1.00000
     84       3.0905      0.00000
     85       3.4705      0.00000
     86       3.6235      0.00000
     87       3.7308      0.00000
     88       3.9169      0.00000
     89       4.0423      0.00000
 spin component 2
 k-point     1 :       0.2300   -0.2300    0.2500
  band No.  band energies     occupation
     77      -0.8658      1.00000
     78      -0.7184      1.00000
     79      -0.5210      1.00000
     80      -0.4201      1.00000
     81      -0.3548      1.00000
     82      -0.1910      1.00000
     83       1.3970      0.00000
     84       3.1628      0.00000
     85       3.5279      0.00000
     86       3.6474      0.00000
     87       3.7693      0.00000
     88       3.9851      0.00000
```

The mean potential at the atoms differs from the perfect cell's so that +0.240 eV is added to each, and the perfect cell's highest filled level, 0.018 eV, is taken away. The shares are from VASP's projections on the atoms.

| Spin | Band | Level (eV) | Filling | Atoms spanned | Largest shares |
|---|---|---|---|---|---|
| up | 83 | 0.94 | 1.00 | 5.8 | Hg65 35%, Hg64 16%, H35 9% |
| up | 84 | 3.31 | 0.00 | 6.9 | Hg66 22%, Hg65 19%, Hg64 17% |
| down | 82 | 0.03 | 1.00 | 16.3 | H22 17%, H20 11%, Hg65 7% |
| down | 83 | 1.62 | 0.00 | 4.7 | Hg65 41%, Hg64 15%, H35 11% |

E_defect − E_perfect = −535.7100 − (−545.8374) = 10.127 eV.

With the second sampling of k the same atoms gave this.

```
   1 F= -.53593021E+03 E0= -.53593021E+03  d E =-.148532E-26  mag=     1.0001
```

There the difference is −535.9302 − (−546.1529) = 10.223 eV. The error bar is √(0.095² + 0.009²), which is rounded to 0.10 eV.

Against the pure elements, with E_F = 0, E_f = 10.127 + (−6.666) = 3.46 ± 0.10 eV. It becomes 3.46 + (−0.30) = 3.16 eV when fixed by the rival phases.

##### Charge −1

VASP printed this energy after each step of the relaxation, in eV, and then these last iterations.

```
   1 F= -.53015497E+03 E0= -.53015497E+03  d E =-.120013E-11  mag=     2.0000
   1 F= -.53064810E+03 E0= -.53064810E+03  d E =-.530648E+03  mag=     1.9999
   2 F= -.53114861E+03 E0= -.53114861E+03  d E =-.531149E+03  mag=     2.0000
   3 F= -.53144884E+03 E0= -.53144884E+03  d E =-.531449E+03  mag=     2.0000
   4 F= -.53159562E+03 E0= -.53159562E+03  d E =-.531596E+03  mag=     0.0200
   5 F= -.53161102E+03 E0= -.53161102E+03  d E =-.531611E+03  mag=    -0.0083
   6 F= -.53205012E+03 E0= -.53205012E+03  d E =-.532050E+03  mag=     0.0001
   7 F= -.53246016E+03 E0= -.53246016E+03  d E =-.532460E+03  mag=     0.0008
   8 F= -.53302804E+03 E0= -.53302804E+03  d E =-.533028E+03  mag=     0.0014
   9 F= -.53328921E+03 E0= -.53328921E+03  d E =-.533289E+03  mag=    -0.0011
  10 F= -.53365521E+03 E0= -.53365521E+03  d E =-.533655E+03  mag=    -0.0001
  11 F= -.53410800E+03 E0= -.53410800E+03  d E =-.534108E+03  mag=    -0.0015
  12 F= -.53437973E+03 E0= -.53437973E+03  d E =-.534380E+03  mag=     0.0001
  13 F= -.53433376E+03 E0= -.53433376E+03  d E =-.534334E+03  mag=     0.0002
  14 F= -.53450075E+03 E0= -.53450075E+03  d E =-.534501E+03  mag=    -0.0000
  15 F= -.53456675E+03 E0= -.53456675E+03  d E =-.534567E+03  mag=    -0.0003
  16 F= -.53458028E+03 E0= -.53458028E+03  d E =-.534580E+03  mag=     0.0002
  17 F= -.53458116E+03 E0= -.53458116E+03  d E =-.534581E+03  mag=     0.0002
  18 F= -.53461068E+03 E0= -.53461068E+03  d E =-.534611E+03  mag=     0.0002
  19 F= -.53461621E+03 E0= -.53461621E+03  d E =-.534616E+03  mag=     0.0004
  20 F= -.53462044E+03 E0= -.53462044E+03  d E =-.534620E+03  mag=     0.0005
  21 F= -.53462459E+03 E0= -.53462459E+03  d E =-.534625E+03  mag=    -0.0000
  22 F= -.53462703E+03 E0= -.53462703E+03  d E =-.534627E+03  mag=    -0.0002
   1 F= -.53462892E+03 E0= -.53462892E+03  d E =-.150537E-29  mag=    -0.0000

       N       E                     dE             d eps       ncg     rms          rms(c)
DAV:   1    -0.534815546040E+03   -0.53482E+03   -0.10614E+01   432   0.905E+00    0.238E+00
DAV:   2    -0.534645298267E+03    0.17025E+00   -0.50112E-01   400   0.209E+00    0.145E+00
DAV:   3    -0.534627176235E+03    0.18122E-01   -0.13702E-01   432   0.111E+00    0.653E-01
DAV:   4    -0.534628955047E+03   -0.17788E-02   -0.36063E-02   432   0.589E-01    0.225E-01
DAV:   5    -0.534628946359E+03    0.86871E-05   -0.48420E-03   432   0.212E-01    0.719E-02
DAV:   6    -0.534628922858E+03    0.23502E-04   -0.45914E-04   352   0.636E-02
   1 F= -.53462892E+03 E0= -.53462892E+03  d E =-.150537E-29  mag=    -0.0000

  free  energy   TOTEN  =      -534.62892286 eV
  energy  without entropy=     -534.62892286  energy(sigma->0) =     -534.62892286
```

It has 2 holes more than the nominal charges would give. It started from the perfect crystal's positions, with the bonds round one or two ions bent to hold the extra charge, slightly shaken. In 24 steps F fell by 4.47 eV, E0 ended at −534.6289 eV, and the largest force ended at 0.066 eV/Å. The cell's moment is 0.00 μB. The relaxation and the second sampling of k took 16 min of wall time on 16 CPU cores.

Its atoms are H 1 to 48, Al 49 to 59, Cs 60 to 63 and Hg 64 to 67. These are the relaxed atoms nearest to the defect, and any others that moved far or hold much spin, with the moments that VASP found in their spheres.

| Atom | From the defect (Å) | Offset x, y, z (Å) | Moved (Å) | Moment (μB) |
|---|---|---|---|---|
| Hg65 | 1.08 | −0.01 −0.77 −0.76 | 2.72 | 0.00 |
| H20 | 1.78 | 1.78 −0.08 0.10 | 0.04 | 0.00 |
| H21 | 1.79 | −1.79 −0.07 0.11 | 0.05 | 0.00 |
| H22 | 1.84 | 0.01 1.82 −0.22 | 0.20 | 0.00 |
| H35 | 2.05 | 0.01 −2.00 0.46 | 0.27 | 0.00 |
| H25 | 2.12 | 0.00 0.00 2.12 | 0.35 | 0.00 |
| H16 | 2.27 | −0.05 −0.13 −2.26 | 0.63 | 0.00 |
| Al54 | 2.76 | 0.00 −1.62 2.24 | 0.17 | 0.00 |
| Al59 | 3.13 | 0.01 3.00 0.90 | 0.14 | 0.00 |
| Al51 | 3.19 | 2.89 −0.83 1.07 | 0.03 | 0.00 |
| Al56 | 3.19 | −2.89 −0.83 1.06 | 0.02 | 0.00 |
| H30 | 3.20 | 1.76 −1.67 2.08 | 0.07 | 0.00 |
| H29 | 3.20 | −1.76 −1.68 2.08 | 0.07 | 0.00 |
| H39 | 3.26 | −1.16 2.30 2.00 | 0.01 | 0.00 |
| H2 | 3.37 | −1.59 1.46 −2.58 | 0.32 | 0.00 |

VASP's levels round the last filled one were these, in eV. The second spin's were the same.

```
 spin component 1
 k-point     1 :       0.2300   -0.2300    0.2500
  band No.  band energies     occupation
     78      -0.8487      1.00000
     79      -0.5365      1.00000
     80      -0.4398      1.00000
     81      -0.3870      1.00000
     82      -0.1913      1.00000
     83       0.0231      1.00000
     84       3.3107      0.00000
     85       3.3733      0.00000
     86       3.6278      0.00000
     87       3.6684      0.00000
     88       3.7691      0.00000
     89       4.1282      0.00000
```

The mean potential at the atoms differs from the perfect cell's so that +0.164 eV is added to each, and the perfect cell's highest filled level, 0.018 eV, is taken away. The shares are from VASP's projections on the atoms.

| Band | Level (eV) | Filling | Atoms spanned | Largest shares |
|---|---|---|---|---|
| 83 | 0.17 | 1.00 | 17.8 | Hg65 13%, H22 10%, H20 10% |
| 84 | 3.46 | 0.00 | 7.8 | Hg64 23%, Hg67 21%, Hg66 14% |

VASP's potentials at the atoms were these, in eV.

```
       1 -36.4987       2 -38.5793       3 -35.8368       4 -35.5377       5 -36.8239
       6 -36.8344       7 -36.7390       8 -36.6220       9 -36.6225      10 -36.7098
      11 -36.4691      12 -38.6007      13 -36.4517      14 -38.7334      15 -36.8672
      16 -37.6943      17 -35.8140      18 -36.8773      19 -36.5090      20 -35.9713
      21 -35.9928      22 -34.9596      23 -36.4256      24 -38.7052      25 -35.1659
      26 -38.6276      27 -35.7168      28 -35.5409      29 -36.7134      30 -36.7230
      31 -36.7333      32 -36.7122      33 -36.7066      34 -36.7007      35 -37.5571
      36 -38.6485      37 -36.4476      38 -38.8870      39 -36.7334      40 -35.6224
      41 -35.8071      42 -36.7374      43 -36.4524      44 -36.7584      45 -36.7535
      46 -36.5780      47 -36.4260      48 -38.8557      49 -81.6068      50 -81.4367
      51 -81.6050      52 -81.6034      53 -81.7802      54 -81.3251      55 -81.4403
      56 -81.6064      57 -81.6018      58 -81.4490      59 -81.3801      60 -55.9960
      61 -55.9459      62 -55.9966      63 -55.9190      64 -47.0593      65 -47.5677
      66 -47.0681      67 -46.8129
```

The point-charge model gives +0.268 eV for the images. Beyond 4.89 Å the 23 far atoms' potentials differ from the model's by +0.176 V, with a scatter of 0.100 V. So E_corr = 0.268 − (−1)(0.176) = +0.445 eV.

E_defect − E_perfect = −534.6289 − (−545.8374) = 11.208 eV.

With the second sampling of k the same atoms gave this.

```
   1 F= -.53481239E+03 E0= -.53481239E+03  d E =-.700381E-26  mag=    -0.0000
```

There the difference is −534.8124 − (−546.1529) = 11.340 eV. The error bar is √(0.132² + 0.100² + 0.002²), which is rounded to 0.17 eV.

Against the pure elements, with E_F = 0, E_f = 11.208 + (0.445) + (−6.666) + (−1)(0.052) = 4.94 ± 0.17 eV. It becomes 4.94 + (−0.30) = 4.64 eV when fixed by the rival phases.

##### Charge −2

VASP printed this energy after each step of the relaxation, in eV, and then these last iterations.

```
   1 F= -.52942336E+03 E0= -.52942336E+03  d E =-.400323E-25  mag=     1.0000
   1 F= -.53025124E+03 E0= -.53025124E+03  d E =-.530251E+03  mag=     1.0000
   2 F= -.53067133E+03 E0= -.53067133E+03  d E =-.530671E+03  mag=     1.0000
   3 F= -.53093897E+03 E0= -.53093897E+03  d E =-.530939E+03  mag=     1.0000
   4 F= -.53069990E+03 E0= -.53069990E+03  d E =-.530700E+03  mag=     1.0000
   5 F= -.53109924E+03 E0= -.53109924E+03  d E =-.531099E+03  mag=     1.0000
   6 F= -.53124434E+03 E0= -.53124434E+03  d E =-.531244E+03  mag=     1.0000
   7 F= -.53132357E+03 E0= -.53132357E+03  d E =-.531324E+03  mag=     1.0000
   8 F= -.53138942E+03 E0= -.53138942E+03  d E =-.531389E+03  mag=     1.0000
   9 F= -.53142882E+03 E0= -.53142882E+03  d E =-.531429E+03  mag=     1.0000
  10 F= -.53144089E+03 E0= -.53144089E+03  d E =-.531441E+03  mag=     1.0000
  11 F= -.53148200E+03 E0= -.53148200E+03  d E =-.531482E+03  mag=     1.0000
  12 F= -.53152548E+03 E0= -.53152548E+03  d E =-.531525E+03  mag=     1.0000
  13 F= -.53157129E+03 E0= -.53157129E+03  d E =-.531571E+03  mag=     1.0000
  14 F= -.53159297E+03 E0= -.53159297E+03  d E =-.531593E+03  mag=     1.0000
  15 F= -.53161445E+03 E0= -.53161445E+03  d E =-.531614E+03  mag=     1.0000
  16 F= -.53166310E+03 E0= -.53166310E+03  d E =-.531663E+03  mag=     1.0000
  17 F= -.53168599E+03 E0= -.53168599E+03  d E =-.531686E+03  mag=     1.0000
  18 F= -.53171135E+03 E0= -.53171135E+03  d E =-.531711E+03  mag=     1.0000
  19 F= -.53172519E+03 E0= -.53172519E+03  d E =-.531725E+03  mag=     1.0000
  20 F= -.53174759E+03 E0= -.53174759E+03  d E =-.531748E+03  mag=     1.0000
  21 F= -.53176028E+03 E0= -.53176028E+03  d E =-.531760E+03  mag=     1.0000
  22 F= -.53177267E+03 E0= -.53177267E+03  d E =-.531773E+03  mag=     1.0000
  23 F= -.53178254E+03 E0= -.53178254E+03  d E =-.531783E+03  mag=     1.0000
  24 F= -.53179192E+03 E0= -.53179192E+03  d E =-.531792E+03  mag=     1.0000
  25 F= -.53180696E+03 E0= -.53180696E+03  d E =-.531807E+03  mag=     1.0000
  26 F= -.53181509E+03 E0= -.53181509E+03  d E =-.531815E+03  mag=     1.0000
  27 F= -.53182109E+03 E0= -.53182109E+03  d E =-.531821E+03  mag=     1.0000
  28 F= -.53182608E+03 E0= -.53182608E+03  d E =-.531826E+03  mag=     1.0000
  29 F= -.53183533E+03 E0= -.53183533E+03  d E =-.531835E+03  mag=     1.0000
  30 F= -.53184384E+03 E0= -.53184384E+03  d E =-.531844E+03  mag=     1.0000
  31 F= -.53185358E+03 E0= -.53185358E+03  d E =-.531854E+03  mag=     1.0000
  32 F= -.53186057E+03 E0= -.53186057E+03  d E =-.531861E+03  mag=     1.0000
  33 F= -.53186798E+03 E0= -.53186798E+03  d E =-.531868E+03  mag=     1.0000
  34 F= -.53187442E+03 E0= -.53187442E+03  d E =-.531874E+03  mag=     1.0000
  35 F= -.53187777E+03 E0= -.53187777E+03  d E =-.531878E+03  mag=     1.0000
  36 F= -.53188033E+03 E0= -.53188033E+03  d E =-.531880E+03  mag=     1.0000
  37 F= -.53188267E+03 E0= -.53188267E+03  d E =-.531883E+03  mag=     1.0000
   1 F= -.53188472E+03 E0= -.53188472E+03  d E =-.175745E-21  mag=     1.0000

       N       E                     dE             d eps       ncg     rms          rms(c)
DAV:   1    -0.531953561206E+03   -0.53195E+03   -0.42444E+00   400   0.590E+00    0.156E+00
DAV:   2    -0.531893820573E+03    0.59741E-01   -0.16624E-01   400   0.146E+00    0.921E-01
DAV:   3    -0.531883145255E+03    0.10675E-01   -0.70630E-02   400   0.837E-01    0.408E-01
DAV:   4    -0.531884719296E+03   -0.15740E-02   -0.15143E-02   432   0.388E-01    0.170E-01
DAV:   5    -0.531884717484E+03    0.18116E-05   -0.46394E-04   344   0.787E-02
   1 F= -.53188472E+03 E0= -.53188472E+03  d E =-.175745E-21  mag=     1.0000

  free  energy   TOTEN  =      -531.88471748 eV
  energy  without entropy=     -531.88471748  energy(sigma->0) =     -531.88471748
```

It has 1 hole more than the nominal charges would give. It started from the perfect crystal's positions, with the bonds round one or two ions bent to hold the extra charge, slightly shaken. In 39 steps F fell by 2.46 eV, E0 ended at −531.8847 eV, and the largest force ended at 0.102 eV/Å. The cell's moment is 1.00 μB. The relaxation and the second sampling of k took 9 min of wall time on 16 CPU cores.

Its atoms are H 1 to 48, Al 49 to 59, Cs 60 to 63 and Hg 64 to 67. These are the relaxed atoms nearest to the defect, and any others that moved far or hold much spin, with the moments that VASP found in their spheres.

| Atom | From the defect (Å) | Offset x, y, z (Å) | Moved (Å) | Moment (μB) |
|---|---|---|---|---|
| Hg65 | 1.39 | 0.38 −0.80 −1.07 | 2.54 | 0.11 |
| H21 | 1.72 | −1.71 −0.04 0.11 | 0.05 | 0.00 |
| H20 | 1.78 | 1.78 −0.07 0.13 | 0.07 | 0.03 |
| H22 | 1.88 | 0.07 1.86 −0.28 | 0.30 | 0.00 |
| H35 | 2.03 | 0.06 −1.96 0.51 | 0.28 | 0.00 |
| H25 | 2.10 | 0.07 0.07 2.09 | 0.33 | 0.00 |
| H16 | 2.58 | −1.00 −0.94 −2.18 | 1.34 | 0.05 |
| Al54 | 2.65 | 0.04 −1.56 2.14 | 0.13 | 0.00 |
| Al56 | 3.08 | −2.80 −0.79 1.03 | 0.14 | 0.00 |
| Al59 | 3.13 | 0.04 3.01 0.86 | 0.21 | 0.00 |
| H29 | 3.18 | −1.74 −1.63 2.11 | 0.06 | 0.00 |
| Al51 | 3.24 | 2.93 −0.83 1.10 | 0.05 | 0.02 |
| H39 | 3.24 | −1.13 2.32 1.96 | 0.08 | 0.00 |
| H30 | 3.25 | 1.83 −1.65 2.12 | 0.13 | 0.00 |
| H2 | 3.29 | −1.67 1.33 −2.50 | 0.38 | 0.00 |
| H14 | 3.68 | 1.65 1.60 −2.87 | 0.32 | 0.00 |
| Hg64 | 4.13 | 2.98 −1.27 −2.57 | 0.32 | 0.05 |
| H38 | 5.65 | −4.69 1.90 −2.51 | 0.57 | 0.00 |
| H48 | 5.88 | 0.92 −5.25 −2.48 | 0.47 | 0.00 |

VASP's levels round the last filled one were these, in eV.

```
 spin component 1
 k-point     1 :       0.2300   -0.2300    0.2500
  band No.  band energies     occupation
     79      -0.6047      1.00000
     80      -0.4460      1.00000
     81      -0.4027      1.00000
     82      -0.1569      1.00000
     83       0.2852      1.00000
     84       2.0860      1.00000
     85       3.2633      0.00000
     86       3.5094      0.00000
     87       3.6142      0.00000
     88       3.7638      0.00000
     89       3.9178      0.00000
     90       4.2145      0.00000
 spin component 2
 k-point     1 :       0.2300   -0.2300    0.2500
  band No.  band energies     occupation
     78      -0.6650      1.00000
     79      -0.5838      1.00000
     80      -0.4140      1.00000
     81      -0.3766      1.00000
     82      -0.1274      1.00000
     83       0.3477      1.00000
     84       2.5968      0.00000
     85       3.3261      0.00000
     86       3.5640      0.00000
     87       3.6769      0.00000
     88       3.8246      0.00000
     89       4.0252      0.00000
```

The mean potential at the atoms differs from the perfect cell's so that +0.161 eV is added to each, and the perfect cell's highest filled level, 0.018 eV, is taken away. The shares are from VASP's projections on the atoms.

| Spin | Band | Level (eV) | Filling | Atoms spanned | Largest shares |
|---|---|---|---|---|---|
| up | 83 | 0.43 | 1.00 | 11.5 | Hg67 16%, Hg66 14%, Hg65 14% |
| up | 84 | 2.23 | 1.00 | 6.5 | Hg65 30%, Hg64 14%, Hg66 13% |
| up | 85 | 3.41 | 0.00 | 15.3 | Hg64 13%, Hg65 12%, Hg66 11% |
| down | 83 | 0.49 | 1.00 | 11.3 | Hg65 16%, Hg67 15%, Hg66 13% |
| down | 84 | 2.74 | 0.00 | 7 | Hg65 28%, Hg64 14%, Hg66 14% |

VASP's potentials at the atoms were these, in eV.

```
       1 -36.5657       2 -38.7253       3 -35.9400       4 -35.5936       5 -36.9189
       6 -36.7591       7 -36.7523       8 -36.6740       9 -36.6477      10 -36.6823
      11 -36.5343      12 -38.7069      13 -36.5417      14 -39.0258      15 -36.8986
      16 -37.1022      17 -35.8979      18 -36.8911      19 -36.2564      20 -36.4353
      21 -35.2212      22 -35.0180      23 -36.4955      24 -38.9845      25 -35.0084
      26 -38.6556      27 -35.5929      28 -35.5946      29 -36.6590      30 -36.7242
      31 -36.8792      32 -36.7497      33 -36.7420      34 -36.7903      35 -36.1052
      36 -38.6777      37 -36.5432      38 -39.0964      39 -36.7796      40 -35.6755
      41 -35.9123      42 -36.8095      43 -36.5018      44 -36.7069      45 -36.8180
      46 -36.5998      47 -36.4980      48 -39.0842      49 -81.6798      50 -81.5352
      51 -81.7177      52 -81.6593      53 -81.7427      54 -80.9972      55 -81.5270
      56 -81.4464      57 -81.6759      58 -81.4954      59 -81.4848      60 -56.1141
      61 -56.0706      62 -56.0540      63 -55.8934      64 -47.0490      65 -47.0708
      66 -47.0207      67 -46.7387
```

The point-charge model gives +1.073 eV for the images. Beyond 4.89 Å the 23 far atoms' potentials differ from the model's by +0.163 V, with a scatter of 0.129 V. So E_corr = 1.073 − (−2)(0.163) = +1.399 eV.

E_defect − E_perfect = −531.8847 − (−545.8374) = 13.953 eV.

With the second sampling of k the same atoms gave this.

```
   1 F= -.53201893E+03 E0= -.53201893E+03  d E =-.129098E-12  mag=     1.0000
```

There the difference is −532.0189 − (−546.1529) = 14.134 eV. The error bar is √(0.181² + 0.259² + 0.007²), which is rounded to 0.32 eV.

Against the pure elements, with E_F = 0, E_f = 13.953 + (1.399) + (−6.666) + (−2)(0.052) = 8.58 ± 0.32 eV. It becomes 8.58 + (−0.30) = 8.28 eV when fixed by the rival phases.

##### Charge −3

VASP printed this energy after each step of the relaxation, in eV, and then these last iterations.

```
   1 F= -.52783929E+03 E0= -.52783929E+03  d E =-.767371E-14
   1 F= -.52929105E+03 E0= -.52929105E+03  d E =-.529291E+03
   2 F= -.52960774E+03 E0= -.52960774E+03  d E =-.529608E+03
   3 F= -.52968823E+03 E0= -.52968823E+03  d E =-.529688E+03
   4 F= -.52980348E+03 E0= -.52980348E+03  d E =-.529803E+03
   5 F= -.52984952E+03 E0= -.52984952E+03  d E =-.529850E+03
   6 F= -.52990894E+03 E0= -.52990894E+03  d E =-.529909E+03
   7 F= -.52993386E+03 E0= -.52993386E+03  d E =-.529934E+03
   8 F= -.52994792E+03 E0= -.52994792E+03  d E =-.529948E+03
   9 F= -.52995526E+03 E0= -.52995526E+03  d E =-.529955E+03
  10 F= -.52996309E+03 E0= -.52996309E+03  d E =-.529963E+03
  11 F= -.52996917E+03 E0= -.52996917E+03  d E =-.529969E+03
  12 F= -.52997439E+03 E0= -.52997439E+03  d E =-.529974E+03
  13 F= -.52997930E+03 E0= -.52997930E+03  d E =-.529979E+03
  14 F= -.52998332E+03 E0= -.52998332E+03  d E =-.529983E+03
  15 F= -.52998686E+03 E0= -.52998686E+03  d E =-.529987E+03
  16 F= -.52999041E+03 E0= -.52999041E+03  d E =-.529990E+03
  17 F= -.52999170E+03 E0= -.52999170E+03  d E =-.529992E+03
  18 F= -.52999622E+03 E0= -.52999622E+03  d E =-.529996E+03
  19 F= -.52999873E+03 E0= -.52999873E+03  d E =-.529999E+03
   1 F= -.53000109E+03 E0= -.53000109E+03  d E =-.328749E-29
   1 F= -.52999890E+03 E0= -.52999890E+03  d E =-.677191E-30
   1 F= -.53000542E+03 E0= -.53000542E+03  d E =-.109122E-32

       N       E                     dE             d eps       ncg     rms          rms(c)
...
DAV:   2    -0.530215020235E+03    0.22450E+01   -0.68190E+00   200   0.974E+00    0.990E+00
DAV:   3    -0.529976225766E+03    0.23879E+00   -0.17207E+00   200   0.411E+00    0.511E+00
DAV:   4    -0.530002315592E+03   -0.26090E-01   -0.28845E-01   216   0.246E+00    0.848E-01
DAV:   5    -0.530005944388E+03   -0.36288E-02   -0.37324E-02   216   0.730E-01    0.310E-01
DAV:   6    -0.530005400290E+03    0.54410E-03   -0.25323E-03   208   0.176E-01    0.146E-01
DAV:   7    -0.530005422732E+03   -0.22442E-04   -0.94677E-04   216   0.113E-01
   1 F= -.53000542E+03 E0= -.53000542E+03  d E =-.109122E-32

  free  energy   TOTEN  =      -530.00542273 eV
  energy  without entropy=     -530.00542273  energy(sigma->0) =     -530.00542273
```

At this charge every ion could keep its nominal one. It started from the perfect crystal's positions, slightly shaken. In 23 steps F fell by 2.17 eV, E0 ended at −530.0054 eV, and the largest force ended at 0.104 eV/Å. Its electrons are even in number, and this run had no unpaired spins. The relaxation and the second sampling of k took 10 min of wall time on 16 CPU cores.

Its atoms are H 1 to 48, Al 49 to 59, Cs 60 to 63 and Hg 64 to 67. These are the relaxed atoms nearest to the defect, and any others that moved far.

| Atom | From the defect (Å) | Offset x, y, z (Å) | Moved (Å) |
|---|---|---|---|
| H20 | 1.77 | 1.77 −0.08 −0.05 | 0.17 |
| H21 | 1.79 | −1.79 −0.08 −0.06 | 0.18 |
| H22 | 1.97 | 0.03 1.96 −0.08 | 0.24 |
| H35 | 2.03 | 0.00 −1.96 0.53 | 0.28 |
| H25 | 2.11 | −0.01 0.28 2.10 | 0.39 |
| Al54 | 2.42 | −0.01 −1.34 2.01 | 0.35 |
| H16 | 2.48 | −0.13 −1.08 −2.23 | 1.08 |
| H2 | 3.02 | −1.24 1.42 −2.36 | 0.19 |
| Al51 | 3.09 | 2.83 −0.73 1.00 | 0.14 |
| Al56 | 3.10 | −2.84 −0.73 0.99 | 0.13 |
| H30 | 3.14 | 1.79 −1.49 2.11 | 0.13 |
| H29 | 3.14 | −1.79 −1.50 2.10 | 0.13 |
| Al59 | 3.28 | 0.01 3.12 1.03 | 0.02 |
| Hg64 | 3.31 | 2.15 −1.00 −2.31 | 0.75 |
| Hg66 | 3.51 | −2.34 −1.04 −2.41 | 0.60 |
| Hg65 | 4.22 | −0.02 −3.43 −2.47 | 0.48 |
| H26 | 4.78 | 4.00 1.27 −2.29 | 0.52 |
| H38 | 4.80 | −3.85 1.36 −2.52 | 0.41 |
| H48 | 5.32 | −4.29 1.98 −2.46 | 0.40 |

VASP's levels round the last filled one were these, in eV.

```
 k-point     1 :       0.2300   -0.2300    0.2500
  band No.  band energies     occupation
     79      -0.5498      2.00000
     80      -0.3938      2.00000
     81      -0.3372      2.00000
     82      -0.1291      2.00000
     83      -0.0079      2.00000
     84       0.9576      2.00000
     85       3.2005      0.00000
     86       3.4167      0.00000
     87       3.5844      0.00000
     88       3.6446      0.00000
     89       3.7494      0.00000
     90       4.0145      0.00000
```

The mean potential at the atoms differs from the perfect cell's so that +0.125 eV is added to each, and the perfect cell's highest filled level, 0.018 eV, is taken away. The shares are from VASP's projections on the atoms.

| Band | Level (eV) | Filling | Atoms spanned | Largest shares |
|---|---|---|---|---|
| 84 | 1.06 | 1.00 | 5 | H16 29%, Hg66 24%, Hg64 21% |
| 85 | 3.31 | 0.00 | 7.2 | Hg65 25%, Hg64 16%, Hg66 15% |

VASP's potentials at the atoms were these, in eV.

```
       1 -36.6130       2 -38.8366       3 -35.9374       4 -35.6863       5 -36.7449
       6 -36.7327       7 -36.8890       8 -36.7949       9 -36.7988      10 -36.8421
      11 -36.5996      12 -38.8291      13 -36.6376      14 -39.1127      15 -36.8884
      16 -35.3569      17 -35.9967      18 -36.8873      19 -35.7556      20 -35.3248
      21 -35.2260      22 -34.8782      23 -36.6075      24 -39.0718      25 -35.1914
      26 -38.6862      27 -35.7074      28 -35.7307      29 -36.6672      30 -36.6962
      31 -36.8712      32 -36.8514      33 -36.8310      34 -36.8235      35 -35.0226
      36 -38.6861      37 -36.6365      38 -38.8026      39 -36.9148      40 -35.5977
      41 -36.0086      42 -36.9246      43 -36.6132      44 -36.7642      45 -36.7776
      46 -36.5824      47 -36.5999      48 -38.8033      49 -81.6199      50 -81.5854
      51 -81.5349      52 -81.6984      53 -81.7266      54 -80.8186      55 -81.5806
      56 -81.5032      57 -81.6993      58 -81.4490      59 -81.4892      60 -56.2387
      61 -55.9637      62 -56.2699      63 -56.2831      64 -46.8291      65 -46.9394
      66 -46.8574      67 -47.1103
```

The point-charge model gives +2.414 eV for the images. Beyond 4.89 Å the 22 far atoms' potentials differ from the model's by +0.110 V, with a scatter of 0.128 V. So E_corr = 2.414 − (−3)(0.110) = +2.743 eV.

E_defect − E_perfect = −530.0054 − (−545.8374) = 15.832 eV.

With the second sampling of k the same atoms gave this.

```
   1 F= -.53031775E+03 E0= -.53031775E+03  d E =-.181552E-11
```

There the difference is −530.3178 − (−546.1529) = 15.835 eV. The error bar is √(0.003² + 0.384² + 0.007²), which is rounded to 0.39 eV.

Against the pure elements, with E_F = 0, E_f = 15.832 + (2.743) + (−6.666) + (−3)(0.052) = 11.75 ± 0.39 eV. It becomes 11.75 + (−0.30) = 11.45 eV when fixed by the rival phases.

##### Its transition levels

Its lowest states cross where E_F = (4.94 − (1.32))/2 = 1.81 eV, from +1 to −1.

#### The Al interstitial, from void 1

##### Charge +3

VASP printed this energy after each step of the relaxation, in eV, and then these last iterations.

```
   1 F= -.55296855E+03 E0= -.55296855E+03  d E =-.112056E-08
   1 F= -.55346509E+03 E0= -.55346509E+03  d E =-.553465E+03
   2 F= -.55370781E+03 E0= -.55370781E+03  d E =-.553708E+03
   3 F= -.55389629E+03 E0= -.55389629E+03  d E =-.553896E+03
   4 F= -.55412012E+03 E0= -.55412012E+03  d E =-.554120E+03
   5 F= -.55423792E+03 E0= -.55423792E+03  d E =-.554238E+03
   6 F= -.55447537E+03 E0= -.55447537E+03  d E =-.554475E+03
   7 F= -.55469655E+03 E0= -.55469655E+03  d E =-.554697E+03
   8 F= -.55485521E+03 E0= -.55485521E+03  d E =-.554855E+03
   9 F= -.55501250E+03 E0= -.55501250E+03  d E =-.555012E+03
  10 F= -.55512295E+03 E0= -.55512295E+03  d E =-.555123E+03
  11 F= -.55522813E+03 E0= -.55522813E+03  d E =-.555228E+03
  12 F= -.55527237E+03 E0= -.55527237E+03  d E =-.555272E+03
  13 F= -.55532085E+03 E0= -.55532085E+03  d E =-.555321E+03
  14 F= -.55535821E+03 E0= -.55535821E+03  d E =-.555358E+03
  15 F= -.55539789E+03 E0= -.55539789E+03  d E =-.555398E+03
  16 F= -.55547969E+03 E0= -.55547969E+03  d E =-.555480E+03
  17 F= -.55548290E+03 E0= -.55548290E+03  d E =-.555483E+03
  18 F= -.55556208E+03 E0= -.55556208E+03  d E =-.555562E+03
  19 F= -.55560965E+03 E0= -.55560965E+03  d E =-.555610E+03
  20 F= -.55569019E+03 E0= -.55569019E+03  d E =-.555690E+03
  21 F= -.55573949E+03 E0= -.55573949E+03  d E =-.555739E+03
  22 F= -.55579443E+03 E0= -.55579443E+03  d E =-.555794E+03
  23 F= -.55583326E+03 E0= -.55583326E+03  d E =-.555833E+03
  24 F= -.55587349E+03 E0= -.55587349E+03  d E =-.555873E+03
  25 F= -.55591426E+03 E0= -.55591426E+03  d E =-.555914E+03
  26 F= -.55594881E+03 E0= -.55594881E+03  d E =-.555949E+03
  27 F= -.55595340E+03 E0= -.55595340E+03  d E =-.555953E+03
  28 F= -.55600303E+03 E0= -.55600303E+03  d E =-.556003E+03
  29 F= -.55602316E+03 E0= -.55602316E+03  d E =-.556023E+03
  30 F= -.55603712E+03 E0= -.55603712E+03  d E =-.556037E+03
  31 F= -.55604655E+03 E0= -.55604655E+03  d E =-.556047E+03
  32 F= -.55605382E+03 E0= -.55605382E+03  d E =-.556054E+03
  33 F= -.55606252E+03 E0= -.55606252E+03  d E =-.556063E+03
  34 F= -.55606743E+03 E0= -.55606743E+03  d E =-.556067E+03
  35 F= -.55607283E+03 E0= -.55607283E+03  d E =-.556073E+03
  36 F= -.55607731E+03 E0= -.55607731E+03  d E =-.556077E+03
  37 F= -.55608092E+03 E0= -.55608092E+03  d E =-.556081E+03
  38 F= -.55608573E+03 E0= -.55608573E+03  d E =-.556086E+03
  39 F= -.55608887E+03 E0= -.55608887E+03  d E =-.556089E+03
   1 F= -.55609055E+03 E0= -.55609055E+03  d E =-.191529E-13

       N       E                     dE             d eps       ncg     rms          rms(c)
DAV:   1    -0.556207384694E+03   -0.55621E+03   -0.77631E+00   200   0.778E+00    0.201E+00
DAV:   2    -0.556094925254E+03    0.11246E+00   -0.34978E-01   192   0.174E+00    0.124E+00
DAV:   3    -0.556089117405E+03    0.58078E-02   -0.76675E-02   200   0.934E-01    0.595E-01
DAV:   4    -0.556090521588E+03   -0.14042E-02   -0.16115E-02   216   0.443E-01    0.153E-01
DAV:   5    -0.556090557652E+03   -0.36064E-04   -0.22280E-03   216   0.142E-01    0.843E-02
DAV:   6    -0.556090547949E+03    0.97028E-05   -0.16329E-04   128   0.401E-02
   1 F= -.55609055E+03 E0= -.55609055E+03  d E =-.191529E-13

  free  energy   TOTEN  =      -556.09054795 eV
  energy  without entropy=     -556.09054795  energy(sigma->0) =     -556.09054795
```

At this charge every ion could keep its nominal one. It started from PET-MAD's structure, slightly shaken. In 41 steps F fell by 3.12 eV, E0 ended at −556.0906 eV, and the largest force ended at 0.081 eV/Å. Its electrons are even in number, and this run had no unpaired spins. The relaxation and the second sampling of k took 13 min of wall time on 16 CPU cores.

Its atoms are H 1 to 48, Al 49 to 61, Cs 62 to 65 and Hg 66 to 69. These are the relaxed atoms nearest to the defect, and any others that moved far.

| Atom | From the defect (Å) | Offset x, y, z (Å) | Moved (Å) |
|---|---|---|---|
| Al61 (the defect's) | 0.00 | 0.00 0.00 0.00 |  |
| H19 | 1.60 | 0.62 −1.26 −0.77 | 2.36 |
| H27 | 1.66 | −0.55 0.99 −1.20 | 0.46 |
| Hg69 | 2.50 | −1.69 −0.33 1.81 | 1.67 |
| Hg68 | 2.53 | 1.69 0.95 1.63 | 1.86 |
| H24 | 2.88 | 1.11 −2.06 1.68 | 0.22 |
| Al55 | 3.23 | −0.31 0.90 −3.08 | 0.40 |
| H30 | 3.23 | 1.33 0.58 −2.89 | 0.20 |
| H14 | 3.56 | 1.55 −2.66 1.78 | 0.34 |
| H29 | 3.64 | −1.92 0.49 −3.05 | 0.16 |
| Cs62 | 3.74 | 3.58 −0.93 −0.57 | 1.08 |
| Cs65 | 3.77 | −0.09 3.74 −0.47 | 0.33 |
| H28 | 3.87 | 2.91 −0.33 2.53 | 0.30 |
| Cs64 | 3.93 | −3.82 −0.56 −0.76 | 0.65 |
| H12 | 4.62 | −2.91 −3.15 1.73 | 1.47 |
| H36 | 4.92 | 3.86 −2.22 2.08 | 0.30 |
| H2 | 4.99 | −2.65 −3.85 1.73 | 1.46 |
| Al54 | 5.14 | −0.27 −2.93 −4.22 | 0.36 |
| Al50 | 5.45 | −3.23 −0.31 4.38 | 0.31 |
| H38 | 5.66 | −4.85 −2.37 1.69 | 0.51 |
| H3 | 5.84 | 5.57 0.87 −1.53 | 0.30 |
| H48 | 5.86 | −5.32 −1.78 1.69 | 0.51 |
| Hg67 | 5.98 | 5.57 0.88 1.97 | 0.34 |

These pairs are much closer than any of their kind in the perfect crystal: Hg–Al at 2.50 Å, Hg–Al at 2.53 Å and Cs–Cs at 3.85 Å.

VASP's levels round the last filled one were these, in eV.

```
 k-point     1 :       0.2300   -0.2300    0.2500
  band No.  band energies     occupation
     79      -0.7078      2.00000
     80      -0.5107      2.00000
     81      -0.3833      2.00000
     82      -0.2248      2.00000
     83       0.0697      2.00000
     84       0.1397      2.00000
     85       2.7393      0.00000
     86       3.3435      0.00000
     87       3.5577      0.00000
     88       3.7383      0.00000
     89       3.9031      0.00000
     90       4.2399      0.00000
```

The mean potential at the atoms differs from the perfect cell's so that −0.094 eV is added to each, and the perfect cell's highest filled level, 0.018 eV, is taken away. The shares are from VASP's projections on the atoms.

| Band | Level (eV) | Filling | Atoms spanned | Largest shares |
|---|---|---|---|---|
| 84 | 0.03 | 1.00 | 14.4 | Hg68 16%, H28 13%, Hg67 9% |
| 85 | 2.63 | 0.00 | 4.9 | Hg68 40%, Al61 17%, Hg69 9% |
| 86 | 3.23 | 0.00 | 10.8 | Hg69 21%, Hg68 14%, Al55 10% |

VASP's potentials at the atoms were these, in eV.

```
       1 -36.1312       2 -37.7717       3 -35.3191       4 -37.1070       5 -36.4927
       6 -36.4811       7 -36.5121       8 -36.6499       9 -36.3111      10 -36.6081
      11 -36.1506      12 -37.7954      13 -36.2854      14 -37.6725      15 -36.6721
      16 -35.2557      17 -35.1881      18 -36.4741      19 -36.2887      20 -36.3907
      21 -36.3627      22 -36.4422      23 -36.1532      24 -37.6800      25 -36.5216
      26 -37.7458      27 -37.4515      28 -36.3628      29 -36.6591      30 -36.5939
      31 -36.4997      32 -36.4988      33 -36.7045      34 -36.6260      35 -36.3160
      36 -37.7403      37 -36.2493      38 -38.0144      39 -36.2865      40 -35.2391
      41 -35.1893      42 -36.4672      43 -36.4109      44 -36.2431      45 -36.2648
      46 -36.8486      47 -36.2079      48 -38.0486      49 -81.0715      50 -81.5136
      51 -81.6446      52 -81.1821      53 -81.1922      54 -81.6890      55 -81.7365
      56 -81.3498      57 -81.4969      58 -81.1755      59 -81.1113      60 -81.6180
      61 -81.9978      62 -54.9957      63 -54.6638      64 -55.0864      65 -55.1204
      66 -46.2918      67 -46.0973      68 -47.5179      69 -47.6983
```

H4, 4.3 Å away, lies 1.8 V from the far atoms' median. So the alignment leaves out Al50.

The point-charge model gives +2.414 eV for the images. Beyond 4.89 Å the 36 remaining far atoms' potentials differ from the model's by +0.135 V, with a scatter of 0.229 V. So E_corr = 2.414 − (+3)(0.135) = +2.009 eV.

E_defect − E_perfect = −556.0906 − (−545.8374) = −10.253 eV.

With the second sampling of k the same atoms gave this.

```
   1 F= -.55636158E+03 E0= -.55636158E+03  d E =-.500705E-15
```

There the difference is −556.3616 − (−546.1529) = −10.209 eV. The error bar is √(0.044² + 0.686² + 0.010²), which is rounded to 0.69 eV.

Against the pure elements, with E_F = 0, E_f = −10.253 + (2.009) − (−6.666) + (+3)(0.052) = −1.42 ± 0.69 eV. It becomes −1.42 − (−0.30) = −1.12 eV when fixed by the rival phases.

##### Charge +2

VASP printed this energy after each step of the relaxation, in eV, and then these last iterations.

```
   1 F= -.55257244E+03 E0= -.55257244E+03  d E =-.822275E-22  mag=     1.0000
   1 F= -.55284278E+03 E0= -.55284278E+03  d E =-.552843E+03  mag=     0.9999
   2 F= -.55298663E+03 E0= -.55298663E+03  d E =-.552987E+03  mag=     0.9999
   3 F= -.55305143E+03 E0= -.55305143E+03  d E =-.553051E+03  mag=     1.0000
   4 F= -.55315869E+03 E0= -.55315869E+03  d E =-.553159E+03  mag=     1.0000
   5 F= -.55319947E+03 E0= -.55319947E+03  d E =-.553199E+03  mag=     1.0000
   6 F= -.55323802E+03 E0= -.55323802E+03  d E =-.553238E+03  mag=     1.0000
   7 F= -.55325885E+03 E0= -.55325885E+03  d E =-.553259E+03  mag=     1.0000
   8 F= -.55327212E+03 E0= -.55327212E+03  d E =-.553272E+03  mag=     1.0000
   9 F= -.55328917E+03 E0= -.55328917E+03  d E =-.553289E+03  mag=     1.0000
  10 F= -.55333201E+03 E0= -.55333201E+03  d E =-.553332E+03  mag=     1.0000
  11 F= -.55334560E+03 E0= -.55334560E+03  d E =-.553346E+03  mag=     1.0000
  12 F= -.55340535E+03 E0= -.55340535E+03  d E =-.553405E+03  mag=     1.0000
  13 F= -.55354091E+03 E0= -.55354091E+03  d E =-.553541E+03  mag=     1.0000
  14 F= -.55361733E+03 E0= -.55361733E+03  d E =-.553617E+03  mag=     1.0000
  15 F= -.55370139E+03 E0= -.55370139E+03  d E =-.553701E+03  mag=     1.0000
  16 F= -.55376713E+03 E0= -.55376713E+03  d E =-.553767E+03  mag=     1.0000
  17 F= -.55380549E+03 E0= -.55380549E+03  d E =-.553805E+03  mag=     1.0000
  18 F= -.55377082E+03 E0= -.55377082E+03  d E =-.553771E+03  mag=     1.0000
  19 F= -.55387266E+03 E0= -.55387266E+03  d E =-.553873E+03  mag=     1.0000
  20 F= -.55389465E+03 E0= -.55389465E+03  d E =-.553895E+03  mag=     1.0000
  21 F= -.55392264E+03 E0= -.55392264E+03  d E =-.553923E+03  mag=     1.0000
  22 F= -.55393278E+03 E0= -.55393278E+03  d E =-.553933E+03  mag=     1.0000
  23 F= -.55394003E+03 E0= -.55394003E+03  d E =-.553940E+03  mag=     1.0000
  24 F= -.55394158E+03 E0= -.55394158E+03  d E =-.553942E+03  mag=     1.0000
  25 F= -.55394424E+03 E0= -.55394424E+03  d E =-.553944E+03  mag=     1.0000
   1 F= -.55394551E+03 E0= -.55394551E+03  d E =-.631975E-13  mag=     1.0000

       N       E                     dE             d eps       ncg     rms          rms(c)
DAV:   1    -0.554115736317E+03   -0.55412E+03   -0.95129E+00   432   0.848E+00    0.231E+00
DAV:   2    -0.553966968917E+03    0.14877E+00   -0.42563E-01   408   0.207E+00    0.137E+00
DAV:   3    -0.553942361025E+03    0.24608E-01   -0.17808E-01   432   0.129E+00    0.592E-01
DAV:   4    -0.553945715238E+03   -0.33542E-02   -0.39881E-02   464   0.589E-01    0.250E-01
DAV:   5    -0.553945522087E+03    0.19315E-03   -0.18381E-03   464   0.139E-01    0.838E-02
DAV:   6    -0.553945508965E+03    0.13121E-04   -0.29650E-04   280   0.541E-02
   1 F= -.55394551E+03 E0= -.55394551E+03  d E =-.631975E-13  mag=     1.0000

  free  energy   TOTEN  =      -553.94550897 eV
  energy  without entropy=     -553.94550897  energy(sigma->0) =     -553.94550897
```

It has 1 electron more than the nominal charges would give. It started from PET-MAD's structure, with the bonds round one or two ions bent to hold the extra charge, slightly shaken. In 27 steps F fell by 1.37 eV, E0 ended at −553.9455 eV, and the largest force ended at 0.117 eV/Å. The cell's moment is 1.00 μB. The relaxation and the second sampling of k took 7 min of wall time on 16 CPU cores.

Its atoms are H 1 to 48, Al 49 to 61, Cs 62 to 65 and Hg 66 to 69. These are the relaxed atoms nearest to the defect, and any others that moved far or hold much spin, with the moments that VASP found in their spheres.

| Atom | From the defect (Å) | Offset x, y, z (Å) | Moved (Å) | Moment (μB) |
|---|---|---|---|---|
| Al61 (the defect's) | 0.00 | 0.00 0.00 0.00 |  | 0.14 |
| H27 | 1.68 | 0.69 1.09 −1.06 | 0.96 | 0.00 |
| H19 | 1.70 | 0.17 −1.13 −1.26 | 1.71 | 0.00 |
| Hg69 | 2.53 | 1.65 −0.26 1.90 | 1.27 | 0.04 |
| Hg66 | 2.83 | −2.01 1.47 1.34 | 0.89 | 0.11 |
| Al55 | 2.85 | 0.46 0.46 −2.77 | 0.43 | 0.01 |
| H29 | 2.95 | −1.24 0.37 −2.65 | 0.42 | 0.00 |
| H12 | 3.13 | −1.09 −2.32 1.80 | 0.22 | 0.00 |
| Cs64 | 3.47 | −3.19 −1.28 −0.49 | 0.83 | 0.01 |
| H4 | 3.57 | −2.46 −0.77 2.47 | 0.08 | 0.00 |
| H30 | 3.57 | 2.13 0.16 −2.86 | 0.13 | 0.00 |
| H2 | 3.58 | −0.92 −3.04 1.65 | 0.23 | 0.00 |
| H40 | 3.68 | 0.50 2.77 2.38 | 0.24 | 0.00 |
| Cs65 | 3.72 | 0.35 3.69 −0.37 | 0.60 | 0.00 |
| H24 | 3.95 | 1.97 −2.94 1.74 | 0.54 | 0.00 |
| Cs62 | 3.95 | 3.78 −0.93 −0.64 | 0.45 | 0.01 |
| H14 | 4.65 | 2.41 −3.55 1.80 | 0.58 | 0.00 |
| H38 | 5.19 | −3.62 −3.19 1.91 | 0.34 | 0.00 |
| H48 | 5.26 | −4.08 −2.61 2.06 | 0.40 | 0.00 |
| Al54 | 5.39 | 0.45 −3.32 −4.22 | 0.37 | 0.00 |

These pairs are much closer than any of their kind in the perfect crystal: Hg–Al at 2.53 Å, Hg–Al at 2.83 Å, Cs–Cs at 3.71 Å and Cs–Cs at 4.03 Å.

VASP's levels round the last filled one were these, in eV.

```
 spin component 1
 k-point     1 :       0.2300   -0.2300    0.2500
  band No.  band energies     occupation
     80      -0.4562      1.00000
     81      -0.3141      1.00000
     82      -0.2236      1.00000
     83      -0.0292      1.00000
     84       0.0885      1.00000
     85       1.3563      1.00000
     86       3.3639      0.00000
     87       3.5410      0.00000
     88       3.6798      0.00000
     89       4.0434      0.00000
     90       4.1920      0.00000
     91       4.3004      0.00000
 spin component 2
 k-point     1 :       0.2300   -0.2300    0.2500
  band No.  band energies     occupation
     79      -0.7762      1.00000
     80      -0.4396      1.00000
     81      -0.2975      1.00000
     82      -0.2110      1.00000
     83      -0.0025      1.00000
     84       0.1167      1.00000
     85       2.3688      0.00000
     86       3.4660      0.00000
     87       3.6542      0.00000
     88       3.8019      0.00000
     89       4.0930      0.00000
     90       4.2692      0.00000
```

The mean potential at the atoms differs from the perfect cell's so that −0.118 eV is added to each, and the perfect cell's highest filled level, 0.018 eV, is taken away. The shares are from VASP's projections on the atoms.

| Spin | Band | Level (eV) | Filling | Atoms spanned | Largest shares |
|---|---|---|---|---|---|
| up | 85 | 1.22 | 1.00 | 4.8 | Hg66 35%, Al61 27%, Hg69 12% |
| up | 86 | 3.23 | 0.00 | 7.7 | Hg69 31%, Al61 11%, Al55 10% |
| down | 84 | −0.02 | 1.00 | 15.2 | Hg67 13%, H4 12%, Hg66 12% |
| down | 85 | 2.23 | 0.00 | 5.8 | Hg66 29%, Al61 25%, Hg69 15% |

VASP's potentials at the atoms were these, in eV.

```
       1 -36.1362       2 -37.7286       3 -35.3920       4 -35.1805       5 -36.5343
       6 -36.5424       7 -36.4783       8 -36.2373       9 -36.6657      10 -36.5806
      11 -36.2101      12 -37.7431      13 -36.0737      14 -37.8580      15 -36.5356
      16 -35.2270      17 -35.2312      18 -36.6989      19 -36.5128      20 -36.3928
      21 -36.4254      22 -36.2716      23 -36.2206      24 -37.8910      25 -36.4121
      26 -37.9515      27 -37.3062      28 -36.8410      29 -36.5704      30 -36.5440
      31 -36.5127      32 -36.7362      33 -36.3776      34 -36.3967      35 -36.1154
      36 -37.9447      37 -36.3314      38 -37.9941      39 -36.4858      40 -35.2501
      41 -35.2732      42 -36.3560      43 -36.3685      44 -36.2700      45 -36.2457
      46 -36.8996      47 -36.0482      48 -37.9781      49 -81.1520      50 -81.1092
      51 -81.4909      52 -81.1471      53 -81.1622      54 -81.6917      55 -81.8216
      56 -81.5097      57 -81.5748      58 -81.2442      59 -81.1599      60 -81.5591
      61 -81.9652      62 -55.2399      63 -54.9545      64 -55.1228      65 -55.3203
      66 -46.6195      67 -46.1484      68 -46.3763      69 -47.6026
```

H28, 4.3 Å away, lies 1.6 V from the far atoms' median. So the alignment leaves out Al56.

The point-charge model gives +1.073 eV for the images. Beyond 4.89 Å the 37 remaining far atoms' potentials differ from the model's by +0.031 V, with a scatter of 0.185 V. So E_corr = 1.073 − (+2)(0.031) = +1.011 eV.

E_defect − E_perfect = −553.9455 − (−545.8374) = −8.108 eV.

With the second sampling of k the same atoms gave this.

```
   1 F= -.55417850E+03 E0= -.55417850E+03  d E =-.357407E-16  mag=     1.0000
```

There the difference is −554.1785 − (−546.1529) = −8.026 eV. The error bar is √(0.082² + 0.370² + 0.005²), which is rounded to 0.38 eV.

Against the pure elements, with E_F = 0, E_f = −8.108 + (1.011) − (−6.666) + (+2)(0.052) = −0.33 ± 0.38 eV. It becomes −0.33 − (−0.30) = −0.03 eV when fixed by the rival phases.

##### Charge +1

VASP printed this energy after each step of the relaxation, in eV, and then these last iterations.

```
   1 F= -.55209287E+03 E0= -.55209287E+03  d E =-.127591E-13
   1 F= -.55219289E+03 E0= -.55219289E+03  d E =-.552193E+03
   2 F= -.55226297E+03 E0= -.55226297E+03  d E =-.552263E+03
   3 F= -.55228500E+03 E0= -.55228500E+03  d E =-.552285E+03
   4 F= -.55229766E+03 E0= -.55229766E+03  d E =-.552298E+03
   5 F= -.55230280E+03 E0= -.55230280E+03  d E =-.552303E+03
   6 F= -.55230721E+03 E0= -.55230721E+03  d E =-.552307E+03
   7 F= -.55231054E+03 E0= -.55231054E+03  d E =-.552311E+03
   8 F= -.55231262E+03 E0= -.55231262E+03  d E =-.552313E+03
   9 F= -.55231419E+03 E0= -.55231419E+03  d E =-.552314E+03
  10 F= -.55231490E+03 E0= -.55231490E+03  d E =-.552315E+03
  11 F= -.55231615E+03 E0= -.55231615E+03  d E =-.552316E+03
  12 F= -.55231435E+03 E0= -.55231435E+03  d E =-.552314E+03
  13 F= -.55231776E+03 E0= -.55231776E+03  d E =-.552318E+03
  14 F= -.55231064E+03 E0= -.55231064E+03  d E =-.552311E+03
  15 F= -.55231917E+03 E0= -.55231917E+03  d E =-.552319E+03
  16 F= -.55231992E+03 E0= -.55231992E+03  d E =-.552320E+03
   1 F= -.55231992E+03 E0= -.55231992E+03  d E =-.671968E-25

       N       E                     dE             d eps       ncg     rms          rms(c)
DAV:   1    -0.552319922973E+03   -0.55232E+03   -0.44561E-05   116   0.441E-02    0.970E-03
DAV:   2    -0.552319922042E+03    0.93141E-06   -0.19121E-05   100   0.212E-02    0.531E-03
DAV:   3    -0.552319920986E+03    0.10555E-05   -0.13314E-06   100   0.677E-03    0.394E-03
DAV:   4    -0.552319920140E+03    0.84614E-06   -0.18365E-06   100   0.991E-03
   1 F= -.55231992E+03 E0= -.55231992E+03  d E =-.671968E-25

  free  energy   TOTEN  =      -552.31992014 eV
  energy  without entropy=     -552.31992014  energy(sigma->0) =     -552.31992014
```

It has 2 electrons more than the nominal charges would give. It started from PET-MAD's structure, slightly shaken. In 18 steps F fell by 0.23 eV, E0 ended at −552.3199 eV, and the largest force ended at 0.072 eV/Å. Its electrons are even in number, and this run had no unpaired spins. The relaxation and the second sampling of k took 7 min of wall time on 16 CPU cores.

Its atoms are H 1 to 48, Al 49 to 61, Cs 62 to 65 and Hg 66 to 69. These are the relaxed atoms nearest to the defect, and any others that moved far.

| Atom | From the defect (Å) | Offset x, y, z (Å) | Moved (Å) |
|---|---|---|---|
| Al61 (the defect's) | 0.00 | 0.00 0.00 0.00 |  |
| H27 | 1.76 | −0.15 1.73 −0.27 | 0.15 |
| H19 | 1.79 | −0.12 0.06 −1.79 | 0.15 |
| Al55 | 2.73 | −0.12 1.83 −2.03 | 0.27 |
| H30 | 3.01 | 1.60 1.78 −1.82 | 0.08 |
| H18 | 3.03 | 1.04 −2.17 −1.84 | 0.06 |
| H15 | 3.10 | −1.24 −2.17 −1.84 | 0.06 |
| H24 | 3.11 | 1.31 −1.08 2.60 | 0.33 |
| H29 | 3.17 | −1.83 1.79 −1.87 | 0.05 |
| Hg69 | 3.26 | −0.04 1.55 2.86 | 0.25 |
| Al54 | 3.35 | −0.10 −1.57 −2.95 | 0.17 |
| Cs63 | 3.51 | −0.04 −3.43 0.72 | 0.29 |
| Cs62 | 3.51 | 3.37 0.57 0.81 | 0.57 |
| H13 | 3.51 | 2.78 −0.52 −2.08 | 0.06 |
| Cs64 | 3.53 | −3.39 0.66 0.76 | 0.42 |

VASP's levels round the last filled one were these, in eV.

```
 k-point     1 :       0.2300   -0.2300    0.2500
  band No.  band energies     occupation
     80      -0.4567      2.00000
     81      -0.3417      2.00000
     82      -0.1806      2.00000
     83       0.0526      2.00000
     84       0.0689      2.00000
     85       0.5624      2.00000
     86       2.6802      0.00000
     87       3.6666      0.00000
     88       3.8018      0.00000
     89       3.9761      0.00000
     90       4.1489      0.00000
     91       4.2716      0.00000
```

The mean potential at the atoms differs from the perfect cell's so that −0.182 eV is added to each, and the perfect cell's highest filled level, 0.018 eV, is taken away. The shares are from VASP's projections on the atoms.

| Band | Level (eV) | Filling | Atoms spanned | Largest shares |
|---|---|---|---|---|
| 85 | 0.36 | 1.00 | 7.6 | Hg69 24%, Al61 21%, Hg67 13% |
| 86 | 2.48 | 0.00 | 3.2 | Al61 54%, Cs62 11%, Cs64 11% |

VASP's potentials at the atoms were these, in eV.

```
       1 -36.0876       2 -37.6639       3 -35.4663       4 -35.0476       5 -36.4294
       6 -36.4346       7 -36.3652       8 -36.3548       9 -36.3645      10 -36.3280
      11 -36.1753      12 -37.6937      13 -36.0535      14 -37.7468      15 -36.5729
      16 -35.2319      17 -35.2719      18 -36.5854      19 -37.5064      20 -36.2988
      21 -36.2965      22 -36.4421      23 -36.0355      24 -37.7574      25 -36.4306
      26 -37.8925      27 -37.2092      28 -35.0523      29 -36.6740      30 -36.6492
      31 -36.3792      32 -36.4768      33 -36.4798      34 -36.3582      35 -36.5307
      36 -37.9098      37 -36.0492      38 -38.0710      39 -36.4294      40 -35.1694
      41 -35.2595      42 -36.4302      43 -36.4279      44 -36.3882      45 -36.3689
      46 -36.5970      47 -36.0451      48 -38.0735      49 -81.1529      50 -81.0550
      51 -81.5023      52 -81.1929      53 -81.2318      54 -81.6311      55 -81.5457
      56 -81.0550      57 -81.4653      58 -81.1985      59 -81.1258      60 -81.4640
      61 -82.1921      62 -55.3554      63 -54.9865      64 -55.3909      65 -55.4231
      66 -46.3440      67 -46.2731      68 -46.3596      69 -46.3566
```

The point-charge model gives +0.268 eV for the images. Beyond 4.89 Å the 34 far atoms' potentials differ from the model's by −0.125 V, with a scatter of 0.109 V. So E_corr = 0.268 − (+1)(−0.125) = +0.393 eV.

E_defect − E_perfect = −552.3199 − (−545.8374) = −6.483 eV.

With the second sampling of k the same atoms gave this.

```
   1 F= -.55267454E+03 E0= -.55267454E+03  d E =-.303449E-14
```

There the difference is −552.6745 − (−546.1529) = −6.522 eV. The error bar is √(0.039² + 0.109² + 0.004²), which is rounded to 0.12 eV.

Against the pure elements, with E_F = 0, E_f = −6.483 + (0.393) − (−6.666) + (+1)(0.052) = 0.63 ± 0.12 eV. It becomes 0.63 − (−0.30) = 0.93 eV when fixed by the rival phases.

##### Its transition levels

Its lowest states cross where E_F = (0.63 − (−1.42))/2 = 1.03 eV, from +3 to +1.

#### The Al-on-Cs antisite, on site Cs1

##### Charge +2

VASP printed this energy after each step of the relaxation, in eV, and then these last iterations.

```
   1 F= -.52329693E+03 E0= -.52329692E+03  d E =-.223335E-04
   1 F= -.52364594E+03 E0= -.52364594E+03  d E =-.523646E+03
   2 F= -.52399418E+03 E0= -.52399418E+03  d E =-.523994E+03
   3 F= -.52425668E+03 E0= -.52425668E+03  d E =-.524257E+03
   4 F= -.52451949E+03 E0= -.52451949E+03  d E =-.524519E+03
   5 F= -.52478885E+03 E0= -.52478885E+03  d E =-.524789E+03
   6 F= -.52503846E+03 E0= -.52503846E+03  d E =-.525038E+03
   7 F= -.52527642E+03 E0= -.52527642E+03  d E =-.525276E+03
   8 F= -.52552051E+03 E0= -.52552051E+03  d E =-.525521E+03
   9 F= -.52575353E+03 E0= -.52575353E+03  d E =-.525754E+03
  10 F= -.52596730E+03 E0= -.52596730E+03  d E =-.525967E+03
  11 F= -.52613890E+03 E0= -.52613890E+03  d E =-.526139E+03
  12 F= -.52626284E+03 E0= -.52626284E+03  d E =-.526263E+03
  13 F= -.52643117E+03 E0= -.52643117E+03  d E =-.526431E+03
  14 F= -.52649467E+03 E0= -.52649467E+03  d E =-.526495E+03
  15 F= -.52675975E+03 E0= -.52675975E+03  d E =-.526760E+03
  16 F= -.52697309E+03 E0= -.52697309E+03  d E =-.526973E+03
  17 F= -.52711764E+03 E0= -.52711764E+03  d E =-.527118E+03
  18 F= -.52726031E+03 E0= -.52726031E+03  d E =-.527260E+03
  19 F= -.52736597E+03 E0= -.52736597E+03  d E =-.527366E+03
  20 F= -.52747003E+03 E0= -.52747003E+03  d E =-.527470E+03
  21 F= -.52753211E+03 E0= -.52753211E+03  d E =-.527532E+03
  22 F= -.52757378E+03 E0= -.52757378E+03  d E =-.527574E+03
  23 F= -.52761112E+03 E0= -.52761112E+03  d E =-.527611E+03
  24 F= -.52764517E+03 E0= -.52764517E+03  d E =-.527645E+03
  25 F= -.52770005E+03 E0= -.52770005E+03  d E =-.527700E+03
  26 F= -.52774723E+03 E0= -.52774723E+03  d E =-.527747E+03
  27 F= -.52778116E+03 E0= -.52778116E+03  d E =-.527781E+03
  28 F= -.52782972E+03 E0= -.52782972E+03  d E =-.527830E+03
  29 F= -.52787736E+03 E0= -.52787736E+03  d E =-.527877E+03
  30 F= -.52790623E+03 E0= -.52790623E+03  d E =-.527906E+03
  31 F= -.52792614E+03 E0= -.52792614E+03  d E =-.527926E+03
  32 F= -.52793989E+03 E0= -.52793989E+03  d E =-.527940E+03
  33 F= -.52795250E+03 E0= -.52795250E+03  d E =-.527952E+03
  34 F= -.52796459E+03 E0= -.52796459E+03  d E =-.527965E+03
  35 F= -.52797590E+03 E0= -.52797590E+03  d E =-.527976E+03
  36 F= -.52798268E+03 E0= -.52798268E+03  d E =-.527983E+03
  37 F= -.52798619E+03 E0= -.52798619E+03  d E =-.527986E+03
  38 F= -.52798917E+03 E0= -.52798917E+03  d E =-.527989E+03
   1 F= -.52799082E+03 E0= -.52799082E+03  d E =-.333804E-15

       N       E                     dE             d eps       ncg     rms          rms(c)
DAV:   1    -0.528074735272E+03   -0.52807E+03   -0.54058E+00   188   0.691E+00    0.170E+00
DAV:   2    -0.528004083244E+03    0.70652E-01   -0.20895E-01   188   0.145E+00    0.103E+00
DAV:   3    -0.527989860897E+03    0.14222E-01   -0.74929E-02   196   0.881E-01    0.406E-01
DAV:   4    -0.527990869717E+03   -0.10088E-02   -0.17743E-02   200   0.434E-01    0.160E-01
DAV:   5    -0.527990823313E+03    0.46403E-04   -0.14551E-03   200   0.134E-01    0.642E-02
DAV:   6    -0.527990823608E+03   -0.29423E-06   -0.17726E-04   128   0.471E-02
   1 F= -.52799082E+03 E0= -.52799082E+03  d E =-.333804E-15

  free  energy   TOTEN  =      -527.99082361 eV
  energy  without entropy=     -527.99082361  energy(sigma->0) =     -527.99082361
```

At this charge every ion could keep its nominal one. It started from the perfect crystal's positions, slightly shaken. In 40 steps F fell by 4.69 eV, E0 ended at −527.9908 eV, and the largest force ended at 0.081 eV/Å. Its electrons are even in number, and this run had no unpaired spins. The relaxation and the second sampling of k took 15 min of wall time on 16 CPU cores.

Its atoms are H 1 to 48, Al 49 to 61, Cs 62 to 64 and Hg 65 to 68. These are the relaxed atoms nearest to the defect, and any others that moved far.

| Atom | From the defect (Å) | Offset x, y, z (Å) | Moved (Å) |
|---|---|---|---|
| Al55 (the defect's) | 0.00 | 0.00 0.00 0.00 | 1.49 |
| H13 | 1.63 | 0.00 −1.34 −0.94 | 0.41 |
| H30 | 1.69 | −1.12 0.90 −0.88 | 0.19 |
| H5 | 1.69 | 1.14 0.89 −0.87 | 0.20 |
| Hg67 | 2.53 | −0.01 0.02 2.53 | 2.99 |
| Al51 | 2.79 | 0.02 1.83 −2.11 | 0.26 |
| H34 | 2.87 | 0.01 0.28 −2.85 | 0.24 |
| H31 | 3.10 | 0.01 2.97 −0.87 | 0.07 |
| H27 | 3.20 | −3.01 0.89 0.64 | 0.14 |
| H19 | 3.23 | −2.93 −0.99 −0.93 | 0.06 |
| H3 | 3.23 | 3.03 0.90 0.64 | 0.10 |
| H43 | 3.25 | 2.96 −0.99 −0.92 | 0.04 |
| H17 | 3.30 | 0.00 −3.21 0.77 | 0.18 |
| Al56 | 3.32 | −3.09 0.74 −0.98 | 0.21 |
| H36 | 4.38 | 1.77 −1.77 3.59 | 0.53 |
| H24 | 4.43 | −1.97 −1.79 3.54 | 0.32 |
| H14 | 4.65 | −1.49 −2.33 3.74 | 0.35 |
| H38 | 6.58 | 4.77 −2.53 3.76 | 0.30 |

These pairs are much closer than any of their kind in the perfect crystal: Al–Hg at 2.53 Å.

VASP's levels round the last filled one were these, in eV.

```
 k-point     1 :       0.2300   -0.2300    0.2500
  band No.  band energies     occupation
     75      -0.8738      2.00000
     76      -0.8575      2.00000
     77      -0.6915      2.00000
     78      -0.4875      2.00000
     79      -0.2909      2.00000
     80      -0.1706      2.00000
     81       2.8293      0.00000
     82       2.9273      0.00000
     83       3.1237      0.00000
     84       3.7444      0.00000
     85       3.9101      0.00000
     86       4.0416      0.00000
```

The mean potential at the atoms differs from the perfect cell's so that +0.274 eV is added to each, and the perfect cell's highest filled level, 0.018 eV, is taken away. The shares are from VASP's projections on the atoms.

| Band | Level (eV) | Filling | Atoms spanned | Largest shares |
|---|---|---|---|---|
| 80 | 0.09 | 1.00 | 8.3 | Hg66 22%, Hg68 21%, Hg65 15% |
| 81 | 3.09 | 0.00 | 6.7 | Hg67 31%, Al55 18%, Al57 8% |
| 82 | 3.18 | 0.00 | 7 | Hg67 30%, Hg66 15%, Hg68 11% |

VASP's potentials at the atoms were these, in eV.

```
       1 -36.4749       2 -38.0297       3 -35.6559       4 -35.8640       5 -38.2097
       6 -37.2258       7 -36.9359       8 -36.8967       9 -36.8035      10 -36.8394
      11 -36.5023      12 -38.0188      13 -37.8398      14 -38.0652      15 -36.8587
      16 -35.4199      17 -35.5902      18 -36.7747      19 -36.7131      20 -37.2252
      21 -36.9092      22 -36.5735      23 -36.5031      24 -38.1043      25 -36.4694
      26 -38.0054      27 -35.6566      28 -37.3446      29 -37.2199      30 -38.2388
      31 -37.1544      32 -36.8064      33 -36.8962      34 -37.1690      35 -36.4983
      36 -38.0004      37 -36.6805      38 -38.0874      39 -36.7711      40 -35.4253
      41 -35.6590      42 -36.8595      43 -36.7075      44 -36.9255      45 -37.2139
      46 -36.5859      47 -36.9853      48 -38.1012      49 -81.6541      50 -81.8669
      51 -82.3855      52 -81.8126      53 -81.5228      54 -81.9459      55 -83.0297
      56 -81.6515      57 -81.9318      58 -81.9263      59 -81.6129      60 -81.5316
      61 -81.9351      62 -55.3252      63 -55.3931      64 -55.3133      65 -46.4939
      66 -46.4366      67 -48.0437      68 -46.4756
```

H28, 4.3 Å away, lies 1.9 V from the far atoms' median. So the alignment leaves out Al57.

The point-charge model gives +1.073 eV for the images. Beyond 4.89 Å the 30 remaining far atoms' potentials differ from the model's by +0.278 V, with a scatter of 0.258 V. So E_corr = 1.073 − (+2)(0.278) = +0.517 eV.

E_defect − E_perfect = −527.9908 − (−545.8374) = 17.847 eV.

With the second sampling of k the same atoms gave this.

```
   1 F= -.52824754E+03 E0= -.52824754E+03  d E =-.115689E-27
```

There the difference is −528.2475 − (−546.1529) = 17.905 eV. The error bar is √(0.059² + 0.516² + 0.008²), which is rounded to 0.52 eV.

Against the pure elements, with E_F = 0, E_f = 17.847 + (0.517) + (−24.561) − (−6.666) + (+2)(0.052) = 0.57 ± 0.52 eV. It becomes 0.57 + (−1.49) − (−0.30) = −0.62 eV when fixed by the rival phases.

##### Charge +1

VASP printed this energy after each step of the relaxation, in eV, and then these last iterations.

```
   1 F= -.52302329E+03 E0= -.52302329E+03  d E =-.283556E-10  mag=     1.0000
   1 F= -.52343687E+03 E0= -.52343687E+03  d E =-.523437E+03  mag=     1.0000
   2 F= -.52362630E+03 E0= -.52362630E+03  d E =-.523626E+03  mag=     1.0000
   3 F= -.52383189E+03 E0= -.52383189E+03  d E =-.523832E+03  mag=     1.0000
   4 F= -.52397774E+03 E0= -.52397774E+03  d E =-.523978E+03  mag=     1.0000
   5 F= -.52411506E+03 E0= -.52411506E+03  d E =-.524115E+03  mag=     1.0000
   6 F= -.52431127E+03 E0= -.52431127E+03  d E =-.524311E+03  mag=     1.0000
   7 F= -.52448559E+03 E0= -.52448559E+03  d E =-.524486E+03  mag=     1.0000
   8 F= -.52465094E+03 E0= -.52465094E+03  d E =-.524651E+03  mag=     1.0000
   9 F= -.52489911E+03 E0= -.52489911E+03  d E =-.524899E+03  mag=     1.0000
  10 F= -.52511893E+03 E0= -.52511893E+03  d E =-.525119E+03  mag=     1.0000
  11 F= -.52530616E+03 E0= -.52530616E+03  d E =-.525306E+03  mag=     1.0000
  12 F= -.52550640E+03 E0= -.52550640E+03  d E =-.525506E+03  mag=     1.0000
  13 F= -.52561034E+03 E0= -.52561034E+03  d E =-.525610E+03  mag=     1.0000
  14 F= -.52568669E+03 E0= -.52568669E+03  d E =-.525687E+03  mag=     1.0000
  15 F= -.52570369E+03 E0= -.52570369E+03  d E =-.525704E+03  mag=     1.0000
  16 F= -.52573811E+03 E0= -.52573811E+03  d E =-.525738E+03  mag=     1.0000
  17 F= -.52574674E+03 E0= -.52574674E+03  d E =-.525747E+03  mag=     1.0000
  18 F= -.52575931E+03 E0= -.52575931E+03  d E =-.525759E+03  mag=     1.0000
  19 F= -.52577719E+03 E0= -.52577719E+03  d E =-.525777E+03  mag=     1.0000
  20 F= -.52579509E+03 E0= -.52579509E+03  d E =-.525795E+03  mag=     1.0000
  21 F= -.52582227E+03 E0= -.52582227E+03  d E =-.525822E+03  mag=     1.0000
  22 F= -.52583707E+03 E0= -.52583707E+03  d E =-.525837E+03  mag=     1.0000
  23 F= -.52584379E+03 E0= -.52584379E+03  d E =-.525844E+03  mag=     1.0000
  24 F= -.52584670E+03 E0= -.52584670E+03  d E =-.525847E+03  mag=     1.0000
   1 F= -.52584843E+03 E0= -.52584843E+03  d E =-.569662E-35  mag=     1.0000

       N       E                     dE             d eps       ncg     rms          rms(c)
DAV:   1    -0.525985698324E+03   -0.52599E+03   -0.76485E+00   408   0.790E+00    0.200E+00
DAV:   2    -0.525860282274E+03    0.12542E+00   -0.33941E-01   392   0.161E+00    0.122E+00
DAV:   3    -0.525846947345E+03    0.13335E-01   -0.10373E-01   408   0.873E-01    0.544E-01
DAV:   4    -0.525848447302E+03   -0.15000E-02   -0.18162E-02   432   0.402E-01    0.180E-01
DAV:   5    -0.525848420743E+03    0.26559E-04   -0.13620E-03   416   0.117E-01    0.541E-02
DAV:   6    -0.525848434269E+03   -0.13526E-04   -0.19121E-04   264   0.417E-02
   1 F= -.52584843E+03 E0= -.52584843E+03  d E =-.569662E-35  mag=     1.0000

  free  energy   TOTEN  =      -525.84843427 eV
  energy  without entropy=     -525.84843427  energy(sigma->0) =     -525.84843427
```

It has 1 electron more than the nominal charges would give. It started from the perfect crystal's positions, with the bonds round one or two ions bent to hold the extra charge, slightly shaken. In 26 steps F fell by 2.83 eV, E0 ended at −525.8484 eV, and the largest force ended at 0.088 eV/Å. The cell's moment is 1.00 μB. The relaxation and the second sampling of k took 12 min of wall time on 16 CPU cores.

Its atoms are H 1 to 48, Al 49 to 61, Cs 62 to 64 and Hg 65 to 68. These are the relaxed atoms nearest to the defect, and any others that moved far or hold much spin, with the moments that VASP found in their spheres.

| Atom | From the defect (Å) | Offset x, y, z (Å) | Moved (Å) | Moment (μB) |
|---|---|---|---|---|
| Al55 (the defect's) | 0.00 | 0.00 0.00 0.00 | 1.44 | 0.13 |
| H13 | 1.73 | −0.01 −1.25 −1.19 | 0.20 | 0.02 |
| H5 | 1.74 | 1.11 0.91 −0.98 | 0.11 | 0.00 |
| H30 | 1.74 | −1.11 0.91 −0.98 | 0.11 | 0.00 |
| Hg67 | 2.61 | −0.01 0.88 2.46 | 2.33 | 0.13 |
| Al51 | 2.85 | 0.00 1.86 −2.16 | 0.20 | 0.00 |
| H34 | 3.05 | −0.01 0.37 −3.03 | 0.10 | 0.01 |
| H17 | 3.08 | −0.02 −3.01 0.68 | 0.07 | 0.00 |
| H31 | 3.20 | 0.00 3.05 −0.95 | 0.03 | 0.00 |
| H43 | 3.20 | 2.93 −0.89 −0.95 | 0.04 | 0.00 |
| H27 | 3.21 | −2.99 0.99 0.61 | 0.08 | 0.00 |
| H19 | 3.21 | −2.93 −0.90 −0.96 | 0.03 | 0.00 |
| H3 | 3.21 | 2.99 1.00 0.62 | 0.09 | 0.00 |
| Al52 | 3.32 | −0.01 −3.19 −0.94 | 0.13 | 0.01 |

These pairs are much closer than any of their kind in the perfect crystal: Al–Hg at 2.61 Å.

VASP's levels round the last filled one were these, in eV.

```
 spin component 1
 k-point     1 :       0.2300   -0.2300    0.2500
  band No.  band energies     occupation
     76      -0.7674      1.00000
     77      -0.6658      1.00000
     78      -0.5065      1.00000
     79      -0.3491      1.00000
     80      -0.2203      1.00000
     81       1.3757      1.00000
     82       2.9220      0.00000
     83       3.5418      0.00000
     84       3.7142      0.00000
     85       3.8081      0.00000
     86       3.8494      0.00000
     87       4.0659      0.00000
 spin component 2
 k-point     1 :       0.2300   -0.2300    0.2500
  band No.  band energies     occupation
     75      -0.9459      1.00000
     76      -0.7303      1.00000
     77      -0.6156      1.00000
     78      -0.4557      1.00000
     79      -0.3372      1.00000
     80      -0.1684      1.00000
     81       2.2544      0.00000
     82       3.1050      0.00000
     83       3.6133      0.00000
     84       3.8078      0.00000
     85       3.8847      0.00000
     86       3.9354      0.00000
```

The mean potential at the atoms differs from the perfect cell's so that +0.258 eV is added to each, and the perfect cell's highest filled level, 0.018 eV, is taken away. The shares are from VASP's projections on the atoms.

| Spin | Band | Level (eV) | Filling | Atoms spanned | Largest shares |
|---|---|---|---|---|---|
| up | 81 | 1.62 | 1.00 | 5.2 | Hg67 37%, Al55 22%, Hg68 7% |
| up | 82 | 3.16 | 0.00 | 7.6 | Hg67 25%, Hg66 15%, Hg68 15% |
| down | 80 | 0.07 | 1.00 | 7.5 | Hg68 23%, Hg66 23%, Hg65 14% |
| down | 81 | 2.49 | 0.00 | 5 | Hg67 36%, Al55 24%, Hg68 5% |

VASP's potentials at the atoms were these, in eV.

```
       1 -36.5307       2 -38.1411       3 -35.7200       4 -35.7180       5 -38.1149
       6 -37.2141       7 -36.9543       8 -36.9017       9 -36.7696      10 -36.7618
      11 -36.5713      12 -38.1451      13 -37.7458      14 -37.9416      15 -36.8987
      16 -35.4790      17 -35.6285      18 -36.8591      19 -36.7804      20 -37.2271
      21 -36.9348      22 -36.6274      23 -36.4766      24 -37.9438      25 -36.5367
      26 -37.8657      27 -35.7195      28 -36.1589      29 -37.2133      30 -38.1069
      31 -37.0510      32 -36.7665      33 -36.8950      34 -37.0678      35 -36.5725
      36 -37.8433      37 -36.5680      38 -38.2770      39 -36.8529      40 -35.4627
      41 -35.7195      42 -36.9109      43 -36.7795      44 -36.9311      45 -37.2105
      46 -36.6308      47 -36.9080      48 -38.2917      49 -81.7348      50 -81.7889
      51 -82.3544      52 -81.8154      53 -81.5950      54 -81.9299      55 -82.7790
      56 -81.7362      57 -81.6492      58 -81.9312      59 -81.6395      60 -81.5923
      61 -81.9248      62 -55.4926      63 -55.6002      64 -55.4998      65 -46.6533
      66 -46.5047      67 -47.2798      68 -46.5019
```

The point-charge model gives +0.268 eV for the images. Beyond 4.89 Å the 31 far atoms' potentials differ from the model's by +0.252 V, with a scatter of 0.178 V. So E_corr = 0.268 − (+1)(0.252) = +0.016 eV.

E_defect − E_perfect = −525.8484 − (−545.8374) = 19.989 eV.

With the second sampling of k the same atoms gave this.

```
   1 F= -.52618714E+03 E0= -.52618714E+03  d E =-.885538E-22  mag=     1.0000
```

There the difference is −526.1871 − (−546.1529) = 19.966 eV. The error bar is √(0.023² + 0.178² + 0.011²), which is rounded to 0.18 eV.

Against the pure elements, with E_F = 0, E_f = 19.989 + (0.016) + (−24.561) − (−6.666) + (+1)(0.052) = 2.16 ± 0.18 eV. It becomes 2.16 + (−1.49) − (−0.30) = 0.97 eV when fixed by the rival phases.

##### Charge 0

VASP printed this energy after each step of the relaxation, in eV, and then these last iterations.

```
   1 F= -.52227652E+03 E0= -.52227652E+03  d E =-.214044E-09
   1 F= -.52314510E+03 E0= -.52314510E+03  d E =-.523145E+03
   2 F= -.52363313E+03 E0= -.52363313E+03  d E =-.523633E+03
   3 F= -.52396172E+03 E0= -.52396172E+03  d E =-.523962E+03
   4 F= -.52415418E+03 E0= -.52415418E+03  d E =-.524154E+03
   5 F= -.52424843E+03 E0= -.52424843E+03  d E =-.524248E+03
   6 F= -.52427576E+03 E0= -.52427576E+03  d E =-.524276E+03
   7 F= -.52428938E+03 E0= -.52428938E+03  d E =-.524289E+03
   8 F= -.52429812E+03 E0= -.52429812E+03  d E =-.524298E+03
   9 F= -.52430452E+03 E0= -.52430452E+03  d E =-.524305E+03
  10 F= -.52431017E+03 E0= -.52431017E+03  d E =-.524310E+03
  11 F= -.52431424E+03 E0= -.52431424E+03  d E =-.524314E+03
  12 F= -.52429496E+03 E0= -.52429496E+03  d E =-.524295E+03
  13 F= -.52431838E+03 E0= -.52431838E+03  d E =-.524318E+03
  14 F= -.52428005E+03 E0= -.52428005E+03  d E =-.524280E+03
  15 F= -.52431957E+03 E0= -.52431957E+03  d E =-.524320E+03
  16 F= -.52432083E+03 E0= -.52432083E+03  d E =-.524321E+03
  17 F= -.52431895E+03 E0= -.52431895E+03  d E =-.524319E+03
  18 F= -.52432468E+03 E0= -.52432468E+03  d E =-.524325E+03
  19 F= -.52432673E+03 E0= -.52432673E+03  d E =-.524327E+03
   1 F= -.52432728E+03 E0= -.52432728E+03  d E =-.357380E-34

       N       E                     dE             d eps       ncg     rms          rms(c)
DAV:   1    -0.524633533405E+03   -0.52463E+03   -0.24374E+01   208   0.127E+01    0.374E+00
DAV:   2    -0.524330098717E+03    0.30343E+00   -0.84945E-01   200   0.270E+00    0.227E+00
DAV:   3    -0.524321811884E+03    0.82868E-02   -0.20202E-01   208   0.138E+00    0.101E+00
DAV:   4    -0.524327431428E+03   -0.56195E-02   -0.37086E-02   216   0.596E-01    0.266E-01
DAV:   5    -0.524327297892E+03    0.13354E-03   -0.29932E-03   208   0.161E-01    0.111E-01
DAV:   6    -0.524327275753E+03    0.22139E-04   -0.51593E-04   168   0.651E-02
   1 F= -.52432728E+03 E0= -.52432728E+03  d E =-.357380E-34

  free  energy   TOTEN  =      -524.32727575 eV
  energy  without entropy=     -524.32727575  energy(sigma->0) =     -524.32727575
```

It has 2 electrons more than the nominal charges would give. It started from PET-MAD's structure, slightly shaken. In 21 steps F fell by 2.05 eV, E0 ended at −524.3273 eV, and the largest force ended at 0.122 eV/Å. Its electrons are even in number, and this run had no unpaired spins. The relaxation and the second sampling of k took 7 min of wall time on 16 CPU cores.

Its atoms are H 1 to 48, Al 49 to 61, Cs 62 to 64 and Hg 65 to 68. These are the relaxed atoms nearest to the defect, and any others that moved far.

| Atom | From the defect (Å) | Offset x, y, z (Å) | Moved (Å) |
|---|---|---|---|
| Al55 (the defect's) | 0.00 | 0.00 0.00 0.00 | 1.19 |
| H13 | 1.89 | −0.01 −1.18 −1.48 | 0.16 |
| H5 | 1.90 | 1.11 0.97 −1.20 | 0.13 |
| H30 | 1.90 | −1.11 0.97 −1.19 | 0.14 |
| Hg67 | 2.96 | 0.00 1.91 2.26 | 1.54 |
| H17 | 2.97 | −0.02 −2.95 0.38 | 0.06 |
| Al51 | 2.99 | −0.01 1.88 −2.32 | 0.11 |
| H43 | 3.23 | 2.91 −0.79 −1.17 | 0.05 |
| H3 | 3.25 | 3.02 1.14 0.37 | 0.15 |
| H19 | 3.25 | −2.92 −0.80 −1.19 | 0.04 |
| H27 | 3.25 | −3.03 1.12 0.37 | 0.14 |
| Al52 | 3.30 | −0.01 −3.05 −1.25 | 0.05 |
| H34 | 3.35 | −0.01 0.48 −3.31 | 0.09 |
| H31 | 3.35 | 0.00 3.15 −1.15 | 0.06 |
| H36 | 3.83 | 1.29 −1.73 3.17 | 0.42 |

These pairs are much closer than any of their kind in the perfect crystal: Al–Hg at 2.96 Å.

VASP's levels round the last filled one were these, in eV.

```
 k-point     1 :       0.2300   -0.2300    0.2500
  band No.  band energies     occupation
     76      -0.7023      2.00000
     77      -0.6235      2.00000
     78      -0.3702      2.00000
     79      -0.3107      2.00000
     80      -0.1624      2.00000
     81       0.7825      2.00000
     82       3.0867      0.00000
     83       3.4476      0.00000
     84       3.6347      0.00000
     85       3.6773      0.00000
     86       3.9673      0.00000
     87       4.0145      0.00000
```

The mean potential at the atoms differs from the perfect cell's so that +0.225 eV is added to each, and the perfect cell's highest filled level, 0.018 eV, is taken away. The shares are from VASP's projections on the atoms.

| Band | Level (eV) | Filling | Atoms spanned | Largest shares |
|---|---|---|---|---|
| 81 | 0.99 | 1.00 | 4.7 | Al55 32%, Hg67 32%, H13 4% |
| 82 | 3.29 | 0.00 | 9 | Hg67 19%, Hg66 15%, Hg68 14% |

E_defect − E_perfect = −524.3273 − (−545.8374) = 21.510 eV.

With the second sampling of k the same atoms gave this.

```
   1 F= -.52468737E+03 E0= -.52468737E+03  d E =-.247943E-16
```

There the difference is −524.6874 − (−546.1529) = 21.466 eV. The error bar is √(0.045² + 0.007²), which is rounded to 0.05 eV.

Against the pure elements, with E_F = 0, E_f = 21.510 + (−24.561) − (−6.666) = 3.62 ± 0.05 eV. It becomes 3.62 + (−1.49) − (−0.30) = 2.43 eV when fixed by the rival phases.

##### Its transition levels

Its lowest states cross where E_F = (3.62 − (0.57))/2 = 1.52 eV, from +2 to 0.

#### The Al-on-Hg antisite, on site Hg1

##### Charge +1

VASP printed this energy after each step of the relaxation, in eV, and then these last iterations.

```
   1 F= -.50274013E+03 E0= -.50274013E+03  d E =-.115627E-25
   1 F= -.50319066E+03 E0= -.50319066E+03  d E =-.503191E+03
   2 F= -.50354379E+03 E0= -.50354379E+03  d E =-.503544E+03
   3 F= -.50380926E+03 E0= -.50380926E+03  d E =-.503809E+03
   4 F= -.50393200E+03 E0= -.50393200E+03  d E =-.503932E+03
   5 F= -.50399435E+03 E0= -.50399435E+03  d E =-.503994E+03
   6 F= -.50402641E+03 E0= -.50402641E+03  d E =-.504026E+03
   7 F= -.50405370E+03 E0= -.50405370E+03  d E =-.504054E+03
   8 F= -.50407898E+03 E0= -.50407898E+03  d E =-.504079E+03
   9 F= -.50409887E+03 E0= -.50409887E+03  d E =-.504099E+03
  10 F= -.50411655E+03 E0= -.50411655E+03  d E =-.504117E+03
  11 F= -.50412517E+03 E0= -.50412517E+03  d E =-.504125E+03
  12 F= -.50412734E+03 E0= -.50412734E+03  d E =-.504127E+03
  13 F= -.50412991E+03 E0= -.50412991E+03  d E =-.504130E+03
  14 F= -.50413100E+03 E0= -.50413100E+03  d E =-.504131E+03
  15 F= -.50413163E+03 E0= -.50413163E+03  d E =-.504132E+03
   1 F= -.50413202E+03 E0= -.50413202E+03  d E =-.921289E-25

       N       E                     dE             d eps       ncg     rms          rms(c)
DAV:   1    -0.504203369527E+03   -0.50420E+03   -0.34109E+00   196   0.504E+00    0.136E+00
DAV:   2    -0.504141075687E+03    0.62294E-01   -0.17625E-01   184   0.120E+00    0.792E-01
DAV:   3    -0.504131083720E+03    0.99920E-02   -0.61535E-02   196   0.723E-01    0.318E-01
DAV:   4    -0.504132143248E+03   -0.10595E-02   -0.14996E-02   216   0.337E-01    0.140E-01
DAV:   5    -0.504132024778E+03    0.11847E-03   -0.11791E-03   200   0.101E-01
   1 F= -.50413202E+03 E0= -.50413202E+03  d E =-.921289E-25

  free  energy   TOTEN  =      -504.13202478 eV
  energy  without entropy=     -504.13202478  energy(sigma->0) =     -504.13202478
```

At this charge every ion could keep its nominal one. It started from the perfect crystal's positions, slightly shaken. In 17 steps F fell by 1.39 eV, E0 ended at −504.1320 eV, and the largest force ended at 0.037 eV/Å. Its electrons are even in number, and this run had no unpaired spins. The relaxation and the second sampling of k took 7 min of wall time on 16 CPU cores.

Its atoms are H 1 to 48, Al 49 to 61, Cs 62 to 65 and Hg 66 to 68. These are the relaxed atoms nearest to the defect, and any others that moved far.

| Atom | From the defect (Å) | Offset x, y, z (Å) | Moved (Å) |
|---|---|---|---|
| Al55 (the defect's) | 0.00 | 0.00 0.00 0.00 | 1.03 |
| H34 | 1.83 | 0.00 −1.23 1.36 | 0.11 |
| H20 | 1.90 | −1.07 0.72 1.39 | 0.21 |
| H45 | 1.90 | 1.09 0.71 1.39 | 0.23 |
| Al51 | 2.66 | 0.01 0.07 2.66 | 0.17 |
| H14 | 2.96 | −1.23 2.48 −1.07 | 0.07 |
| H16 | 3.02 | −2.93 0.69 −0.20 | 0.03 |
| H40 | 3.02 | 2.93 0.70 −0.20 | 0.02 |
| H26 | 3.04 | 1.55 2.47 −0.89 | 0.04 |
| H4 | 3.08 | 0.03 −3.07 −0.22 | 0.03 |
| Al53 | 3.42 | −2.98 0.89 1.42 | 0.09 |
| Al60 | 3.45 | 3.01 0.90 1.42 | 0.08 |
| Al50 | 3.46 | 0.01 −3.17 1.39 | 0.14 |
| H35 | 3.51 | −2.91 −0.84 1.78 | 0.02 |

VASP's levels round the last filled one were these, in eV.

```
 k-point     1 :       0.2300   -0.2300    0.2500
  band No.  band energies     occupation
     74      -0.7630      2.00000
     75      -0.4250      2.00000
     76      -0.3626      2.00000
     77      -0.2292      2.00000
     78      -0.1269      2.00000
     79       0.4385      2.00000
     80       3.3661      0.00000
     81       3.7768      0.00000
     82       3.8913      0.00000
     83       3.9513      0.00000
     84       4.0951      0.00000
     85       4.2657      0.00000
```

The mean potential at the atoms differs from the perfect cell's so that +0.019 eV is added to each, and the perfect cell's highest filled level, 0.018 eV, is taken away. The shares are from VASP's projections on the atoms.

| Band | Level (eV) | Filling | Atoms spanned | Largest shares |
|---|---|---|---|---|
| 79 | 0.44 | 1.00 | 6.5 | Al55 35%, Hg66 11%, Hg68 10% |
| 80 | 3.37 | 0.00 | 7.6 | Hg66 18%, Al55 18%, Hg68 18% |

VASP's potentials at the atoms were these, in eV.

```
       1 -36.3953       2 -38.0296       3 -35.4491       4 -35.4567       5 -37.0693
       6 -36.7807       7 -36.6195       8 -36.5794       9 -36.5335      10 -36.5273
      11 -36.3305      12 -38.0326      13 -36.3747      14 -38.1836      15 -36.6098
      16 -35.4689      17 -35.5096      18 -36.6545      19 -36.4847      20 -37.4073
      21 -36.7906      22 -36.4603      23 -36.1965      24 -38.1667      25 -36.3900
      26 -38.0423      27 -35.4466      28 -35.2293      29 -36.7754      30 -37.0666
      31 -36.9499      32 -36.5261      33 -36.5839      34 -37.3554      35 -36.3323
      36 -38.0605      37 -36.2913      38 -38.1582      39 -36.6517      40 -35.4726
      41 -35.4406      42 -36.6174      43 -36.4875      44 -36.7917      45 -37.3846
      46 -36.4576      47 -36.3844      48 -38.1545      49 -81.4456      50 -81.4107
      51 -82.0465      52 -81.4366      53 -81.4782      54 -81.6473      55 -81.9739
      56 -81.4421      57 -81.2508      58 -81.6948      59 -81.4175      60 -81.4821
      61 -81.6531      62 -55.4258      63 -55.4143      64 -55.4289      65 -55.4229
      66 -46.3916      67 -46.5218      68 -46.3966
```

The point-charge model gives +0.268 eV for the images. Beyond 4.89 Å the 30 far atoms' potentials differ from the model's by +0.033 V, with a scatter of 0.122 V. So E_corr = 0.268 − (+1)(0.033) = +0.235 eV.

E_defect − E_perfect = −504.1320 − (−545.8374) = 41.705 eV.

With the second sampling of k the same atoms gave this.

```
   1 F= -.50443874E+03 E0= -.50443874E+03  d E =-.102695E-11
```

There the difference is −504.4387 − (−546.1529) = 41.714 eV. The error bar is √(0.009² + 0.122² + 0.000²), which is rounded to 0.12 eV.

Against the pure elements, with E_F = 0, E_f = 41.705 + (0.235) − (−6.666) + (−49.055) + (+1)(0.052) = −0.40 ± 0.12 eV. It becomes −0.40 − (−0.30) + (0.02) = −0.08 eV when fixed by the rival phases.

##### Charge 0

VASP printed this energy after each step of the relaxation, in eV, and then these last iterations.

```
   1 F= -.50115547E+03 E0= -.50115547E+03  d E =-.268650E-24  mag=     1.0000
   1 F= -.50141479E+03 E0= -.50141479E+03  d E =-.501415E+03  mag=     1.0000
   2 F= -.50159991E+03 E0= -.50159991E+03  d E =-.501600E+03  mag=     1.0000
   3 F= -.50166299E+03 E0= -.50166299E+03  d E =-.501663E+03  mag=     1.0000
   4 F= -.50173309E+03 E0= -.50173309E+03  d E =-.501733E+03  mag=     1.0000
   5 F= -.50177445E+03 E0= -.50177445E+03  d E =-.501774E+03  mag=     1.0000
   6 F= -.50178995E+03 E0= -.50178995E+03  d E =-.501790E+03  mag=     1.0000
   7 F= -.50179300E+03 E0= -.50179300E+03  d E =-.501793E+03  mag=     1.0000
   8 F= -.50179467E+03 E0= -.50179467E+03  d E =-.501795E+03  mag=     1.0000
   9 F= -.50179574E+03 E0= -.50179574E+03  d E =-.501796E+03  mag=     1.0000
  10 F= -.50179693E+03 E0= -.50179693E+03  d E =-.501797E+03  mag=     1.0000
  11 F= -.50179825E+03 E0= -.50179825E+03  d E =-.501798E+03  mag=     1.0000
  12 F= -.50179926E+03 E0= -.50179926E+03  d E =-.501799E+03  mag=     1.0000
  13 F= -.50180059E+03 E0= -.50180059E+03  d E =-.501801E+03  mag=     1.0000
  14 F= -.50180223E+03 E0= -.50180223E+03  d E =-.501802E+03  mag=     1.0000
  15 F= -.50180374E+03 E0= -.50180374E+03  d E =-.501804E+03  mag=     1.0000
  16 F= -.50180522E+03 E0= -.50180522E+03  d E =-.501805E+03  mag=     1.0000
  17 F= -.50180624E+03 E0= -.50180624E+03  d E =-.501806E+03  mag=     1.0000
  18 F= -.50180701E+03 E0= -.50180701E+03  d E =-.501807E+03  mag=     1.0000
   1 F= -.50180740E+03 E0= -.50180740E+03  d E =-.825316E-12  mag=     1.0000

       N       E                     dE             d eps       ncg     rms          rms(c)
DAV:   1    -0.501893786880E+03   -0.50189E+03   -0.45062E+00   384   0.577E+00    0.157E+00
DAV:   2    -0.501818869654E+03    0.74917E-01   -0.20549E-01   368   0.133E+00    0.923E-01
DAV:   3    -0.501805556415E+03    0.13313E-01   -0.91147E-02   376   0.816E-01    0.347E-01
DAV:   4    -0.501807512721E+03   -0.19563E-02   -0.19399E-02   400   0.374E-01    0.175E-01
DAV:   5    -0.501807401405E+03    0.11132E-03   -0.94385E-04   368   0.931E-02
   1 F= -.50180740E+03 E0= -.50180740E+03  d E =-.825316E-12  mag=     1.0000

  free  energy   TOTEN  =      -501.80740141 eV
  energy  without entropy=     -501.80740141  energy(sigma->0) =     -501.80740141
```

It has 1 electron more than the nominal charges would give. It started from PET-MAD's structure, with the bonds round one or two ions bent to hold the extra charge, slightly shaken. In 20 steps F fell by 0.65 eV, E0 ended at −501.8074 eV, and the largest force ended at 0.032 eV/Å. The cell's moment is 1.00 μB. The relaxation and the second sampling of k took 10 min of wall time on 16 CPU cores.

Its atoms are H 1 to 48, Al 49 to 61, Cs 62 to 65 and Hg 66 to 68. These are the relaxed atoms nearest to the defect, and any others that moved far or hold much spin, with the moments that VASP found in their spheres.

| Atom | From the defect (Å) | Offset x, y, z (Å) | Moved (Å) | Moment (μB) |
|---|---|---|---|---|
| Al55 (the defect's) | 0.00 | 0.00 0.00 0.00 | 1.10 | 0.08 |
| H4 | 1.82 | 0.00 −1.79 0.32 | 0.21 | 0.00 |
| H34 | 1.84 | 0.01 −0.16 1.83 | 0.13 | 0.00 |
| Al50 | 2.85 | 0.00 −2.00 2.02 | 0.10 | 0.00 |
| Hg68 | 3.02 | 2.89 −0.79 −0.38 | 0.21 | 0.05 |
| Hg66 | 3.02 | −2.89 −0.79 −0.37 | 0.21 | 0.05 |
| H20 | 3.07 | −1.16 1.98 2.04 | 0.04 | 0.00 |
| H45 | 3.08 | 1.19 1.98 2.04 | 0.04 | 0.00 |
| Al51 | 3.28 | 0.01 1.29 3.02 | 0.12 | 0.00 |
| H33 | 3.34 | −1.71 −2.00 2.05 | 0.03 | 0.00 |
| H8 | 3.34 | 1.71 −2.00 2.05 | 0.03 | 0.00 |
| H16 | 3.46 | −2.93 1.80 0.31 | 0.02 | 0.00 |
| Cs64 | 3.47 | −0.01 −2.10 −2.76 | 0.09 | 0.00 |
| H40 | 3.47 | 2.94 1.82 0.31 | 0.04 | 0.00 |
| H12 | 3.98 | 1.66 −3.58 −0.50 | 0.44 | 0.00 |
| H2 | 4.46 | 1.29 −4.24 −0.54 | 0.30 | 0.00 |

VASP's levels round the last filled one were these, in eV.

```
 spin component 1
 k-point     1 :       0.2300   -0.2300    0.2500
  band No.  band energies     occupation
     75      -0.5898      1.00000
     76      -0.4325      1.00000
     77      -0.2178      1.00000
     78      -0.1631      1.00000
     79       0.8501      1.00000
     80       2.3011      1.00000
     81       3.7667      0.00000
     82       3.8720      0.00000
     83       3.9001      0.00000
     84       4.0889      0.00000
     85       4.2607      0.00000
     86       4.3346      0.00000
 spin component 2
 k-point     1 :       0.2300   -0.2300    0.2500
  band No.  band energies     occupation
     74      -0.7249      1.00000
     75      -0.5332      1.00000
     76      -0.4121      1.00000
     77      -0.1824      1.00000
     78      -0.1231      1.00000
     79       0.9567      1.00000
     80       3.0210      0.00000
     81       3.8187      0.00000
     82       3.9538      0.00000
     83       3.9818      0.00000
     84       4.1123      0.00000
     85       4.2849      0.00000
```

The mean potential at the atoms differs from the perfect cell's so that +0.054 eV is added to each, and the perfect cell's highest filled level, 0.018 eV, is taken away. The shares are from VASP's projections on the atoms.

| Spin | Band | Level (eV) | Filling | Atoms spanned | Largest shares |
|---|---|---|---|---|---|
| up | 79 | 0.89 | 1.00 | 6.1 | Al55 27%, Hg66 20%, Hg68 20% |
| up | 80 | 2.34 | 1.00 | 5.1 | Hg66 25%, Hg68 25%, Al55 24% |
| up | 81 | 3.80 | 0.00 | 13.1 | Al55 20%, Cs64 9%, Hg68 8% |
| down | 79 | 0.99 | 1.00 | 5.5 | Al55 31%, Hg66 20%, Hg68 19% |
| down | 80 | 3.06 | 0.00 | 5.6 | Hg66 24%, Hg68 23%, Al55 19% |

E_defect − E_perfect = −501.8074 − (−545.8374) = 44.030 eV.

With the second sampling of k the same atoms gave this.

```
   1 F= -.50198385E+03 E0= -.50198385E+03  d E =-.583384E-17  mag=     1.0000
```

There the difference is −501.9839 − (−546.1529) = 44.169 eV. The error bar is √(0.139² + 0.000²), which is rounded to 0.14 eV.

Against the pure elements, with E_F = 0, E_f = 44.030 − (−6.666) + (−49.055) = 1.64 ± 0.14 eV. It becomes 1.64 − (−0.30) + (0.02) = 1.96 eV when fixed by the rival phases.

##### Charge −1

VASP printed this energy after each step of the relaxation, in eV, and then these last iterations.

```
   1 F= -.49764317E+03 E0= -.49764317E+03  d E =-.312134E-10
   1 F= -.49803984E+03 E0= -.49803984E+03  d E =-.498040E+03
   2 F= -.49833180E+03 E0= -.49833180E+03  d E =-.498332E+03
   3 F= -.49860083E+03 E0= -.49860083E+03  d E =-.498601E+03
   4 F= -.49876385E+03 E0= -.49876385E+03  d E =-.498764E+03
   5 F= -.49884757E+03 E0= -.49884757E+03  d E =-.498848E+03
   6 F= -.49887448E+03 E0= -.49887448E+03  d E =-.498874E+03
   7 F= -.49889544E+03 E0= -.49889544E+03  d E =-.498895E+03
   8 F= -.49890435E+03 E0= -.49890435E+03  d E =-.498904E+03
   9 F= -.49890970E+03 E0= -.49890970E+03  d E =-.498910E+03
  10 F= -.49891152E+03 E0= -.49891152E+03  d E =-.498912E+03
  11 F= -.49891366E+03 E0= -.49891366E+03  d E =-.498914E+03
  12 F= -.49891619E+03 E0= -.49891619E+03  d E =-.498916E+03
  13 F= -.49891890E+03 E0= -.49891890E+03  d E =-.498919E+03
  14 F= -.49892117E+03 E0= -.49892117E+03  d E =-.498921E+03
  15 F= -.49892383E+03 E0= -.49892383E+03  d E =-.498924E+03
  16 F= -.49892669E+03 E0= -.49892669E+03  d E =-.498927E+03
  17 F= -.49892880E+03 E0= -.49892880E+03  d E =-.498929E+03
  18 F= -.49893040E+03 E0= -.49893040E+03  d E =-.498930E+03
  19 F= -.49893386E+03 E0= -.49893386E+03  d E =-.498934E+03
   1 F= -.49893580E+03 E0= -.49893580E+03  d E =-.307020E-27

       N       E                     dE             d eps       ncg     rms          rms(c)
DAV:   1    -0.499032161124E+03   -0.49903E+03   -0.53561E+00   200   0.673E+00    0.169E+00
DAV:   2    -0.498949501522E+03    0.82660E-01   -0.25895E-01   196   0.179E+00    0.102E+00
DAV:   3    -0.498934041587E+03    0.15460E-01   -0.10521E-01   200   0.110E+00    0.485E-01
DAV:   4    -0.498935793522E+03   -0.17519E-02   -0.22062E-02   208   0.480E-01    0.197E-01
DAV:   5    -0.498935797125E+03   -0.36027E-05   -0.10529E-03   200   0.110E-01
   1 F= -.49893580E+03 E0= -.49893580E+03  d E =-.307020E-27

  free  energy   TOTEN  =      -498.93579712 eV
  energy  without entropy=     -498.93579712  energy(sigma->0) =     -498.93579712
```

It has 2 electrons more than the nominal charges would give. It started from the perfect crystal's positions, slightly shaken. In 21 steps F fell by 1.29 eV, E0 ended at −498.9358 eV, and the largest force ended at 0.138 eV/Å. Its electrons are even in number, and this run had no unpaired spins. The relaxation and the second sampling of k took 10 min of wall time on 16 CPU cores.

Its atoms are H 1 to 48, Al 49 to 61, Cs 62 to 65 and Hg 66 to 68. These are the relaxed atoms nearest to the defect, and any others that moved far.

| Atom | From the defect (Å) | Offset x, y, z (Å) | Moved (Å) |
|---|---|---|---|
| Al55 (the defect's) | 0.00 | 0.00 0.00 0.00 | 1.08 |
| H4 | 1.81 | 0.00 −1.77 0.38 | 0.21 |
| H34 | 1.88 | 0.01 −0.12 1.88 | 0.16 |
| Al50 | 2.83 | 0.00 −1.94 2.06 | 0.05 |
| Hg68 | 3.00 | 2.91 −0.68 −0.34 | 0.31 |
| Hg66 | 3.01 | −2.91 −0.67 −0.34 | 0.32 |
| H20 | 3.18 | −1.17 2.03 2.15 | 0.09 |
| H45 | 3.19 | 1.19 2.03 2.15 | 0.08 |
| Al51 | 3.34 | 0.01 1.29 3.08 | 0.12 |
| Cs64 | 3.37 | −0.02 −2.07 −2.66 | 0.06 |
| H8 | 3.38 | 1.71 −1.99 2.14 | 0.03 |
| H33 | 3.38 | −1.71 −1.99 2.13 | 0.03 |
| H16 | 3.46 | −2.89 1.86 0.38 | 0.06 |
| H40 | 3.46 | 2.90 1.86 0.38 | 0.05 |
| Hg67 | 5.88 | 5.82 0.64 −0.57 | 0.38 |

VASP's levels round the last filled one were these, in eV.

```
 k-point     1 :       0.2300   -0.2300    0.2500
  band No.  band energies     occupation
     75      -0.5398      2.00000
     76      -0.4725      2.00000
     77      -0.1725      2.00000
     78      -0.1075      2.00000
     79       1.2211      2.00000
     80       2.7455      2.00000
     81       3.8188      0.00000
     82       3.9465      0.00000
     83       3.9845      0.00000
     84       4.1665      0.00000
     85       4.2318      0.00000
     86       4.4165      0.00000
```

The mean potential at the atoms differs from the perfect cell's so that +0.130 eV is added to each, and the perfect cell's highest filled level, 0.018 eV, is taken away. The shares are from VASP's projections on the atoms.

| Band | Level (eV) | Filling | Atoms spanned | Largest shares |
|---|---|---|---|---|
| 79 | 1.33 | 1.00 | 5.6 | Al55 26%, Hg66 22%, Hg68 22% |
| 80 | 2.86 | 1.00 | 5.4 | Hg68 24%, Hg66 23%, Al55 20% |
| 81 | 3.93 | 0.00 | 14.4 | Al55 17%, Cs64 9%, Al51 9% |

VASP's potentials at the atoms were these, in eV.

```
       1 -36.4516       2 -38.3360       3 -35.6465       4 -36.8064       5 -36.9114
       6 -36.8694       7 -36.8648       8 -36.8247       9 -36.6747      10 -36.7112
      11 -36.4790      12 -38.3501      13 -36.7465      14 -38.2160      15 -36.8465
      16 -35.4192      17 -35.7949      18 -36.9128      19 -36.7048      20 -36.7917
      21 -36.7048      22 -36.6203      23 -36.4299      24 -38.2312      25 -36.4474
      26 -38.1236      27 -35.6387      28 -35.2490      29 -36.8715      30 -36.9074
      31 -36.9196      32 -36.6734      33 -36.8229      34 -37.5113      35 -36.4777
      36 -38.1225      37 -36.4893      38 -38.4045      39 -36.9046      40 -35.4219
      41 -35.6937      42 -36.8472      43 -36.7111      44 -36.7082      45 -36.7863
      46 -36.6149      47 -36.6609      48 -38.4189      49 -81.5563      50 -81.9046
      51 -81.9926      52 -81.7256      53 -81.4330      54 -81.8115      55 -80.8352
      56 -81.5561      57 -81.4126      58 -81.8490      59 -81.6123      60 -81.4335
      61 -81.8156      62 -55.4654      63 -55.5505      64 -55.7059      65 -55.5560
      66 -45.9217      67 -46.0092      68 -45.9282
```

The point-charge model gives +0.268 eV for the images. Beyond 4.89 Å the 32 far atoms' potentials differ from the model's by +0.013 V, with a scatter of 0.162 V. So E_corr = 0.268 − (−1)(0.013) = +0.281 eV.

E_defect − E_perfect = −498.9358 − (−545.8374) = 46.902 eV.

With the second sampling of k the same atoms gave this.

```
   1 F= -.49854867E+03 E0= -.49854867E+03  d E =-.235136E-12
```

There the difference is −498.5487 − (−546.1529) = 47.604 eV. The error bar is √(0.703² + 0.162² + 0.007²), which is rounded to 0.72 eV.

Against the pure elements, with E_F = 0, E_f = 46.902 + (0.281) − (−6.666) + (−49.055) + (−1)(0.052) = 4.74 ± 0.72 eV. It becomes 4.74 − (−0.30) + (0.02) = 5.06 eV when fixed by the rival phases.

##### Its transition levels

Its lowest states cross where E_F = (1.64 − (−0.40))/1 = 2.04 eV, from +1 to 0 and E_F = (4.74 − (1.64))/1 = 3.10 eV, from 0 to −1.

#### The Al-on-H antisite, on site H12

##### Charge +4

VASP printed this energy after each step of the relaxation, in eV, and then these last iterations.

```
   1 F= -.52955619E+03 E0= -.52955604E+03  d E =-.292826E-03
   1 F= -.54115273E+03 E0= -.54115273E+03  d E =-.541153E+03
   2 F= -.54580416E+03 E0= -.54580416E+03  d E =-.545804E+03
   3 F= -.54960427E+03 E0= -.54960427E+03  d E =-.549604E+03
   4 F= -.55198881E+03 E0= -.55198881E+03  d E =-.551989E+03
   5 F= -.55300530E+03 E0= -.55300530E+03  d E =-.553005E+03
   6 F= -.55335822E+03 E0= -.55335822E+03  d E =-.553358E+03
   7 F= -.55351449E+03 E0= -.55351449E+03  d E =-.553514E+03
   8 F= -.55360105E+03 E0= -.55360105E+03  d E =-.553601E+03
   9 F= -.55362929E+03 E0= -.55362929E+03  d E =-.553629E+03
  10 F= -.55365980E+03 E0= -.55365980E+03  d E =-.553660E+03
  11 F= -.55368388E+03 E0= -.55368388E+03  d E =-.553684E+03
  12 F= -.55370685E+03 E0= -.55370685E+03  d E =-.553707E+03
  13 F= -.55372568E+03 E0= -.55372568E+03  d E =-.553726E+03
  14 F= -.55375109E+03 E0= -.55375109E+03  d E =-.553751E+03
  15 F= -.55382135E+03 E0= -.55382135E+03  d E =-.553821E+03
  16 F= -.55386833E+03 E0= -.55386833E+03  d E =-.553868E+03
  17 F= -.55389122E+03 E0= -.55389122E+03  d E =-.553891E+03
  18 F= -.55402704E+03 E0= -.55402704E+03  d E =-.554027E+03
  19 F= -.55413217E+03 E0= -.55413217E+03  d E =-.554132E+03
  20 F= -.55418540E+03 E0= -.55418540E+03  d E =-.554185E+03
  21 F= -.55459264E+03 E0= -.55459264E+03  d E =-.554593E+03
  22 F= -.55454405E+03 E0= -.55454405E+03  d E =-.554544E+03
  23 F= -.55469074E+03 E0= -.55469074E+03  d E =-.554691E+03
  24 F= -.55482062E+03 E0= -.55482062E+03  d E =-.554821E+03
  25 F= -.55486440E+03 E0= -.55486440E+03  d E =-.554864E+03
  26 F= -.55490339E+03 E0= -.55490339E+03  d E =-.554903E+03
  27 F= -.55494077E+03 E0= -.55494077E+03  d E =-.554941E+03
  28 F= -.55496185E+03 E0= -.55496185E+03  d E =-.554962E+03
  29 F= -.55497502E+03 E0= -.55497502E+03  d E =-.554975E+03
  30 F= -.55498320E+03 E0= -.55498320E+03  d E =-.554983E+03
  31 F= -.55499265E+03 E0= -.55499265E+03  d E =-.554993E+03
  32 F= -.55499610E+03 E0= -.55499610E+03  d E =-.554996E+03
  33 F= -.55500018E+03 E0= -.55500018E+03  d E =-.555000E+03
  34 F= -.55499880E+03 E0= -.55499880E+03  d E =-.554999E+03
  35 F= -.55500357E+03 E0= -.55500357E+03  d E =-.555004E+03
  36 F= -.55500227E+03 E0= -.55500227E+03  d E =-.555002E+03
  37 F= -.55500514E+03 E0= -.55500514E+03  d E =-.555005E+03
   1 F= -.55500577E+03 E0= -.55500577E+03  d E =-.630358E-20

       N       E                     dE             d eps       ncg     rms          rms(c)
DAV:   1    -0.555235354553E+03   -0.55524E+03   -0.12412E+01   200   0.976E+00    0.267E+00
DAV:   2    -0.555031234112E+03    0.20412E+00   -0.54412E-01   192   0.241E+00    0.157E+00
DAV:   3    -0.555001554467E+03    0.29680E-01   -0.22086E-01   216   0.141E+00    0.676E-01
DAV:   4    -0.555005920697E+03   -0.43662E-02   -0.43275E-02   216   0.625E-01    0.294E-01
DAV:   5    -0.555005789771E+03    0.13093E-03   -0.22579E-03   216   0.150E-01    0.104E-01
DAV:   6    -0.555005765005E+03    0.24766E-04   -0.35159E-04   152   0.569E-02
   1 F= -.55500577E+03 E0= -.55500577E+03  d E =-.630358E-20

  free  energy   TOTEN  =      -555.00576501 eV
  energy  without entropy=     -555.00576501  energy(sigma->0) =     -555.00576501
```

It started from the perfect crystal's positions, slightly shaken. In 39 steps F fell by 25.45 eV, E0 ended at −555.0058 eV, and the largest force ended at 0.245 eV/Å. Its electrons are even in number, and this run had no unpaired spins. The relaxation and the second sampling of k took 14 min of wall time on 16 CPU cores.

Its atoms are H 1 to 47, Al 48 to 60, Cs 61 to 64 and Hg 65 to 68. These are the relaxed atoms nearest to the defect, and any others that moved far.

| Atom | From the defect (Å) | Offset x, y, z (Å) | Moved (Å) |
|---|---|---|---|
| Al48 (the defect's) | 0.00 | 0.00 0.00 0.00 | 1.19 |
| H2 | 1.62 | −0.16 −1.10 −1.18 | 0.33 |
| H46 | 1.76 | −1.24 −0.27 1.22 | 0.26 |
| H4 | 1.77 | −1.15 1.24 −0.50 | 0.27 |
| H8 | 1.78 | 0.36 1.33 1.13 | 0.09 |
| H21 | 1.80 | 1.37 −0.79 0.86 | 0.25 |
| Al50 | 2.57 | −1.62 1.66 1.10 | 0.33 |
| Hg68 | 2.80 | 1.49 1.73 −1.63 | 0.77 |
| H20 | 2.85 | −0.18 −2.55 1.26 | 0.07 |
| Al60 | 2.91 | 1.62 0.81 2.27 | 0.28 |
| H38 | 2.98 | 0.35 −0.12 2.95 | 0.18 |
| H37 | 3.15 | −2.72 −0.78 −1.38 | 0.16 |
| H9 | 3.25 | 2.65 1.48 1.18 | 0.10 |
| Al53 | 3.29 | 1.53 −2.61 1.27 | 0.21 |
| H23 | 3.30 | 3.03 −0.55 −1.18 | 0.45 |
| H15 | 3.58 | 1.53 −3.18 −0.59 | 0.49 |
| Hg66 | 3.70 | −0.12 −3.55 −1.03 | 2.54 |
| H13 | 3.81 | 3.38 −1.22 −1.29 | 0.42 |
| Cs63 | 4.07 | −1.66 1.17 −3.53 | 0.31 |
| H17 | 4.16 | −3.06 −0.24 2.81 | 0.31 |
| Cs62 | 4.52 | 1.61 −2.11 −3.66 | 0.47 |
| Hg67 | 4.60 | −2.71 −3.59 −0.97 | 1.34 |
| H39 | 5.07 | 1.50 4.81 −0.55 | 0.36 |

These pairs are much closer than any of their kind in the perfect crystal: Hg–Hg at 2.59 Å and Al–Hg at 2.80 Å.

VASP's levels round the last filled one were these, in eV.

```
 k-point     1 :       0.2300   -0.2300    0.2500
  band No.  band energies     occupation
     78      -0.8801      2.00000
     79      -0.6384      2.00000
     80      -0.5763      2.00000
     81      -0.4149      2.00000
     82      -0.2445      2.00000
     83      -0.0045      2.00000
     84       2.4875      0.00000
     85       3.1591      0.00000
     86       3.7978      0.00000
     87       3.9365      0.00000
     88       4.1011      0.00000
     89       4.1868      0.00000
```

The mean potential at the atoms differs from the perfect cell's so that +0.001 eV is added to each, and the perfect cell's highest filled level, 0.018 eV, is taken away. The shares are from VASP's projections on the atoms.

| Band | Level (eV) | Filling | Atoms spanned | Largest shares |
|---|---|---|---|---|
| 83 | −0.02 | 1.00 | 11.1 | H27 20%, H40 16%, H22 10% |
| 84 | 2.47 | 0.00 | 7.3 | Hg67 24%, Hg66 21%, Hg68 15% |
| 85 | 3.14 | 0.00 | 8.8 | Hg66 21%, Hg67 20%, Hg68 12% |

VASP's potentials at the atoms were these, in eV.

```
       1 -36.3679       2 -36.3243       3 -35.2242       4 -36.9796       5 -36.4487
       6 -36.5097       7 -36.6020       8 -37.4894       9 -36.5631      10 -36.3533
      11 -36.1908      12 -36.9525      13 -37.6310      14 -36.5203      15 -37.6120
      16 -35.3696      17 -36.5753      18 -36.4039      19 -36.7143      20 -36.8408
      21 -37.1334      22 -35.8281      23 -37.6231      24 -36.3574      25 -37.5341
      26 -35.4180      27 -34.9881      28 -36.3825      29 -36.4406      30 -36.4530
      31 -36.3657      32 -36.9831      33 -37.0360      34 -36.2952      35 -37.5343
      36 -35.9980      37 -37.9745      38 -36.7928      39 -37.6183      40 -34.9665
      41 -36.7138      42 -36.7777      43 -36.5499      44 -36.6030      45 -36.5169
      46 -37.1470      47 -37.9258      48 -82.2267      49 -81.2172      50 -82.0304
      51 -81.6532      52 -81.5197      53 -81.8833      54 -81.6675      55 -81.3063
      56 -80.9990      57 -81.6031      58 -81.0218      59 -81.6540      60 -81.8387
      61 -54.7547      62 -54.8263      63 -54.8023      64 -54.9699      65 -46.2158
      66 -47.5828      67 -47.7363      68 -47.0069
```

H39, 5.1 Å away, lies 2.1 V from the far atoms' median. So the alignment leaves out H39 and Al59.

The point-charge model gives +4.292 eV for the images. Beyond 4.89 Å the 23 remaining far atoms' potentials differ from the model's by +0.095 V, with a scatter of 0.256 V. So E_corr = 4.292 − (+4)(0.095) = +3.911 eV.

E_defect − E_perfect = −555.0058 − (−545.8374) = −9.168 eV.

With the second sampling of k the same atoms gave this.

```
   1 F= -.55511218E+03 E0= -.55511218E+03  d E =-.677920E-18
```

There the difference is −555.1122 − (−546.1529) = −8.959 eV. The error bar is √(0.209² + 1.024² + 0.002²), which is rounded to 1.05 eV.

Against the pure elements, with E_F = 0, E_f = −9.168 + (3.911) − (−6.666) + (−3.399) + (+4)(0.052) = −1.78 ± 1.05 eV. It becomes −1.78 − (−0.30) + (0.02) = −1.46 eV when fixed by the rival phases.

##### Charge +3

VASP printed this energy after each step of the relaxation, in eV, and then these last iterations.

```
   1 F= -.52948627E+03 E0= -.52948627E+03  d E =-.171996E-10  mag=     1.0000
   1 F= -.54106202E+03 E0= -.54106202E+03  d E =-.541062E+03  mag=     1.0000
   2 F= -.54557534E+03 E0= -.54557534E+03  d E =-.545575E+03  mag=     1.0000
   3 F= -.54917854E+03 E0= -.54917854E+03  d E =-.549179E+03  mag=     1.0000
   4 F= -.55150895E+03 E0= -.55150895E+03  d E =-.551509E+03  mag=     1.0000
   5 F= -.55250310E+03 E0= -.55250310E+03  d E =-.552503E+03  mag=     1.0000
   6 F= -.55270299E+03 E0= -.55270299E+03  d E =-.552703E+03  mag=     1.0000
   7 F= -.55286017E+03 E0= -.55286017E+03  d E =-.552860E+03  mag=     1.0000
   8 F= -.55290373E+03 E0= -.55290373E+03  d E =-.552904E+03  mag=     1.0000
   9 F= -.55293201E+03 E0= -.55293201E+03  d E =-.552932E+03  mag=     1.0000
  10 F= -.55295953E+03 E0= -.55295953E+03  d E =-.552960E+03  mag=     1.0000
  11 F= -.55298637E+03 E0= -.55298637E+03  d E =-.552986E+03  mag=     1.0000
  12 F= -.55301103E+03 E0= -.55301103E+03  d E =-.553011E+03  mag=     1.0000
  13 F= -.55303242E+03 E0= -.55303242E+03  d E =-.553032E+03  mag=     1.0000
  14 F= -.55304908E+03 E0= -.55304908E+03  d E =-.553049E+03  mag=     1.0000
  15 F= -.55306602E+03 E0= -.55306602E+03  d E =-.553066E+03  mag=     1.0000
  16 F= -.55307684E+03 E0= -.55307684E+03  d E =-.553077E+03  mag=     1.0000
  17 F= -.55308356E+03 E0= -.55308356E+03  d E =-.553084E+03  mag=     1.0000
  18 F= -.55308760E+03 E0= -.55308760E+03  d E =-.553088E+03  mag=     1.0000
  19 F= -.55309192E+03 E0= -.55309192E+03  d E =-.553092E+03  mag=     1.0000
  20 F= -.55309392E+03 E0= -.55309392E+03  d E =-.553094E+03  mag=     1.0000
  21 F= -.55309347E+03 E0= -.55309347E+03  d E =-.553093E+03  mag=     1.0000
  22 F= -.55309657E+03 E0= -.55309657E+03  d E =-.553097E+03  mag=     1.0000
  23 F= -.55310152E+03 E0= -.55310152E+03  d E =-.553102E+03  mag=     1.0000
  24 F= -.55310837E+03 E0= -.55310837E+03  d E =-.553108E+03  mag=     1.0000
  25 F= -.55312318E+03 E0= -.55312318E+03  d E =-.553123E+03  mag=     1.0000
  26 F= -.55312012E+03 E0= -.55312012E+03  d E =-.553120E+03  mag=     1.0000
  27 F= -.55314572E+03 E0= -.55314572E+03  d E =-.553146E+03  mag=     1.0000
  28 F= -.55316015E+03 E0= -.55316015E+03  d E =-.553160E+03  mag=     1.0000
  29 F= -.55318212E+03 E0= -.55318212E+03  d E =-.553182E+03  mag=     1.0000
  30 F= -.55318580E+03 E0= -.55318580E+03  d E =-.553186E+03  mag=     1.0000
  31 F= -.55319053E+03 E0= -.55319053E+03  d E =-.553191E+03  mag=     1.0000
  32 F= -.55319243E+03 E0= -.55319243E+03  d E =-.553192E+03  mag=     1.0000
   1 F= -.55319326E+03 E0= -.55319326E+03  d E =-.130663E-23  mag=     1.0000

       N       E                     dE             d eps       ncg     rms          rms(c)
DAV:   1    -0.553305777914E+03   -0.55331E+03   -0.93708E+00   400   0.848E+00    0.219E+00
DAV:   2    -0.553198447865E+03    0.10733E+00   -0.31360E-01   400   0.162E+00    0.138E+00
DAV:   3    -0.553191274697E+03    0.71732E-02   -0.93607E-02   416   0.926E-01    0.564E-01
DAV:   4    -0.553193394816E+03   -0.21201E-02   -0.18177E-02   432   0.429E-01    0.176E-01
DAV:   5    -0.553193256566E+03    0.13825E-03   -0.19527E-03   432   0.143E-01    0.649E-02
DAV:   6    -0.553193260439E+03   -0.38727E-05   -0.25256E-04   272   0.495E-02
   1 F= -.55319326E+03 E0= -.55319326E+03  d E =-.130663E-23  mag=     1.0000

  free  energy   TOTEN  =      -553.19326044 eV
  energy  without entropy=     -553.19326044  energy(sigma->0) =     -553.19326044
```

It started from the perfect crystal's positions, slightly shaken. In 34 steps F fell by 23.71 eV, E0 ended at −553.1933 eV, and the largest force ended at 0.219 eV/Å. The cell's moment is 1.00 μB. The relaxation and the second sampling of k took 16 min of wall time on 16 CPU cores.

Its atoms are H 1 to 47, Al 48 to 60, Cs 61 to 64 and Hg 65 to 68. These are the relaxed atoms nearest to the defect, and any others that moved far or hold much spin, with the moments that VASP found in their spheres.

| Atom | From the defect (Å) | Offset x, y, z (Å) | Moved (Å) | Moment (μB) |
|---|---|---|---|---|
| Al48 (the defect's) | 0.00 | 0.00 0.00 0.00 | 1.22 | 0.00 |
| H2 | 1.61 | −0.15 −1.05 −1.20 | 0.37 | 0.00 |
| H4 | 1.75 | −1.13 1.25 −0.48 | 0.28 | 0.00 |
| H46 | 1.76 | −1.21 −0.25 1.25 | 0.18 | 0.00 |
| H21 | 1.77 | 1.38 −0.63 0.91 | 0.25 | 0.00 |
| H8 | 1.85 | 0.33 1.39 1.17 | 0.09 | 0.00 |
| Al50 | 2.55 | −1.55 1.68 1.14 | 0.32 | 0.00 |
| H20 | 2.81 | −0.14 −2.56 1.14 | 0.06 | 0.00 |
| Al60 | 2.88 | 1.63 0.77 2.24 | 0.22 | 0.00 |
| Hg68 | 2.88 | 1.64 1.94 −1.35 | 0.49 | 0.01 |
| H38 | 3.04 | 0.37 −0.08 3.02 | 0.10 | 0.00 |
| H37 | 3.16 | −2.70 −0.65 −1.50 | 0.24 | 0.00 |
| H15 | 3.16 | 1.58 −2.68 −0.57 | 0.03 | 0.02 |
| Al53 | 3.25 | 1.60 −2.62 1.07 | 0.16 | 0.01 |
| H23 | 3.37 | 3.09 −0.39 −1.29 | 0.37 | 0.00 |
| H13 | 3.81 | 3.39 −1.08 −1.37 | 0.32 | 0.00 |
| Hg67 | 4.31 | −2.13 −3.57 −1.16 | 0.80 | 0.16 |
| Cs62 | 4.43 | 1.50 −2.15 −3.57 | 0.36 | 0.00 |
| Hg66 | 4.78 | 0.52 −4.59 −1.23 | 1.35 | 0.17 |
| H39 | 4.81 | −3.85 −2.82 −0.56 | 0.45 | 0.07 |

These pairs are much closer than any of their kind in the perfect crystal: Hg–Hg at 2.84 Å and Al–Hg at 2.88 Å.

VASP's levels round the last filled one were these, in eV.

```
 spin component 1
 k-point     1 :       0.2300   -0.2300    0.2500
  band No.  band energies     occupation
     79      -0.6687      1.00000
     80      -0.6236      1.00000
     81      -0.4350      1.00000
     82      -0.2331      1.00000
     83      -0.0763      1.00000
     84       0.8920      1.00000
     85       2.9748      0.00000
     86       3.7018      0.00000
     87       3.9711      0.00000
     88       4.1356      0.00000
     89       4.2333      0.00000
     90       4.3472      0.00000
 spin component 2
 k-point     1 :       0.2300   -0.2300    0.2500
  band No.  band energies     occupation
     78      -0.8607      1.00000
     79      -0.6268      1.00000
     80      -0.5985      1.00000
     81      -0.3490      1.00000
     82      -0.1475      1.00000
     83      -0.0194      1.00000
     84       1.4806      0.00000
     85       3.0825      0.00000
     86       3.7537      0.00000
     87       4.0119      0.00000
     88       4.1820      0.00000
     89       4.2687      0.00000
```

The mean potential at the atoms differs from the perfect cell's so that −0.059 eV is added to each, and the perfect cell's highest filled level, 0.018 eV, is taken away. The shares are from VASP's projections on the atoms.

| Spin | Band | Level (eV) | Filling | Atoms spanned | Largest shares |
|---|---|---|---|---|---|
| up | 84 | 0.82 | 1.00 | 4.8 | Hg66 33%, Hg67 29%, H39 9% |
| up | 85 | 2.90 | 0.00 | 6.5 | Hg68 30%, Hg67 18%, Al48 15% |
| down | 83 | −0.10 | 1.00 | 14.4 | H27 17%, Hg66 13%, H40 8% |
| down | 84 | 1.40 | 0.00 | 4.6 | Hg66 33%, Hg67 31%, H39 10% |
| down | 85 | 3.01 | 0.00 | 6.8 | Hg68 30%, Hg67 17%, Al48 15% |

VASP's potentials at the atoms were these, in eV.

```
       1 -36.2308       2 -36.0832       3 -35.2118       4 -36.9614       5 -36.4708
       6 -36.4321       7 -36.6138       8 -37.4547       9 -36.6494      10 -36.4117
      11 -36.1273      12 -36.9729      13 -37.7401      14 -36.5591      15 -35.8462
      16 -35.4871      17 -36.6344      18 -36.4233      19 -36.5216      20 -36.4616
      21 -37.2203      22 -35.9781      23 -37.7378      24 -36.2387      25 -37.6394
      26 -35.2906      27 -35.1910      28 -36.4533      29 -36.4420      30 -36.5116
      31 -36.4614      32 -36.9707      33 -37.0545      34 -36.3210      35 -37.6509
      36 -36.1107      37 -37.9838      38 -36.8243      39 -36.7527      40 -35.1178
      41 -36.7133      42 -36.6565      43 -36.4804      44 -36.4531      45 -36.4687
      46 -37.2380      47 -37.9391      48 -82.1987      49 -81.2246      50 -82.0303
      51 -81.5968      52 -81.5940      53 -81.3663      54 -81.6854      55 -81.2791
      56 -81.0987      57 -81.5127      58 -81.1474      59 -81.4419      60 -81.8436
      61 -54.8942      62 -54.9021      63 -54.9754      64 -55.0956      65 -46.3230
      66 -46.6588      67 -47.1258      68 -46.8875
```

The point-charge model gives +2.414 eV for the images. Beyond 4.89 Å the 23 far atoms' potentials differ from the model's by +0.043 V, with a scatter of 0.191 V. So E_corr = 2.414 − (+3)(0.043) = +2.285 eV.

E_defect − E_perfect = −553.1933 − (−545.8374) = −7.356 eV.

With the second sampling of k the same atoms gave this.

```
   1 F= -.55331770E+03 E0= -.55331770E+03  d E =-.500105E-19  mag=     1.0000
```

There the difference is −553.3177 − (−546.1529) = −7.165 eV. The error bar is √(0.191² + 0.573² + 0.008²), which is rounded to 0.61 eV.

Against the pure elements, with E_F = 0, E_f = −7.356 + (2.285) − (−6.666) + (−3.399) + (+3)(0.052) = −1.65 ± 0.61 eV. It becomes −1.65 − (−0.30) + (0.02) = −1.33 eV when fixed by the rival phases.

##### Charge +2

VASP printed this energy after each step of the relaxation, in eV, and then these last iterations.

```
   1 F= -.52918805E+03 E0= -.52918805E+03  d E =-.117346E-31
   1 F= -.54074288E+03 E0= -.54074288E+03  d E =-.540743E+03
   2 F= -.54513856E+03 E0= -.54513856E+03  d E =-.545139E+03
   3 F= -.54865469E+03 E0= -.54865469E+03  d E =-.548655E+03
   4 F= -.55102025E+03 E0= -.55102025E+03  d E =-.551020E+03
   5 F= -.55208317E+03 E0= -.55208317E+03  d E =-.552083E+03
   6 F= -.55230701E+03 E0= -.55230701E+03  d E =-.552307E+03
   7 F= -.55247477E+03 E0= -.55247477E+03  d E =-.552475E+03
   8 F= -.55250719E+03 E0= -.55250719E+03  d E =-.552507E+03
   9 F= -.55252743E+03 E0= -.55252743E+03  d E =-.552527E+03
  10 F= -.55253667E+03 E0= -.55253667E+03  d E =-.552537E+03
  11 F= -.55254317E+03 E0= -.55254317E+03  d E =-.552543E+03
  12 F= -.55255028E+03 E0= -.55255028E+03  d E =-.552550E+03
  13 F= -.55255274E+03 E0= -.55255274E+03  d E =-.552553E+03
  14 F= -.55255527E+03 E0= -.55255527E+03  d E =-.552555E+03
  15 F= -.55255787E+03 E0= -.55255787E+03  d E =-.552558E+03
  16 F= -.55256049E+03 E0= -.55256049E+03  d E =-.552560E+03
  17 F= -.55256389E+03 E0= -.55256389E+03  d E =-.552564E+03
  18 F= -.55256686E+03 E0= -.55256686E+03  d E =-.552567E+03
  19 F= -.55256908E+03 E0= -.55256908E+03  d E =-.552569E+03
   1 F= -.55257084E+03 E0= -.55257084E+03  d E =-.298374E-11

       N       E                     dE             d eps       ncg     rms          rms(c)
DAV:   1    -0.552717313947E+03   -0.55272E+03   -0.67834E+00   208   0.754E+00    0.197E+00
DAV:   2    -0.552595437418E+03    0.12188E+00   -0.32452E-01   200   0.178E+00    0.114E+00
DAV:   3    -0.552567238751E+03    0.28199E-01   -0.17974E-01   208   0.120E+00    0.415E-01
DAV:   4    -0.552570979366E+03   -0.37406E-02   -0.36796E-02   216   0.524E-01    0.233E-01
DAV:   5    -0.552570844285E+03    0.13508E-03   -0.91015E-04   192   0.106E-01
   1 F= -.55257084E+03 E0= -.55257084E+03  d E =-.298374E-11

  free  energy   TOTEN  =      -552.57084428 eV
  energy  without entropy=     -552.57084428  energy(sigma->0) =     -552.57084428
```

It started from the perfect crystal's positions, slightly shaken. In 21 steps F fell by 23.38 eV, E0 ended at −552.5708 eV, and the largest force ended at 0.211 eV/Å. Its electrons are even in number, and this run had no unpaired spins. The relaxation and the second sampling of k took 7 min of wall time on 16 CPU cores.

Its atoms are H 1 to 47, Al 48 to 60, Cs 61 to 64 and Hg 65 to 68. These are the relaxed atoms nearest to the defect, and any others that moved far.

| Atom | From the defect (Å) | Offset x, y, z (Å) | Moved (Å) |
|---|---|---|---|
| Al48 (the defect's) | 0.00 | 0.00 0.00 0.00 | 1.33 |
| H2 | 1.62 | −0.17 −1.10 −1.17 | 0.56 |
| H4 | 1.72 | −1.59 0.64 −0.06 | 0.33 |
| H21 | 1.75 | 0.88 −0.98 1.15 | 0.49 |
| H8 | 1.91 | −0.17 0.93 1.66 | 0.19 |
| Hg68 | 2.57 | 0.98 2.34 −0.44 | 0.72 |
| H46 | 2.65 | −1.78 −0.81 1.79 | 0.12 |
| Al50 | 2.73 | −1.99 0.92 1.63 | 0.27 |
| H23 | 2.83 | 2.50 −0.89 −0.97 | 0.26 |
| Al60 | 2.84 | 1.11 0.15 2.61 | 0.23 |
| H9 | 2.90 | 2.21 0.93 1.63 | 0.17 |
| H15 | 3.33 | 1.03 −3.16 −0.22 | 0.14 |
| H13 | 3.37 | 2.80 −1.58 −1.01 | 0.19 |
| H33 | 3.45 | −1.85 2.57 1.37 | 0.05 |
| H39 | 4.43 | 1.16 4.27 −0.19 | 0.32 |

These pairs are much closer than any of their kind in the perfect crystal: Al–Hg at 2.57 Å.

VASP's levels round the last filled one were these, in eV.

```
 k-point     1 :       0.2300   -0.2300    0.2500
  band No.  band energies     occupation
     79      -0.5907      2.00000
     80      -0.5595      2.00000
     81      -0.4412      2.00000
     82      -0.2005      2.00000
     83      -0.0345      2.00000
     84       0.1515      2.00000
     85       3.2765      0.00000
     86       3.4115      0.00000
     87       3.9006      0.00000
     88       4.0274      0.00000
     89       4.1886      0.00000
     90       4.3022      0.00000
```

The mean potential at the atoms differs from the perfect cell's so that −0.100 eV is added to each, and the perfect cell's highest filled level, 0.018 eV, is taken away. The shares are from VASP's projections on the atoms.

| Band | Level (eV) | Filling | Atoms spanned | Largest shares |
|---|---|---|---|---|
| 84 | 0.03 | 1.00 | 7.3 | Hg66 30%, Hg65 15%, Hg67 12% |
| 85 | 3.16 | 0.00 | 7.2 | Hg68 31%, Al48 16%, Hg67 10% |

VASP's potentials at the atoms were these, in eV.

```
       1 -36.2773       2 -35.8377       3 -35.3247       4 -36.9965       5 -36.4500
       6 -36.4265       7 -36.5082       8 -37.4789       9 -36.5534      10 -36.3533
      11 -36.4407      12 -36.5310      13 -37.9350      14 -36.6292      15 -35.4560
      16 -35.3481      17 -36.5385      18 -36.3836      19 -36.4411      20 -36.4122
      21 -36.9396      22 -35.9756      23 -37.9215      24 -36.2406      25 -37.7955
      26 -35.3147      27 -35.0066      28 -36.4944      29 -36.5220      30 -36.4857
      31 -36.4299      32 -36.9395      33 -36.8035      34 -36.4144      35 -37.7990
      36 -36.0845      37 -37.9627      38 -36.6599      39 -36.5651      40 -35.1825
      41 -36.7569      42 -36.6183      43 -36.5042      44 -36.5342      45 -36.4352
      46 -36.4143      47 -37.9557      48 -82.1053      49 -81.2331      50 -81.7210
      51 -81.6085      52 -81.3669      53 -81.3151      54 -81.6790      55 -81.3340
      56 -81.0534      57 -81.4949      58 -81.1650      59 -81.5613      60 -81.7770
      61 -55.0633      62 -54.9505      63 -55.1230      64 -55.2340      65 -46.4976
      66 -46.2091      67 -46.3241      68 -47.3067
```

The point-charge model gives +1.073 eV for the images. Beyond 4.89 Å the 29 far atoms' potentials differ from the model's by +0.001 V, with a scatter of 0.168 V. So E_corr = 1.073 − (+2)(0.001) = +1.072 eV.

E_defect − E_perfect = −552.5708 − (−545.8374) = −6.733 eV.

With the second sampling of k the same atoms gave this.

```
   1 F= -.55284743E+03 E0= -.55284743E+03  d E =-.495313E-15
```

There the difference is −552.8474 − (−546.1529) = −6.695 eV. The error bar is √(0.039² + 0.336² + 0.007²), which is rounded to 0.34 eV.

Against the pure elements, with E_F = 0, E_f = −6.733 + (1.072) − (−6.666) + (−3.399) + (+2)(0.052) = −2.29 ± 0.34 eV. It becomes −2.29 − (−0.30) + (0.02) = −1.97 eV when fixed by the rival phases.

##### Charge +1

VASP printed this energy after each step of the relaxation, in eV, and then these last iterations.

```
   1 F= -.52802086E+03 E0= -.52802086E+03  d E =-.243165E-24  mag=     1.0000
   1 F= -.54187739E+03 E0= -.54187739E+03  d E =-.541877E+03  mag=     1.0000
   2 F= -.54579936E+03 E0= -.54579936E+03  d E =-.545799E+03  mag=     1.0000
   3 F= -.54763977E+03 E0= -.54763977E+03  d E =-.547640E+03  mag=     1.0000
   4 F= -.54914860E+03 E0= -.54914860E+03  d E =-.549149E+03  mag=     1.0000
   5 F= -.54952660E+03 E0= -.54952660E+03  d E =-.549527E+03  mag=     1.0000
   6 F= -.54957380E+03 E0= -.54957380E+03  d E =-.549574E+03  mag=     1.0000
   7 F= -.54969599E+03 E0= -.54969599E+03  d E =-.549696E+03  mag=     1.0000
   8 F= -.54972161E+03 E0= -.54972161E+03  d E =-.549722E+03  mag=     1.0000
   9 F= -.54974725E+03 E0= -.54974725E+03  d E =-.549747E+03  mag=     1.0000
  10 F= -.54977198E+03 E0= -.54977198E+03  d E =-.549772E+03  mag=     1.0000
  11 F= -.54980647E+03 E0= -.54980647E+03  d E =-.549806E+03  mag=     1.0000
  12 F= -.54984261E+03 E0= -.54984261E+03  d E =-.549843E+03  mag=     1.0000
  13 F= -.54988547E+03 E0= -.54988547E+03  d E =-.549885E+03  mag=     1.0000
  14 F= -.54992647E+03 E0= -.54992647E+03  d E =-.549926E+03  mag=     1.0000
  15 F= -.54994554E+03 E0= -.54994554E+03  d E =-.549946E+03  mag=     1.0000
  16 F= -.54995852E+03 E0= -.54995852E+03  d E =-.549959E+03  mag=     1.0000
  17 F= -.54996415E+03 E0= -.54996415E+03  d E =-.549964E+03  mag=     1.0000
  18 F= -.54996825E+03 E0= -.54996825E+03  d E =-.549968E+03  mag=     1.0000
  19 F= -.54997166E+03 E0= -.54997166E+03  d E =-.549972E+03  mag=     1.0000
   1 F= -.54997334E+03 E0= -.54997334E+03  d E =-.545145E-22  mag=     1.0000

       N       E                     dE             d eps       ncg     rms          rms(c)
DAV:   1    -0.550026393598E+03   -0.55003E+03   -0.25127E+00   400   0.459E+00    0.119E+00
DAV:   2    -0.549981037338E+03    0.45356E-01   -0.12680E-01   400   0.114E+00    0.681E-01
DAV:   3    -0.549972516584E+03    0.85208E-02   -0.50389E-02   416   0.723E-01    0.295E-01
DAV:   4    -0.549973375036E+03   -0.85845E-03   -0.10330E-02   456   0.308E-01    0.124E-01
DAV:   5    -0.549973340924E+03    0.34112E-04   -0.29883E-04   328   0.581E-02
   1 F= -.54997334E+03 E0= -.54997334E+03  d E =-.545145E-22  mag=     1.0000

  free  energy   TOTEN  =      -549.97334092 eV
  energy  without entropy=     -549.97334092  energy(sigma->0) =     -549.97334092
```

It started from the perfect crystal's positions, slightly shaken. In 21 steps F fell by 21.95 eV, E0 ended at −549.9733 eV, and the largest force ended at 0.228 eV/Å. The cell's moment is 1.00 μB. The relaxation and the second sampling of k took 12 min of wall time on 16 CPU cores.

Its atoms are H 1 to 47, Al 48 to 60, Cs 61 to 64 and Hg 65 to 68. These are the relaxed atoms nearest to the defect, and any others that moved far or hold much spin, with the moments that VASP found in their spheres.

| Atom | From the defect (Å) | Offset x, y, z (Å) | Moved (Å) | Moment (μB) |
|---|---|---|---|---|
| Al48 (the defect's) | 0.00 | 0.00 0.00 0.00 | 1.19 | 0.11 |
| H2 | 1.63 | −0.41 −1.30 −0.89 | 0.21 | 0.02 |
| H4 | 1.75 | −1.53 0.85 −0.10 | 0.28 | 0.00 |
| H8 | 1.86 | −0.06 1.00 1.57 | 0.09 | 0.00 |
| H21 | 1.87 | 0.99 −0.99 1.24 | 0.29 | 0.00 |
| H46 | 2.51 | −1.70 −0.65 1.74 | 0.09 | 0.00 |
| Hg68 | 2.69 | 1.53 1.97 −1.01 | 0.39 | 0.12 |
| Al50 | 2.71 | −1.90 1.11 1.58 | 0.26 | 0.01 |
| Al60 | 2.85 | 1.20 0.26 2.58 | 0.18 | 0.01 |
| H23 | 2.94 | 2.60 −0.79 −1.13 | 0.25 | 0.00 |
| H9 | 2.98 | 2.30 1.03 1.58 | 0.11 | 0.00 |
| H15 | 3.31 | 1.25 −3.05 −0.24 | 0.13 | 0.00 |
| H20 | 3.37 | −0.58 −2.99 1.44 | 0.07 | 0.00 |
| H37 | 3.41 | −2.98 −1.28 −1.06 | 0.13 | 0.00 |

These pairs are much closer than any of their kind in the perfect crystal: Al–Hg at 2.69 Å.

VASP's levels round the last filled one were these, in eV.

```
 spin component 1
 k-point     1 :       0.2300   -0.2300    0.2500
  band No.  band energies     occupation
     80      -0.5227      1.00000
     81      -0.4558      1.00000
     82      -0.2152      1.00000
     83      -0.1046      1.00000
     84       0.1663      1.00000
     85       2.2265      1.00000
     86       3.5592      0.00000
     87       3.9057      0.00000
     88       3.9929      0.00000
     89       4.0921      0.00000
     90       4.2381      0.00000
     91       4.4146      0.00000
 spin component 2
 k-point     1 :       0.2300   -0.2300    0.2500
  band No.  band energies     occupation
     79      -0.6473      1.00000
     80      -0.5097      1.00000
     81      -0.4291      1.00000
     82      -0.1726      1.00000
     83      -0.0778      1.00000
     84       0.2006      1.00000
     85       3.0439      0.00000
     86       3.6737      0.00000
     87       3.9652      0.00000
     88       4.0683      0.00000
     89       4.1292      0.00000
     90       4.2671      0.00000
```

The mean potential at the atoms differs from the perfect cell's so that −0.109 eV is added to each, and the perfect cell's highest filled level, 0.018 eV, is taken away. The shares are from VASP's projections on the atoms.

| Spin | Band | Level (eV) | Filling | Atoms spanned | Largest shares |
|---|---|---|---|---|---|
| up | 85 | 2.10 | 1.00 | 5 | Hg68 36%, Al48 20%, Hg67 17% |
| up | 86 | 3.43 | 0.00 | 9.5 | Hg68 19%, Hg65 18%, Hg66 14% |
| down | 84 | 0.07 | 1.00 | 8.3 | Hg66 27%, Hg67 15%, Hg65 12% |
| down | 85 | 2.92 | 0.00 | 5.7 | Hg68 33%, Al48 19%, Hg67 17% |

VASP's potentials at the atoms were these, in eV.

```
       1 -36.1355       2 -35.6625       3 -35.3234       4 -36.8796       5 -36.5405
       6 -36.5167       7 -36.5751       8 -37.5455       9 -36.6190      10 -36.4448
      11 -36.1014      12 -36.6736      13 -38.0958      14 -36.6861      15 -35.3491
      16 -35.4656      17 -36.6137      18 -36.4046      19 -36.4757      20 -36.4669
      21 -36.9654      22 -36.1193      23 -38.0912      24 -36.2294      25 -37.8341
      26 -35.3476      27 -35.1970      28 -36.5079      29 -36.5556      30 -36.5411
      31 -36.4905      32 -36.9752      33 -36.8160      34 -36.3514      35 -37.8335
      36 -36.2017      37 -37.9786      38 -36.7280      39 -35.1267      40 -35.3092
      41 -36.8440      42 -36.6117      43 -36.3519      44 -36.4055      45 -36.3136
      46 -36.5182      47 -37.9924      48 -81.8101      49 -81.2324      50 -81.8025
      51 -81.5799      52 -81.4624      53 -81.3219      54 -81.6415      55 -81.3220
      56 -81.1717      57 -81.5326      58 -81.2864      59 -81.1236      60 -81.8320
      61 -55.2075      62 -55.0960      63 -55.3217      64 -55.2032      65 -46.4455
      66 -46.2803      67 -46.2531      68 -46.6151
```

The point-charge model gives +0.268 eV for the images. Beyond 4.89 Å the 27 far atoms' potentials differ from the model's by −0.079 V, with a scatter of 0.122 V. So E_corr = 0.268 − (+1)(−0.079) = +0.348 eV.

E_defect − E_perfect = −549.9733 − (−545.8374) = −4.136 eV.

With the second sampling of k the same atoms gave this.

```
   1 F= -.55024336E+03 E0= -.55024336E+03  d E =-.294433E-19  mag=     0.9999
```

There the difference is −550.2434 − (−546.1529) = −4.090 eV. The error bar is √(0.045² + 0.122² + 0.009²), which is rounded to 0.13 eV.

Against the pure elements, with E_F = 0, E_f = −4.136 + (0.348) − (−6.666) + (−3.399) + (+1)(0.052) = −0.47 ± 0.13 eV. It becomes −0.47 − (−0.30) + (0.02) = −0.15 eV when fixed by the rival phases.

##### Charge 0

VASP printed this energy after each step of the relaxation, in eV, and then these last iterations.

```
   1 F= -.54595823E+03 E0= -.54595823E+03  d E =-.637774E-15
   1 F= -.54665950E+03 E0= -.54665950E+03  d E =-.546660E+03
   2 F= -.54686690E+03 E0= -.54686690E+03  d E =-.546867E+03
   3 F= -.54701062E+03 E0= -.54701062E+03  d E =-.547011E+03
   4 F= -.54709962E+03 E0= -.54709962E+03  d E =-.547100E+03
   5 F= -.54715816E+03 E0= -.54715816E+03  d E =-.547158E+03
   6 F= -.54719331E+03 E0= -.54719331E+03  d E =-.547193E+03
   7 F= -.54721286E+03 E0= -.54721286E+03  d E =-.547213E+03
   8 F= -.54722494E+03 E0= -.54722494E+03  d E =-.547225E+03
   9 F= -.54723621E+03 E0= -.54723621E+03  d E =-.547236E+03
  10 F= -.54724523E+03 E0= -.54724523E+03  d E =-.547245E+03
  11 F= -.54725265E+03 E0= -.54725265E+03  d E =-.547253E+03
  12 F= -.54725967E+03 E0= -.54725967E+03  d E =-.547260E+03
  13 F= -.54726567E+03 E0= -.54726567E+03  d E =-.547266E+03
  14 F= -.54727166E+03 E0= -.54727166E+03  d E =-.547272E+03
  15 F= -.54727904E+03 E0= -.54727904E+03  d E =-.547279E+03
  16 F= -.54728423E+03 E0= -.54728423E+03  d E =-.547284E+03
  17 F= -.54728527E+03 E0= -.54728527E+03  d E =-.547285E+03
  18 F= -.54728873E+03 E0= -.54728873E+03  d E =-.547289E+03
  19 F= -.54729056E+03 E0= -.54729056E+03  d E =-.547291E+03
   1 F= -.54729199E+03 E0= -.54729199E+03  d E =-.436841E-20

       N       E                     dE             d eps       ncg     rms          rms(c)
DAV:   1    -0.547368320994E+03   -0.54737E+03   -0.36445E+00   200   0.580E+00    0.145E+00
DAV:   2    -0.547309184668E+03    0.59136E-01   -0.16139E-01   200   0.129E+00    0.811E-01
DAV:   3    -0.547290092630E+03    0.19092E-01   -0.10433E-01   212   0.950E-01    0.272E-01
DAV:   4    -0.547292060190E+03   -0.19676E-02   -0.21224E-02   224   0.414E-01    0.165E-01
DAV:   5    -0.547291991535E+03    0.68655E-04   -0.53025E-04   192   0.792E-02
   1 F= -.54729199E+03 E0= -.54729199E+03  d E =-.436841E-20

  free  energy   TOTEN  =      -547.29199154 eV
  energy  without entropy=     -547.29199154  energy(sigma->0) =     -547.29199154
```

It started from PET-MAD's structure, slightly shaken. In 21 steps F fell by 1.33 eV, E0 ended at −547.2920 eV, and the largest force ended at 0.032 eV/Å. Its electrons are even in number, and this run had no unpaired spins. The relaxation and the second sampling of k took 11 min of wall time on 16 CPU cores.

Its atoms are H 1 to 47, Al 48 to 60, Cs 61 to 64 and Hg 65 to 68. These are the relaxed atoms nearest to the defect, and any others that moved far.

| Atom | From the defect (Å) | Offset x, y, z (Å) | Moved (Å) |
|---|---|---|---|
| Al48 (the defect's) | 0.00 | 0.00 0.00 0.00 | 0.94 |
| H2 | 1.63 | −0.77 −1.43 0.11 | 0.94 |
| H4 | 1.81 | −1.56 0.91 0.12 | 0.17 |
| H8 | 1.84 | −0.01 0.77 1.67 | 0.29 |
| H21 | 2.36 | 1.28 −1.15 1.61 | 0.10 |
| Al50 | 2.81 | −1.84 1.06 1.83 | 0.19 |
| Hg68 | 2.85 | 1.66 2.18 −0.80 | 0.53 |
| H46 | 2.90 | −1.88 −0.66 2.10 | 0.18 |
| H23 | 2.96 | 2.72 −0.89 −0.76 | 0.38 |
| Al60 | 3.03 | 1.26 0.16 2.75 | 0.08 |
| H9 | 3.18 | 2.37 1.03 1.84 | 0.03 |
| H37 | 3.21 | −2.86 −1.20 −0.81 | 0.15 |
| H15 | 3.35 | 1.31 −3.09 0.09 | 0.12 |
| H20 | 3.49 | −0.52 −2.92 1.83 | 0.02 |
| H13 | 3.65 | 3.23 −1.41 −0.96 | 0.43 |

These pairs are much closer than any of their kind in the perfect crystal: Al–Hg at 2.85 Å.

VASP's levels round the last filled one were these, in eV.

```
 k-point     1 :       0.2300   -0.2300    0.2500
  band No.  band energies     occupation
     80      -0.5210      2.00000
     81      -0.3875      2.00000
     82      -0.1874      2.00000
     83      -0.0604      2.00000
     84       0.1875      2.00000
     85       2.2026      2.00000
     86       3.5534      0.00000
     87       3.9163      0.00000
     88       3.9999      0.00000
     89       4.1000      0.00000
     90       4.2916      0.00000
     91       4.3842      0.00000
```

The mean potential at the atoms differs from the perfect cell's so that −0.115 eV is added to each, and the perfect cell's highest filled level, 0.018 eV, is taken away. The shares are from VASP's projections on the atoms.

| Band | Level (eV) | Filling | Atoms spanned | Largest shares |
|---|---|---|---|---|
| 85 | 2.07 | 1.00 | 5.3 | Hg68 33%, Al48 23%, Hg67 14% |
| 86 | 3.42 | 0.00 | 8.6 | Hg65 20%, Hg66 18%, Hg68 16% |

E_defect − E_perfect = −547.2920 − (−545.8374) = −1.455 eV.

With the second sampling of k the same atoms gave this.

```
   1 F= -.54759517E+03 E0= -.54759517E+03  d E =-.798750E-19
```

There the difference is −547.5952 − (−546.1529) = −1.442 eV. The error bar is √(0.012² + 0.001²), which is rounded to 0.01 eV.

Against the pure elements, with E_F = 0, E_f = −1.455 − (−6.666) + (−3.399) = 1.81 ± 0.01 eV. It becomes 1.81 − (−0.30) + (0.02) = 2.14 eV when fixed by the rival phases.

##### Its transition levels

Its lowest states cross where E_F = (−0.47 − (−2.29))/1 = 1.82 eV, from +2 to +1 and E_F = (1.81 − (−0.47))/1 = 2.28 eV, from +1 to 0.

#### The Hg vacancy, on site Hg2

##### Charge 0

VASP printed this energy after each step of the relaxation, in eV, and then these last iterations.

```
   1 F= -.49635919E+03 E0= -.49635919E+03  d E =-.820533E-15  mag=     0.0007
   1 F= -.49612115E+03 E0= -.49612115E+03  d E =-.496121E+03  mag=     0.0000
   2 F= -.49666162E+03 E0= -.49666162E+03  d E =-.496662E+03  mag=     0.0000
   3 F= -.49673248E+03 E0= -.49673248E+03  d E =-.496732E+03  mag=     0.0000
   4 F= -.49676137E+03 E0= -.49676137E+03  d E =-.496761E+03  mag=    -0.0000
   5 F= -.49676508E+03 E0= -.49676508E+03  d E =-.496765E+03  mag=     0.0000
   6 F= -.49676708E+03 E0= -.49676708E+03  d E =-.496767E+03  mag=     0.0000
   7 F= -.49676766E+03 E0= -.49676766E+03  d E =-.496768E+03  mag=    -0.0000
   8 F= -.49676851E+03 E0= -.49676851E+03  d E =-.496769E+03  mag=    -0.0000
   1 F= -.49676866E+03 E0= -.49676866E+03  d E =-.830040E-30  mag=    -0.0000

       N       E                     dE             d eps       ncg     rms          rms(c)
DAV:   1    -0.496812529102E+03   -0.49681E+03   -0.24333E+00   376   0.418E+00    0.114E+00
DAV:   2    -0.496775815529E+03    0.36714E-01   -0.96867E-02   368   0.929E-01    0.680E-01
DAV:   3    -0.496768202814E+03    0.76127E-02   -0.39179E-02   376   0.578E-01    0.250E-01
DAV:   4    -0.496768720947E+03   -0.51813E-03   -0.84843E-03   416   0.280E-01    0.112E-01
DAV:   5    -0.496768660883E+03    0.60064E-04   -0.59145E-04   368   0.818E-02
   1 F= -.49676866E+03 E0= -.49676866E+03  d E =-.830040E-30  mag=    -0.0000

  free  energy   TOTEN  =      -496.76866088 eV
  energy  without entropy=     -496.76866088  energy(sigma->0) =     -496.76866088
```

It has 2 holes more than the nominal charges would give. It started from PET-MAD's structure, with the bonds round one or two ions bent to hold the extra charge, slightly shaken. In 10 steps F fell by 0.41 eV, E0 ended at −496.7687 eV, and the largest force ended at 0.041 eV/Å. The cell's moment is 0.00 μB. The relaxation and the second sampling of k took 6 min of wall time on 16 CPU cores.

Its atoms are H 1 to 48, Al 49 to 60, Cs 61 to 64 and Hg 65 to 67. These are the relaxed atoms nearest to the defect, and any others that moved far or hold much spin, with the moments that VASP found in their spheres.

| Atom | From the defect (Å) | Offset x, y, z (Å) | Moved (Å) | Moment (μB) |
|---|---|---|---|---|
| H32 | 2.83 | −1.16 −0.98 2.38 | 0.03 | 0.00 |
| H33 | 2.83 | 1.18 −0.99 2.37 | 0.03 | 0.00 |
| H16 | 2.85 | 0.00 2.77 0.65 | 0.02 | 0.00 |
| H48 | 2.86 | 1.21 −2.58 −0.14 | 0.09 | 0.00 |
| H35 | 2.93 | 0.02 1.24 2.65 | 0.01 | 0.00 |
| H36 | 3.06 | −1.63 −2.59 0.06 | 0.06 | 0.00 |
| H3 | 3.09 | −0.01 −0.01 −3.09 | 0.06 | 0.00 |
| H28 | 3.14 | −2.91 −0.98 0.65 | 0.04 | 0.00 |
| H4 | 3.17 | 2.95 −0.98 0.65 | 0.03 | 0.00 |
| H26 | 3.50 | −1.29 −3.26 −0.02 | 0.14 | 0.00 |
| Hg65 | 3.54 | 2.96 1.94 −0.13 | 0.08 | 0.00 |
| Hg66 | 3.58 | −3.00 1.94 −0.14 | 0.08 | 0.00 |
| H38 | 3.60 | 1.56 −3.24 −0.23 | 0.09 | 0.00 |
| Cs62 | 3.73 | −0.02 2.91 −2.33 | 0.04 | 0.00 |

VASP's levels round the last filled one were these, in eV. The second spin's were the same.

```
 spin component 1
 k-point     1 :       0.2300   -0.2300    0.2500
  band No.  band energies     occupation
     73      -1.1037      1.00000
     74      -0.7640      1.00000
     75      -0.5727      1.00000
     76      -0.4803      1.00000
     77      -0.3715      1.00000
     78      -0.2217      1.00000
     79       3.4396      0.00000
     80       3.5294      0.00000
     81       3.7623      0.00000
     82       3.8194      0.00000
     83       3.9162      0.00000
     84       4.2964      0.00000
```

The mean potential at the atoms differs from the perfect cell's so that +0.157 eV is added to each, and the perfect cell's highest filled level, 0.018 eV, is taken away. The shares are from VASP's projections on the atoms.

| Band | Level (eV) | Filling | Atoms spanned | Largest shares |
|---|---|---|---|---|
| 78 | −0.08 | 1.00 | 12.2 | Hg67 21%, H16 11%, Hg66 8% |
| 79 | 3.58 | 0.00 | 6.5 | Hg67 26%, Hg65 23%, Hg66 17% |

E_defect − E_perfect = −496.7687 − (−545.8374) = 49.069 eV.

With the second sampling of k the same atoms gave this.

```
   1 F= -.49698267E+03 E0= -.49698267E+03  d E =-.377185E-15  mag=    -0.0000
```

There the difference is −496.9827 − (−546.1529) = 49.170 eV. The error bar is √(0.101² + 0.000²), which is rounded to 0.10 eV.

Against the pure elements, with E_F = 0, E_f = 49.069 + (−49.055) = 0.01 ± 0.10 eV. It becomes 0.01 + (0.02) = 0.03 eV when fixed by the rival phases.

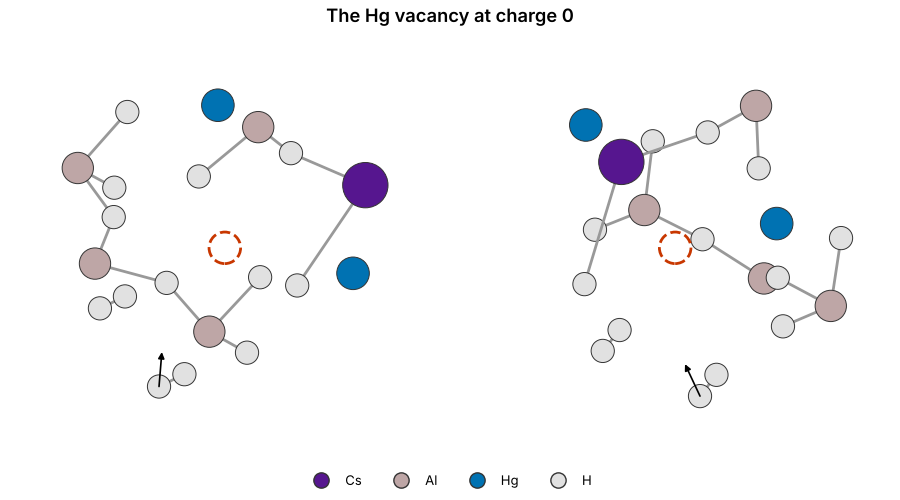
The relaxed atoms within 3.9 Å of the Hg vacancy at charge 0, in two views. The dashed ring is the site that was emptied. An arrow starts at an atom's new place and shows the move that brought it there, 6 times enlarged, where that is over 0.1 Å.

##### Charge −1

VASP printed this energy after each step of the relaxation, in eV, and then these last iterations.

```
   1 F= -.49317465E+03 E0= -.49317464E+03  d E =-.200281E-04  mag=     1.0000
   1 F= -.49292713E+03 E0= -.49292713E+03  d E =-.492927E+03  mag=     1.0000
   2 F= -.49336002E+03 E0= -.49336002E+03  d E =-.493360E+03  mag=     1.0000
   3 F= -.49342137E+03 E0= -.49342137E+03  d E =-.493421E+03  mag=     1.0000
   4 F= -.49346395E+03 E0= -.49346395E+03  d E =-.493464E+03  mag=     1.0000
   5 F= -.49347779E+03 E0= -.49347779E+03  d E =-.493478E+03  mag=     1.0000
   6 F= -.49349100E+03 E0= -.49349100E+03  d E =-.493491E+03  mag=     1.0000
   7 F= -.49349673E+03 E0= -.49349673E+03  d E =-.493497E+03  mag=     1.0000
   8 F= -.49350303E+03 E0= -.49350303E+03  d E =-.493503E+03  mag=     1.0000
   9 F= -.49350829E+03 E0= -.49350829E+03  d E =-.493508E+03  mag=     1.0000
  10 F= -.49351278E+03 E0= -.49351278E+03  d E =-.493513E+03  mag=     1.0000
  11 F= -.49351859E+03 E0= -.49351859E+03  d E =-.493519E+03  mag=     1.0000
  12 F= -.49352571E+03 E0= -.49352571E+03  d E =-.493526E+03  mag=     1.0000
  13 F= -.49353509E+03 E0= -.49353509E+03  d E =-.493535E+03  mag=     1.0000
  14 F= -.49354436E+03 E0= -.49354436E+03  d E =-.493544E+03  mag=     1.0000
  15 F= -.49355188E+03 E0= -.49355188E+03  d E =-.493552E+03  mag=     1.0000
  16 F= -.49355760E+03 E0= -.49355760E+03  d E =-.493558E+03  mag=     1.0000
  17 F= -.49355659E+03 E0= -.49355659E+03  d E =-.493557E+03  mag=     1.0000
  18 F= -.49356378E+03 E0= -.49356378E+03  d E =-.493564E+03  mag=     1.0000
  19 F= -.49356685E+03 E0= -.49356685E+03  d E =-.493567E+03  mag=     1.0000
  20 F= -.49356927E+03 E0= -.49356927E+03  d E =-.493569E+03  mag=     1.0000
  21 F= -.49357457E+03 E0= -.49357457E+03  d E =-.493575E+03  mag=     1.0000
  22 F= -.49357983E+03 E0= -.49357983E+03  d E =-.493580E+03  mag=     1.0000
  23 F= -.49358336E+03 E0= -.49358336E+03  d E =-.493583E+03  mag=     1.0000
  24 F= -.49358736E+03 E0= -.49358736E+03  d E =-.493587E+03  mag=     1.0000
  25 F= -.49359067E+03 E0= -.49359067E+03  d E =-.493591E+03  mag=     1.0000
  26 F= -.49359286E+03 E0= -.49359286E+03  d E =-.493593E+03  mag=     1.0000
   1 F= -.49359429E+03 E0= -.49359429E+03  d E =-.191487E-31  mag=     1.0000

       N       E                     dE             d eps       ncg     rms          rms(c)
DAV:   1    -0.493828320964E+03   -0.49383E+03   -0.19278E+01   380   0.108E+01    0.329E+00
DAV:   2    -0.493600484538E+03    0.22784E+00   -0.65054E-01   376   0.220E+00    0.202E+00
DAV:   3    -0.493589984184E+03    0.10500E-01   -0.16917E-01   380   0.116E+00    0.835E-01
DAV:   4    -0.493594340866E+03   -0.43567E-02   -0.30832E-02   416   0.557E-01    0.218E-01
DAV:   5    -0.493594283799E+03    0.57067E-04   -0.33254E-03   416   0.180E-01    0.918E-02
DAV:   6    -0.493594286432E+03   -0.26326E-05   -0.37913E-04   296   0.590E-02
   1 F= -.49359429E+03 E0= -.49359429E+03  d E =-.191487E-31  mag=     1.0000

  free  energy   TOTEN  =      -493.59428643 eV
  energy  without entropy=     -493.59428643  energy(sigma->0) =     -493.59428643
```

It started from the perfect crystal's positions, with the bonds round one or two ions bent to hold the extra charge, slightly shaken. In 28 steps F fell by 0.42 eV, E0 ended at −493.5943 eV, and the largest force ended at 0.036 eV/Å. The cell's moment is 1.00 μB. The relaxation and the second sampling of k took 12 min of wall time on 16 CPU cores.

Its atoms are H 1 to 48, Al 49 to 60, Cs 61 to 64 and Hg 65 to 67. These are the relaxed atoms nearest to the defect, and any others that moved far or hold much spin, with the moments that VASP found in their spheres.

| Atom | From the defect (Å) | Offset x, y, z (Å) | Moved (Å) | Moment (μB) |
|---|---|---|---|---|
| H36 | 1.33 | −0.38 −1.22 −0.37 | 2.00 | 0.00 |
| H26 | 2.05 | −0.40 −1.98 −0.38 | 1.78 | 0.00 |
| H16 | 2.82 | 0.07 2.74 0.66 | 0.14 | 0.00 |
| H33 | 2.88 | 1.14 −1.01 2.45 | 0.06 | 0.00 |
| H32 | 2.91 | −1.20 −1.03 2.44 | 0.06 | 0.00 |
| H35 | 2.94 | 0.01 1.19 2.69 | 0.07 | 0.00 |
| H4 | 3.09 | 2.80 −1.09 0.68 | 0.10 | 0.00 |
| H3 | 3.11 | −0.03 −0.08 −3.11 | 0.11 | 0.00 |
| H28 | 3.16 | −2.88 −1.12 0.65 | 0.13 | 0.00 |
| Hg66 | 3.30 | −2.90 1.56 −0.21 | 0.41 | 0.03 |
| H48 | 3.37 | 1.63 −2.95 −0.01 | 0.58 | 0.00 |
| Cs62 | 3.63 | 0.00 2.83 −2.27 | 0.15 | 0.01 |
| Al53 | 3.69 | 0.00 2.90 2.28 | 0.08 | 0.00 |
| Cs63 | 3.79 | 2.89 −1.03 −2.22 | 0.12 | 0.01 |
| H38 | 4.09 | 1.87 −3.62 −0.25 | 0.44 | 0.00 |
| Hg65 | 4.09 | 3.05 2.71 −0.23 | 0.78 | 0.04 |
| H14 | 5.06 | 1.19 4.91 −0.36 | 0.52 | 0.00 |
| H24 | 5.52 | 0.69 5.44 −0.56 | 0.65 | 0.01 |
| Hg67 | 5.69 | 5.68 0.31 −0.07 | 0.35 | 0.03 |

VASP's levels round the last filled one were these, in eV.

```
 spin component 1
 k-point     1 :       0.2300   -0.2300    0.2500
  band No.  band energies     occupation
     74      -0.7894      1.00000
     75      -0.6458      1.00000
     76      -0.5264      1.00000
     77      -0.4221      1.00000
     78      -0.2183      1.00000
     79       2.9356      1.00000
     80       3.5063      0.00000
     81       3.7121      0.00000
     82       3.8006      0.00000
     83       3.8694      0.00000
     84       4.0795      0.00000
     85       4.2659      0.00000
 spin component 2
 k-point     1 :       0.2300   -0.2300    0.2500
  band No.  band energies     occupation
     73      -1.0867      1.00000
     74      -0.7511      1.00000
     75      -0.6232      1.00000
     76      -0.5046      1.00000
     77      -0.3881      1.00000
     78      -0.1586      1.00000
     79       3.2992      0.00000
     80       3.6530      0.00000
     81       3.8270      0.00000
     82       3.9103      0.00000
     83       3.9364      0.00000
     84       4.1399      0.00000
```

The mean potential at the atoms differs from the perfect cell's so that +0.238 eV is added to each, and the perfect cell's highest filled level, 0.018 eV, is taken away. The shares are from VASP's projections on the atoms.

| Spin | Band | Level (eV) | Filling | Atoms spanned | Largest shares |
|---|---|---|---|---|---|
| up | 79 | 3.16 | 1.00 | 6.7 | Hg65 26%, Hg67 21%, Hg66 17% |
| up | 80 | 3.73 | 0.00 | 8.7 | Hg66 25%, Hg67 15%, Hg65 13% |
| down | 78 | 0.06 | 1.00 | 6.7 | Hg67 34%, Hg66 15%, H16 6% |
| down | 79 | 3.52 | 0.00 | 9.1 | Hg65 19%, Hg66 18%, Hg67 17% |

The defect, or an ion beside it, has given up one or more of the electrons that its nominal charge would keep. The orbital that holds the electron, or part of it, spans 6.7 atoms and lies near the conduction band's edge, so the electron has gone to the band. From this start the defect doesn't localise that carrier, so this isn't counted as a charge state of its own. The carrier is taken as free, which leaves out any weaker binding.

##### Charge −2

VASP printed this energy after each step of the relaxation, in eV, and then these last iterations.

```
   1 F= -.48980797E+03 E0= -.48980398E+03  d E =-.798519E-02
   1 F= -.48991084E+03 E0= -.48991083E+03  d E =-.489911E+03
   2 F= -.49004504E+03 E0= -.49004504E+03  d E =-.490045E+03
   3 F= -.49009662E+03 E0= -.49009662E+03  d E =-.490097E+03
   4 F= -.49014540E+03 E0= -.49014540E+03  d E =-.490145E+03
   5 F= -.49018713E+03 E0= -.49018713E+03  d E =-.490187E+03
   6 F= -.49021211E+03 E0= -.49021211E+03  d E =-.490212E+03
   7 F= -.49023649E+03 E0= -.49023649E+03  d E =-.490236E+03
   8 F= -.49026298E+03 E0= -.49026298E+03  d E =-.490263E+03
   9 F= -.49029049E+03 E0= -.49029049E+03  d E =-.490290E+03
  10 F= -.49032645E+03 E0= -.49032645E+03  d E =-.490326E+03
  11 F= -.49036592E+03 E0= -.49036592E+03  d E =-.490366E+03
  12 F= -.49038417E+03 E0= -.49038417E+03  d E =-.490384E+03
  13 F= -.49040440E+03 E0= -.49040440E+03  d E =-.490404E+03
  14 F= -.49041500E+03 E0= -.49041500E+03  d E =-.490415E+03
  15 F= -.49042150E+03 E0= -.49042150E+03  d E =-.490421E+03
  16 F= -.49042668E+03 E0= -.49042668E+03  d E =-.490427E+03
  17 F= -.49043244E+03 E0= -.49043244E+03  d E =-.490432E+03
  18 F= -.49043619E+03 E0= -.49043619E+03  d E =-.490436E+03
  19 F= -.49044001E+03 E0= -.49044001E+03  d E =-.490440E+03
  20 F= -.49044445E+03 E0= -.49044445E+03  d E =-.490444E+03
  21 F= -.49041170E+03 E0= -.49041170E+03  d E =-.490412E+03
  22 F= -.49044717E+03 E0= -.49044717E+03  d E =-.490447E+03
  23 F= -.49044904E+03 E0= -.49044904E+03  d E =-.490449E+03
   1 F= -.49045227E+03 E0= -.49045227E+03  d E =-.694999E-13
   1 F= -.49044779E+03 E0= -.49044779E+03  d E =-.101357E-12
   1 F= -.49045985E+03 E0= -.49045985E+03  d E =-.150294E-12
   1 F= -.49046050E+03 E0= -.49046050E+03  d E =-.167251E-12

       N       E                     dE             d eps       ncg     rms          rms(c)
...
DAV:   2    -0.490801677669E+03    0.19673E+01   -0.56105E+00   188   0.780E+00    0.536E+00
DAV:   3    -0.490413369809E+03    0.38831E+00   -0.24104E+00   200   0.469E+00    0.228E+00
DAV:   4    -0.490461092228E+03   -0.47722E-01   -0.52237E-01   216   0.228E+00    0.909E-01
DAV:   5    -0.490460835849E+03    0.25638E-03   -0.24809E-02   208   0.578E-01    0.339E-01
DAV:   6    -0.490460483066E+03    0.35278E-03   -0.44655E-03   208   0.225E-01    0.100E-01
DAV:   7    -0.490460503539E+03   -0.20473E-04   -0.92520E-04   200   0.951E-02
   1 F= -.49046050E+03 E0= -.49046050E+03  d E =-.167251E-12

  free  energy   TOTEN  =      -490.46050354 eV
  energy  without entropy=     -490.46050354  energy(sigma->0) =     -490.46050354
```

It started from the perfect crystal's positions, slightly shaken. In 28 steps F fell by 0.65 eV, E0 ended at −490.4605 eV, and the largest force ended at 0.211 eV/Å. Its electrons are even in number, and this run had no unpaired spins. The relaxation and the second sampling of k took 9 min of wall time on 16 CPU cores.

Its atoms are H 1 to 48, Al 49 to 60, Cs 61 to 64 and Hg 65 to 67. These are the relaxed atoms nearest to the defect, and any others that moved far.

| Atom | From the defect (Å) | Offset x, y, z (Å) | Moved (Å) |
|---|---|---|---|
| H36 | 1.94 | −0.58 −1.78 −0.50 | 1.51 |
| H26 | 2.69 | −0.86 −2.51 −0.44 | 1.10 |
| H16 | 2.88 | 0.12 2.80 0.66 | 0.18 |
| H33 | 2.89 | 1.14 −0.99 2.47 | 0.08 |
| Hg66 | 2.91 | −2.55 1.38 −0.25 | 0.75 |
| H32 | 2.92 | −1.19 −1.02 2.46 | 0.08 |
| H35 | 2.95 | 0.02 1.22 2.69 | 0.08 |
| H4 | 3.10 | 2.81 −1.11 0.70 | 0.13 |
| H28 | 3.11 | −2.84 −1.10 0.66 | 0.15 |
| H3 | 3.12 | −0.03 −0.07 −3.12 | 0.11 |
| H48 | 3.45 | 1.61 −3.05 0.02 | 0.64 |
| Cs62 | 3.64 | 0.06 2.87 −2.24 | 0.20 |
| Al53 | 3.70 | 0.02 2.92 2.27 | 0.09 |
| Cs63 | 3.73 | 2.89 −0.99 −2.14 | 0.21 |
| H38 | 4.19 | 1.88 −3.74 −0.16 | 0.56 |
| Hg65 | 4.22 | 3.04 2.92 −0.26 | 0.97 |
| H14 | 5.13 | 1.14 4.99 −0.38 | 0.61 |
| H24 | 5.56 | 0.60 5.49 −0.64 | 0.77 |
| Hg67 | 5.72 | −5.70 0.40 −0.19 | 0.47 |

VASP's levels round the last filled one were these, in eV.

```
 k-point     1 :       0.2300   -0.2300    0.2500
  band No.  band energies     occupation
     74      -0.8568      2.00000
     75      -0.7158      2.00000
     76      -0.5605      2.00000
     77      -0.4647      2.00000
     78      -0.1636      2.00000
     79       2.9886      2.00000
     80       3.6199      0.00000
     81       3.7741      0.00000
     82       3.8639      0.00000
     83       3.9063      0.00000
     84       4.1014      0.00000
     85       4.2134      0.00000
```

The mean potential at the atoms differs from the perfect cell's so that +0.316 eV is added to each, and the perfect cell's highest filled level, 0.018 eV, is taken away. The shares are from VASP's projections on the atoms.

| Band | Level (eV) | Filling | Atoms spanned | Largest shares |
|---|---|---|---|---|
| 78 | 0.13 | 1.00 | 5.7 | Hg67 34%, Hg66 23%, H27 5% |
| 79 | 3.29 | 1.00 | 8.6 | Hg65 20%, Hg66 18%, Hg67 17% |
| 80 | 3.92 | 0.00 | 13.4 | Hg66 18%, Hg65 11%, Hg67 11% |

The defect, or an ion beside it, has given up one or more of the electrons that its nominal charge would keep. The orbital that holds the electron, or part of it, spans 8.6 atoms and lies near the conduction band's edge, so the electron has gone to the band. From this start the defect doesn't localise that carrier, so this isn't counted as a charge state of its own. The carrier is taken as free, which leaves out any weaker binding.

##### Its transition levels

Only charge 0 counts as a state of its own, so no level is found.

#### The Hg interstitial, from void 6

##### Charge +2

VASP printed this energy after each step of the relaxation, in eV, and then these last iterations.

```
   1 F= -.59499730E+03 E0= -.59499730E+03  d E =-.132050E-19
   1 F= -.59557277E+03 E0= -.59557277E+03  d E =-.595573E+03
   2 F= -.59582306E+03 E0= -.59582306E+03  d E =-.595823E+03
   3 F= -.59599904E+03 E0= -.59599904E+03  d E =-.595999E+03
   4 F= -.59610089E+03 E0= -.59610089E+03  d E =-.596101E+03
   5 F= -.59622622E+03 E0= -.59622622E+03  d E =-.596226E+03
   6 F= -.59632626E+03 E0= -.59632626E+03  d E =-.596326E+03
   7 F= -.59632959E+03 E0= -.59632959E+03  d E =-.596330E+03
   8 F= -.59643144E+03 E0= -.59643144E+03  d E =-.596431E+03
   9 F= -.59655591E+03 E0= -.59655591E+03  d E =-.596556E+03
  10 F= -.59660769E+03 E0= -.59660769E+03  d E =-.596608E+03
  11 F= -.59663271E+03 E0= -.59663271E+03  d E =-.596633E+03
  12 F= -.59667007E+03 E0= -.59667007E+03  d E =-.596670E+03
  13 F= -.59669432E+03 E0= -.59669432E+03  d E =-.596694E+03
  14 F= -.59671181E+03 E0= -.59671181E+03  d E =-.596712E+03
  15 F= -.59672096E+03 E0= -.59672096E+03  d E =-.596721E+03
  16 F= -.59672742E+03 E0= -.59672742E+03  d E =-.596727E+03
  17 F= -.59673274E+03 E0= -.59673274E+03  d E =-.596733E+03
  18 F= -.59673797E+03 E0= -.59673797E+03  d E =-.596738E+03
  19 F= -.59674399E+03 E0= -.59674399E+03  d E =-.596744E+03
  20 F= -.59674650E+03 E0= -.59674650E+03  d E =-.596747E+03
  21 F= -.59675236E+03 E0= -.59675236E+03  d E =-.596752E+03
  22 F= -.59675546E+03 E0= -.59675546E+03  d E =-.596755E+03
  23 F= -.59675805E+03 E0= -.59675805E+03  d E =-.596758E+03
  24 F= -.59676160E+03 E0= -.59676160E+03  d E =-.596762E+03
   1 F= -.59676397E+03 E0= -.59676397E+03  d E =-.336578E-27
   1 F= -.59675379E+03 E0= -.59675379E+03  d E =-.968538E-27
   1 F= -.59676462E+03 E0= -.59676462E+03  d E =-.114173E-30
   1 F= -.59675450E+03 E0= -.59675450E+03  d E =-.356668E-26
   1 F= -.59676670E+03 E0= -.59676670E+03  d E =-.155832E-25
   1 F= -.59674731E+03 E0= -.59674731E+03  d E =-.299015E-27
   1 F= -.59676575E+03 E0= -.59676575E+03  d E =-.607996E-31

       N       E                     dE             d eps       ncg     rms          rms(c)
...
DAV:   3    -0.596740542407E+03    0.65818E+00   -0.36283E+00   240   0.592E+00    0.414E+00
DAV:   4    -0.596767678361E+03   -0.27136E-01   -0.87467E-01   232   0.300E+00    0.122E+00
DAV:   5    -0.596767402689E+03    0.27567E-03   -0.10570E-01   232   0.105E+00    0.462E-01
DAV:   6    -0.596766093545E+03    0.13091E-02   -0.97872E-03   232   0.307E-01    0.224E-01
DAV:   7    -0.596765757384E+03    0.33616E-03   -0.19751E-03   240   0.129E-01    0.641E-02
DAV:   8    -0.596765753416E+03    0.39680E-05   -0.28002E-04   168   0.579E-02
   1 F= -.59676575E+03 E0= -.59676575E+03  d E =-.607996E-31

  free  energy   TOTEN  =      -596.76575342 eV
  energy  without entropy=     -596.76575342  energy(sigma->0) =     -596.76575342
```

At this charge every ion could keep its nominal one. It started from PET-MAD's structure, slightly shaken. In 32 steps F fell by 1.77 eV, E0 ended at −596.7658 eV, and the largest force ended at 0.057 eV/Å. Its electrons are even in number, and this run had no unpaired spins. The relaxation and the second sampling of k took 13 min of wall time on 16 CPU cores.

Its atoms are H 1 to 48, Al 49 to 60, Cs 61 to 64 and Hg 65 to 69. These are the relaxed atoms nearest to the defect, and any others that moved far.

| Atom | From the defect (Å) | Offset x, y, z (Å) | Moved (Å) |
|---|---|---|---|
| Hg69 (the defect's) | 0.00 | 0.00 0.00 0.00 |  |
| H27 | 1.71 | −0.04 0.16 −1.71 | 0.20 |
| Hg68 | 2.56 | 0.04 0.17 2.55 | 1.12 |
| H24 | 3.26 | 1.38 −2.64 1.31 | 0.18 |
| H12 | 3.44 | −1.63 −2.65 1.49 | 0.08 |
| H40 | 3.51 | 0.01 2.82 2.09 | 0.11 |
| Hg65 | 3.53 | −2.78 1.83 1.17 | 0.20 |
| Cs63 | 3.53 | −3.18 −1.25 −0.87 | 0.33 |
| Cs61 | 3.55 | 3.20 −1.26 −0.86 | 0.29 |
| Cs64 | 3.55 | 0.01 3.46 −0.80 | 0.59 |
| Hg67 | 3.58 | 2.83 1.85 1.17 | 0.17 |
| Al55 | 3.59 | 0.01 −0.19 −3.59 | 0.26 |
| H19 | 3.68 | 0.02 −1.84 −3.18 | 0.10 |
| H4 | 3.73 | −2.89 −1.02 2.13 | 0.05 |

These pairs are much closer than any of their kind in the perfect crystal: Hg–Hg at 2.56 Å.

VASP's levels round the last filled one were these, in eV.

```
 k-point     1 :       0.2300   -0.2300    0.2500
  band No.  band energies     occupation
     84      -0.7938      2.00000
     85      -0.5074      2.00000
     86      -0.2335      2.00000
     87      -0.1233      2.00000
     88       0.0343      2.00000
     89       0.1104      2.00000
     90       2.7407      0.00000
     91       3.0380      0.00000
     92       3.3025      0.00000
     93       3.9593      0.00000
     94       4.1383      0.00000
     95       4.2943      0.00000
```

The mean potential at the atoms differs from the perfect cell's so that −0.115 eV is added to each, and the perfect cell's highest filled level, 0.018 eV, is taken away. The shares are from VASP's projections on the atoms.

| Band | Level (eV) | Filling | Atoms spanned | Largest shares |
|---|---|---|---|---|
| 89 | −0.02 | 1.00 | 9.7 | Hg66 27%, Hg65 12%, Hg67 9% |
| 90 | 2.61 | 0.00 | 5.4 | Hg68 33%, Hg69 25%, Al55 7% |
| 91 | 2.90 | 0.00 | 5.5 | Hg69 34%, Hg65 15%, Hg67 14% |
| 92 | 3.17 | 0.00 | 4.6 | Hg69 44%, Hg68 9%, Cs64 8% |

VASP's potentials at the atoms were these, in eV.

```
       1 -36.5146       2 -37.7330       3 -35.6150       4 -35.0155       5 -36.5396
       6 -36.5345       7 -36.3582       8 -36.8597       9 -36.8850      10 -36.3375
      11 -37.8482      12 -37.7582      13 -36.0085      14 -37.8657      15 -36.5248
      16 -35.1466      17 -35.2109      18 -36.5392      19 -36.6116      20 -36.2887
      21 -36.2955      22 -36.4382      23 -36.0101      24 -37.8630      25 -36.1360
      26 -37.7263      27 -38.1656      28 -35.0514      29 -36.5557      30 -36.5486
      31 -36.3600      32 -36.5412      33 -36.5325      34 -36.3167      35 -36.3738
      36 -37.7423      37 -36.0164      38 -37.9019      39 -36.6011      40 -35.3281
      41 -35.2209      42 -36.5937      43 -36.4258      44 -36.3844      45 -36.3750
      46 -36.6277      47 -36.0079      48 -37.9044      49 -81.4414      50 -81.0804
      51 -81.4944      52 -81.1535      53 -81.1314      54 -81.5227      55 -81.6128
      56 -81.0864      57 -81.5004      58 -81.1564      59 -81.3845      60 -81.6054
      61 -55.3333      62 -55.0711      63 -55.3189      64 -55.4389      65 -46.4221
      66 -46.1420      67 -46.4333      68 -47.6037      69 -48.3665
```

H11, 4.2 Å away, lies 1.7 V from the far atoms' median. So the alignment leaves out H1 and Al49.

The point-charge model gives +1.073 eV for the images. Beyond 4.89 Å the 37 remaining far atoms' potentials differ from the model's by −0.025 V, with a scatter of 0.203 V. So E_corr = 1.073 − (+2)(−0.025) = +1.123 eV.

E_defect − E_perfect = −596.7658 − (−545.8374) = −50.928 eV.

With the second sampling of k the same atoms gave this.

```
   1 F= -.59702234E+03 E0= -.59702234E+03  d E =-.653076E-11
```

There the difference is −597.0223 − (−546.1529) = −50.869 eV. The error bar is √(0.059² + 0.405² + 0.007²), which is rounded to 0.41 eV.

Against the pure elements, with E_F = 0, E_f = −50.928 + (1.123) − (−49.055) + (+2)(0.052) = −0.65 ± 0.41 eV. It becomes −0.65 − (0.02) = −0.66 eV when fixed by the rival phases.

##### Charge +2, another start, from the atoms of charge +1

VASP printed this energy after each step of the relaxation, in eV, and then these last iterations.

```
   1 F= -.59602271E+03 E0= -.59602271E+03  d E =-.892598E-14
   1 F= -.59611973E+03 E0= -.59611973E+03  d E =-.596120E+03
   2 F= -.59627353E+03 E0= -.59627353E+03  d E =-.596274E+03
   3 F= -.59630771E+03 E0= -.59630771E+03  d E =-.596308E+03
   4 F= -.59634555E+03 E0= -.59634555E+03  d E =-.596346E+03
   5 F= -.59637353E+03 E0= -.59637353E+03  d E =-.596374E+03
   6 F= -.59640770E+03 E0= -.59640770E+03  d E =-.596408E+03
   7 F= -.59645548E+03 E0= -.59645548E+03  d E =-.596455E+03
   8 F= -.59648258E+03 E0= -.59648258E+03  d E =-.596483E+03
   9 F= -.59642665E+03 E0= -.59642665E+03  d E =-.596427E+03
  10 F= -.59651023E+03 E0= -.59651023E+03  d E =-.596510E+03
  11 F= -.59653280E+03 E0= -.59653280E+03  d E =-.596533E+03
  12 F= -.59653935E+03 E0= -.59653935E+03  d E =-.596539E+03
  13 F= -.59654638E+03 E0= -.59654638E+03  d E =-.596546E+03
  14 F= -.59655315E+03 E0= -.59655315E+03  d E =-.596553E+03
  15 F= -.59655831E+03 E0= -.59655831E+03  d E =-.596558E+03
  16 F= -.59656426E+03 E0= -.59656426E+03  d E =-.596564E+03
  17 F= -.59657129E+03 E0= -.59657129E+03  d E =-.596571E+03
  18 F= -.59657651E+03 E0= -.59657651E+03  d E =-.596577E+03
  19 F= -.59657867E+03 E0= -.59657867E+03  d E =-.596579E+03
   1 F= -.59658024E+03 E0= -.59658024E+03  d E =-.447763E-35

       N       E                     dE             d eps       ncg     rms          rms(c)
DAV:   1    -0.596647854072E+03   -0.59665E+03   -0.33320E+00   224   0.527E+00    0.136E+00
DAV:   2    -0.596593999706E+03    0.53854E-01   -0.16538E-01   216   0.128E+00    0.818E-01
DAV:   3    -0.596578951064E+03    0.15049E-01   -0.82673E-02   232   0.877E-01    0.335E-01
DAV:   4    -0.596580361151E+03   -0.14101E-02   -0.18930E-02   232   0.406E-01    0.173E-01
DAV:   5    -0.596580244489E+03    0.11666E-03   -0.77108E-04   224   0.965E-02
   1 F= -.59658024E+03 E0= -.59658024E+03  d E =-.447763E-35

  free  energy   TOTEN  =      -596.58024449 eV
  energy  without entropy=     -596.58024449  energy(sigma->0) =     -596.58024449
```

At this charge every ion could keep its nominal one. It started from an earlier relaxed structure of charge +1, whose atoms had ended in other places. In 21 steps F fell by 0.56 eV, E0 ended at −596.5802 eV, and the largest force ended at 0.117 eV/Å. Its electrons are even in number, and this run had no unpaired spins. The relaxation and the second sampling of k took 8 min of wall time on 16 CPU cores.

Its atoms are H 1 to 48, Al 49 to 60, Cs 61 to 64 and Hg 65 to 69. These are the relaxed atoms nearest to the defect, and any others that moved far.

| Atom | From the defect (Å) | Offset x, y, z (Å) | Moved (Å) |
|---|---|---|---|
| Hg69 (the defect's) | 0.00 | 0.00 0.00 0.00 |  |
| H22 | 1.74 | 0.00 −1.49 0.90 | 0.68 |
| H9 | 2.43 | 1.11 0.87 1.97 | 0.31 |
| H8 | 2.45 | −1.21 0.85 1.95 | 0.28 |
| H24 | 2.48 | 1.78 −1.36 −1.06 | 0.78 |
| Hg68 | 2.61 | −0.05 2.59 −0.33 | 0.95 |
| H12 | 2.64 | −2.21 −1.27 −0.69 | 0.62 |
| H28 | 2.73 | 2.66 0.63 0.04 | 0.24 |
| H4 | 2.85 | −2.78 0.66 0.03 | 0.20 |
| H2 | 2.98 | −2.04 −1.98 −0.88 | 0.70 |
| Al60 | 3.01 | −0.05 0.24 3.00 | 0.49 |
| H14 | 3.10 | 2.03 −2.08 −1.10 | 0.70 |
| Al56 | 3.40 | 2.87 0.77 1.66 | 0.07 |
| Al50 | 3.48 | −2.97 0.77 1.65 | 0.05 |
| H43 | 4.41 | −0.06 1.40 4.18 | 0.44 |

These pairs are much closer than any of their kind in the perfect crystal: Hg–Hg at 2.61 Å.

VASP's levels round the last filled one were these, in eV.

```
 k-point     1 :       0.2300   -0.2300    0.2500
  band No.  band energies     occupation
     84      -0.7391      2.00000
     85      -0.5076      2.00000
     86      -0.2887      2.00000
     87      -0.0440      2.00000
     88       0.0190      2.00000
     89       0.1955      2.00000
     90       2.5819      0.00000
     91       3.1580      0.00000
     92       3.7196      0.00000
     93       4.1175      0.00000
     94       4.1917      0.00000
     95       4.3408      0.00000
```

The mean potential at the atoms differs from the perfect cell's so that −0.072 eV is added to each, and the perfect cell's highest filled level, 0.018 eV, is taken away. The shares are from VASP's projections on the atoms.

| Band | Level (eV) | Filling | Atoms spanned | Largest shares |
|---|---|---|---|---|
| 89 | 0.11 | 1.00 | 6.3 | Hg66 33%, Hg65 15%, Hg67 14% |
| 90 | 2.49 | 0.00 | 5.8 | Hg69 29%, Hg68 27%, H22 5% |
| 91 | 3.07 | 0.00 | 6.2 | Hg68 25%, Hg67 20%, Hg65 19% |

VASP's potentials at the atoms were these, in eV.

```
       1 -36.5860       2 -38.0906       3 -35.4370       4 -35.1913       5 -36.4441
       6 -36.4440       7 -36.4577       8 -36.7507       9 -36.7701      10 -36.4612
      11 -36.4971      12 -38.1120      13 -36.1407      14 -38.2595      15 -36.4831
      16 -35.5098      17 -35.2221      18 -36.5016      19 -36.3679      20 -36.3909
      21 -36.3798      22 -37.4316      23 -36.0607      24 -38.2577      25 -36.1240
      26 -37.8177      27 -35.3028      28 -35.2130      29 -36.4877      30 -36.4854
      31 -36.4569      32 -36.4994      33 -36.4691      34 -36.4511      35 -36.3342
      36 -37.8112      37 -36.1406      38 -37.9172      39 -36.7140      40 -37.5540
      41 -35.2384      42 -36.7052      43 -37.1010      44 -36.5774      45 -36.5709
      46 -36.5273      47 -36.0580      48 -37.9265      49 -81.3628      50 -81.1346
      51 -81.5424      52 -81.1707      53 -81.3224      54 -81.6002      55 -81.2574
      56 -81.1470      57 -81.5547      58 -81.1767      59 -81.7254      60 -81.7780
      61 -55.1205      62 -55.1101      63 -55.1233      64 -55.2234      65 -46.5704
      66 -46.1551      67 -46.5566      68 -47.7340      69 -47.5556
```

H40, 4.4 Å away, lies 2.2 V from the far atoms' median. So the alignment leaves out Al59.

The point-charge model gives +1.073 eV for the images. Beyond 4.89 Å the 27 remaining far atoms' potentials differ from the model's by +0.034 V, with a scatter of 0.169 V. So E_corr = 1.073 − (+2)(0.034) = +1.005 eV.

E_defect − E_perfect = −596.5802 − (−545.8374) = −50.743 eV.

With the second sampling of k the same atoms gave this.

```
   1 F= -.59694649E+03 E0= -.59694649E+03  d E =-.123264E-11
```

There the difference is −596.9465 − (−546.1529) = −50.794 eV. The error bar is √(0.051² + 0.338² + 0.009²), which is rounded to 0.34 eV.

Against the pure elements, with E_F = 0, E_f = −50.743 + (1.005) − (−49.055) + (+2)(0.052) = −0.58 ± 0.34 eV. It becomes −0.58 − (0.02) = −0.59 eV when fixed by the rival phases. The first start shown for this charge has a formation energy lower by 0.068 eV, and that one counts.

##### Charge +1, from the atoms of charge +2

VASP printed this energy after each step of the relaxation, in eV, and then these last iterations.

```
   1 F= -.59396181E+03 E0= -.59396181E+03  d E =-.366766E-16  mag=     1.0000
   1 F= -.59432756E+03 E0= -.59432756E+03  d E =-.594328E+03  mag=     1.0000
   2 F= -.59443424E+03 E0= -.59443424E+03  d E =-.594434E+03  mag=     1.0000
   3 F= -.59454913E+03 E0= -.59454913E+03  d E =-.594549E+03  mag=     1.0000
   4 F= -.59462980E+03 E0= -.59462980E+03  d E =-.594630E+03  mag=     1.0000
   5 F= -.59471381E+03 E0= -.59471381E+03  d E =-.594714E+03  mag=     1.0000
   6 F= -.59477626E+03 E0= -.59477626E+03  d E =-.594776E+03  mag=     1.0000
   7 F= -.59482330E+03 E0= -.59482330E+03  d E =-.594823E+03  mag=     1.0000
   8 F= -.59484999E+03 E0= -.59484999E+03  d E =-.594850E+03  mag=     1.0000
   9 F= -.59487742E+03 E0= -.59487742E+03  d E =-.594877E+03  mag=     1.0000
  10 F= -.59489843E+03 E0= -.59489843E+03  d E =-.594898E+03  mag=     1.0000
  11 F= -.59491516E+03 E0= -.59491516E+03  d E =-.594915E+03  mag=     1.0000
  12 F= -.59492758E+03 E0= -.59492758E+03  d E =-.594928E+03  mag=     1.0000
  13 F= -.59493969E+03 E0= -.59493969E+03  d E =-.594940E+03  mag=     1.0000
  14 F= -.59495655E+03 E0= -.59495655E+03  d E =-.594957E+03  mag=     1.0000
  15 F= -.59497993E+03 E0= -.59497993E+03  d E =-.594980E+03  mag=     1.0000
  16 F= -.59499420E+03 E0= -.59499420E+03  d E =-.594994E+03  mag=     1.0000
  17 F= -.59501466E+03 E0= -.59501466E+03  d E =-.595015E+03  mag=     1.0000
  18 F= -.59503119E+03 E0= -.59503119E+03  d E =-.595031E+03  mag=     1.0000
  19 F= -.59504806E+03 E0= -.59504806E+03  d E =-.595048E+03  mag=     1.0000
  20 F= -.59506311E+03 E0= -.59506311E+03  d E =-.595063E+03  mag=     1.0000
  21 F= -.59506307E+03 E0= -.59506307E+03  d E =-.595063E+03  mag=     1.0000
  22 F= -.59507645E+03 E0= -.59507645E+03  d E =-.595076E+03  mag=     1.0000
  23 F= -.59508107E+03 E0= -.59508107E+03  d E =-.595081E+03  mag=     1.0000
  24 F= -.59508613E+03 E0= -.59508613E+03  d E =-.595086E+03  mag=     1.0000
  25 F= -.59509157E+03 E0= -.59509157E+03  d E =-.595092E+03  mag=     1.0000
  26 F= -.59509394E+03 E0= -.59509394E+03  d E =-.595094E+03  mag=     1.0000
  27 F= -.59509465E+03 E0= -.59509465E+03  d E =-.595095E+03  mag=     1.0000
   1 F= -.59509654E+03 E0= -.59509654E+03  d E =-.115281E-15  mag=     1.0000
   1 F= -.59508799E+03 E0= -.59508799E+03  d E =-.236188E-25  mag=     1.0000
   1 F= -.59509799E+03 E0= -.59509799E+03  d E =-.180665E-18  mag=     1.0000

       N       E                     dE             d eps       ncg     rms          rms(c)
...
DAV:   3    -0.595071055878E+03    0.22582E+00   -0.19972E+00   464   0.445E+00    0.418E+00
DAV:   4    -0.595095182332E+03   -0.24126E-01   -0.35110E-01   480   0.261E+00    0.101E+00
DAV:   5    -0.595098719193E+03   -0.35369E-02   -0.47757E-02   464   0.868E-01    0.319E-01
DAV:   6    -0.595098044364E+03    0.67483E-03   -0.34597E-03   440   0.210E-01    0.161E-01
DAV:   7    -0.595097988581E+03    0.55783E-04   -0.16076E-03   464   0.152E-01    0.383E-02
DAV:   8    -0.595097988329E+03    0.25204E-06   -0.16597E-04   264   0.468E-02
   1 F= -.59509799E+03 E0= -.59509799E+03  d E =-.180665E-18  mag=     1.0000

  free  energy   TOTEN  =      -595.09798833 eV
  energy  without entropy=     -595.09798833  energy(sigma->0) =     -595.09798833
```

It has 1 electron more than the nominal charges would give. It started from an earlier relaxed structure of charge +2, whose atoms had ended in other places. In 31 steps F fell by 1.14 eV, E0 ended at −595.0980 eV, and the largest force ended at 0.042 eV/Å. The cell's moment is 1.00 μB. The relaxation and the second sampling of k took 17 min of wall time on 16 CPU cores.

Its atoms are H 1 to 48, Al 49 to 60, Cs 61 to 64 and Hg 65 to 69. These are the relaxed atoms nearest to the defect, and any others that moved far or hold much spin, with the moments that VASP found in their spheres.

| Atom | From the defect (Å) | Offset x, y, z (Å) | Moved (Å) | Moment (μB) |
|---|---|---|---|---|
| Hg69 (the defect's) | 0.00 | 0.00 0.00 0.00 |  | 0.15 |
| H24 | 2.44 | 1.86 −1.57 0.22 | 0.85 | 0.00 |
| H12 | 2.66 | −2.18 −1.42 0.57 | 0.69 | 0.01 |
| Hg68 | 2.75 | −0.03 2.65 0.73 | 1.12 | 0.20 |
| H22 | 2.93 | −0.01 −1.54 2.49 | 0.09 | 0.00 |
| H9 | 2.97 | 1.15 0.63 2.67 | 0.04 | 0.00 |
| H8 | 2.99 | −1.18 0.62 2.67 | 0.04 | 0.00 |
| H2 | 3.00 | −2.05 −2.15 0.44 | 0.79 | 0.01 |
| H28 | 3.08 | 2.88 0.57 0.94 | 0.07 | 0.00 |
| H4 | 3.10 | −2.90 0.58 0.95 | 0.05 | 0.00 |
| H14 | 3.15 | 2.22 −2.23 0.11 | 0.83 | 0.01 |
| H27 | 3.30 | −0.03 1.69 −2.83 | 0.04 | 0.00 |
| Al60 | 3.59 | −0.01 −0.20 3.59 | 0.05 | 0.00 |
| H16 | 3.62 | −0.03 −3.49 0.94 | 0.05 | 0.00 |
| Hg65 | 4.43 | −3.00 3.27 0.08 | 0.34 | 0.03 |

These pairs are much closer than any of their kind in the perfect crystal: Hg–Hg at 2.75 Å and Al–Hg at 2.95 Å.

VASP's levels round the last filled one were these, in eV.

```
 spin component 1
 k-point     1 :       0.2300   -0.2300    0.2500
  band No.  band energies     occupation
     85      -0.5843      1.00000
     86      -0.2629      1.00000
     87      -0.0968      1.00000
     88      -0.0292      1.00000
     89       0.0448      1.00000
     90       1.0040      1.00000
     91       2.9631      0.00000
     92       3.7380      0.00000
     93       4.0122      0.00000
     94       4.0711      0.00000
     95       4.2851      0.00000
     96       4.3381      0.00000
 spin component 2
 k-point     1 :       0.2300   -0.2300    0.2500
  band No.  band energies     occupation
     84      -0.7473      1.00000
     85      -0.5347      1.00000
     86      -0.2314      1.00000
     87      -0.0809      1.00000
     88      -0.0187      1.00000
     89       0.1467      1.00000
     90       1.6063      0.00000
     91       3.0545      0.00000
     92       3.8504      0.00000
     93       4.0643      0.00000
     94       4.1111      0.00000
     95       4.3311      0.00000
```

The mean potential at the atoms differs from the perfect cell's so that −0.134 eV is added to each, and the perfect cell's highest filled level, 0.018 eV, is taken away. The shares are from VASP's projections on the atoms.

| Spin | Band | Level (eV) | Filling | Atoms spanned | Largest shares |
|---|---|---|---|---|---|
| up | 90 | 0.85 | 1.00 | 5.5 | Hg68 33%, Hg69 24%, Hg65 8% |
| up | 91 | 2.81 | 0.00 | 6 | Hg68 25%, Hg65 20%, Hg67 20% |
| down | 89 | 0.00 | 1.00 | 7.9 | Hg66 30%, Hg65 13%, Hg67 11% |
| down | 90 | 1.45 | 0.00 | 4.7 | Hg68 36%, Hg69 27%, H40 7% |
| down | 91 | 2.90 | 0.00 | 6.3 | Hg68 23%, Hg65 20%, Hg67 20% |

VASP's potentials at the atoms were these, in eV.

```
       1 -36.4901       2 -37.9041       3 -35.4310       4 -35.2020       5 -36.5036
       6 -36.5076       7 -36.4018       8 -36.4422       9 -36.4358      10 -36.3822
      11 -36.6349      12 -37.9125      13 -36.1069      14 -38.0467      15 -36.4885
      16 -35.1510      17 -35.3034      18 -36.4944      19 -36.4196      20 -36.3253
      21 -36.3240      22 -36.2945      23 -36.0313      24 -38.0372      25 -36.1135
      26 -38.0006      27 -35.2565      28 -35.1757      29 -36.4773      30 -36.4735
      31 -36.4228      32 -36.4161      33 -36.4231      34 -36.4251      35 -36.0375
      36 -38.0081      37 -36.1002      38 -38.1363      39 -36.5107      40 -37.2210
      41 -35.2891      42 -36.5110      43 -36.3967      44 -36.5733      45 -36.5662
      46 -36.5884      47 -36.0521      48 -38.1361      49 -81.3163      50 -81.1254
      51 -81.5168      52 -81.1733      53 -81.1336      54 -81.5222      55 -81.1950
      56 -81.1275      57 -81.5069      58 -81.1753      59 -81.6236      60 -81.4705
      61 -55.2466      62 -55.2563      63 -55.2446      64 -55.3217      65 -46.7628
      66 -46.3283      67 -46.7276      68 -47.5682      69 -47.0322
```

H40, 4.6 Å away, lies 2.0 V from the far atoms' median. So the alignment leaves out Al59.

The point-charge model gives +0.268 eV for the images. Beyond 4.89 Å the 27 remaining far atoms' potentials differ from the model's by −0.052 V, with a scatter of 0.119 V. So E_corr = 0.268 − (+1)(−0.052) = +0.320 eV.

E_defect − E_perfect = −595.0980 − (−545.8374) = −49.261 eV.

With the second sampling of k the same atoms gave this.

```
   1 F= -.59550792E+03 E0= -.59550792E+03  d E =-.727224E-17  mag=     1.0000
```

There the difference is −595.5079 − (−546.1529) = −49.355 eV. The error bar is √(0.094² + 0.119² + 0.002²), which is rounded to 0.15 eV.

Against the pure elements, with E_F = 0, E_f = −49.261 + (0.320) − (−49.055) + (+1)(0.052) = 0.17 ± 0.15 eV. It becomes 0.17 − (0.02) = 0.15 eV when fixed by the rival phases.

Another start, from the atoms of charge 0, ended at nearly the same energy, in 12 min of wall time on 16 CPU cores.

```
1 F= -.59509396E+03 E0= -.59509396E+03  d E =-.769227E-35  mag=     1.0000
```

Another start ended at nearly the same energy, in 10 min of wall time on 16 CPU cores.

```
1 F= -.59508540E+03 E0= -.59508540E+03  d E =-.580517E-30  mag=     1.0000
```

##### Charge 0, from the atoms of charge +1

VASP printed this energy after each step of the relaxation, in eV, and then these last iterations.

```
   1 F= -.59339977E+03 E0= -.59339977E+03  d E =-.268085E-23
   1 F= -.59369604E+03 E0= -.59369604E+03  d E =-.593696E+03
   2 F= -.59380244E+03 E0= -.59380244E+03  d E =-.593802E+03
   3 F= -.59386759E+03 E0= -.59386759E+03  d E =-.593868E+03
   4 F= -.59391300E+03 E0= -.59391300E+03  d E =-.593913E+03
   5 F= -.59394930E+03 E0= -.59394930E+03  d E =-.593949E+03
   6 F= -.59396847E+03 E0= -.59396847E+03  d E =-.593968E+03
   7 F= -.59398350E+03 E0= -.59398350E+03  d E =-.593983E+03
   8 F= -.59399481E+03 E0= -.59399481E+03  d E =-.593995E+03
   9 F= -.59400330E+03 E0= -.59400330E+03  d E =-.594003E+03
  10 F= -.59400648E+03 E0= -.59400648E+03  d E =-.594006E+03
  11 F= -.59401377E+03 E0= -.59401377E+03  d E =-.594014E+03
  12 F= -.59401726E+03 E0= -.59401726E+03  d E =-.594017E+03
  13 F= -.59401825E+03 E0= -.59401825E+03  d E =-.594018E+03
  14 F= -.59401375E+03 E0= -.59401375E+03  d E =-.594014E+03
  15 F= -.59402205E+03 E0= -.59402205E+03  d E =-.594022E+03
  16 F= -.59400230E+03 E0= -.59400230E+03  d E =-.594002E+03
  17 F= -.59402302E+03 E0= -.59402302E+03  d E =-.594023E+03
  18 F= -.59400233E+03 E0= -.59400233E+03  d E =-.594002E+03
  19 F= -.59402746E+03 E0= -.59402746E+03  d E =-.594027E+03
  20 F= -.59402517E+03 E0= -.59402517E+03  d E =-.594025E+03
  21 F= -.59402887E+03 E0= -.59402887E+03  d E =-.594029E+03
  22 F= -.59402769E+03 E0= -.59402769E+03  d E =-.594028E+03
  23 F= -.59403247E+03 E0= -.59403247E+03  d E =-.594032E+03
  24 F= -.59403443E+03 E0= -.59403443E+03  d E =-.594034E+03
  25 F= -.59403789E+03 E0= -.59403789E+03  d E =-.594038E+03
  26 F= -.59404369E+03 E0= -.59404369E+03  d E =-.594044E+03
  27 F= -.59405325E+03 E0= -.59405325E+03  d E =-.594053E+03
  28 F= -.59406800E+03 E0= -.59406800E+03  d E =-.594068E+03
  29 F= -.59408384E+03 E0= -.59408384E+03  d E =-.594084E+03
  30 F= -.59409409E+03 E0= -.59409409E+03  d E =-.594094E+03
  31 F= -.59411121E+03 E0= -.59411121E+03  d E =-.594111E+03
  32 F= -.59416259E+03 E0= -.59416259E+03  d E =-.594163E+03
  33 F= -.59421422E+03 E0= -.59421422E+03  d E =-.594214E+03
  34 F= -.59423373E+03 E0= -.59423373E+03  d E =-.594234E+03
  35 F= -.59426761E+03 E0= -.59426761E+03  d E =-.594268E+03
  36 F= -.59430975E+03 E0= -.59430975E+03  d E =-.594310E+03
  37 F= -.59436392E+03 E0= -.59436392E+03  d E =-.594364E+03
  38 F= -.59440386E+03 E0= -.59440386E+03  d E =-.594404E+03
  39 F= -.59444010E+03 E0= -.59444010E+03  d E =-.594440E+03
  40 F= -.59446319E+03 E0= -.59446319E+03  d E =-.594463E+03
  41 F= -.59447820E+03 E0= -.59447820E+03  d E =-.594478E+03
  42 F= -.59448600E+03 E0= -.59448600E+03  d E =-.594486E+03
  43 F= -.59449111E+03 E0= -.59449111E+03  d E =-.594491E+03
  44 F= -.59449484E+03 E0= -.59449484E+03  d E =-.594495E+03
  45 F= -.59449802E+03 E0= -.59449802E+03  d E =-.594498E+03
  46 F= -.59450116E+03 E0= -.59450116E+03  d E =-.594501E+03
  47 F= -.59450373E+03 E0= -.59450373E+03  d E =-.594504E+03
  48 F= -.59450598E+03 E0= -.59450598E+03  d E =-.594506E+03
  49 F= -.59450210E+03 E0= -.59450210E+03  d E =-.594502E+03
  50 F= -.59451153E+03 E0= -.59451153E+03  d E =-.594512E+03
  51 F= -.59451526E+03 E0= -.59451526E+03  d E =-.594515E+03
  52 F= -.59451546E+03 E0= -.59451546E+03  d E =-.594515E+03
  53 F= -.59452126E+03 E0= -.59452126E+03  d E =-.594521E+03
  54 F= -.59452447E+03 E0= -.59452447E+03  d E =-.594524E+03
  55 F= -.59452780E+03 E0= -.59452780E+03  d E =-.594528E+03
  56 F= -.59453062E+03 E0= -.59453062E+03  d E =-.594531E+03
   1 F= -.59453318E+03 E0= -.59453318E+03  d E =-.143505E-27

       N       E                     dE             d eps       ncg     rms          rms(c)
DAV:   1    -0.594679522515E+03   -0.59468E+03   -0.10052E+01   208   0.882E+00    0.235E+00
DAV:   2    -0.594551882404E+03    0.12764E+00   -0.36576E-01   208   0.183E+00    0.139E+00
DAV:   3    -0.594530126713E+03    0.21756E-01   -0.14827E-01   208   0.114E+00    0.532E-01
DAV:   4    -0.594533360297E+03   -0.32336E-02   -0.32194E-02   224   0.490E-01    0.224E-01
DAV:   5    -0.594533179369E+03    0.18093E-03   -0.16199E-03   216   0.119E-01    0.815E-02
DAV:   6    -0.594533182507E+03   -0.31382E-05   -0.31793E-04   160   0.536E-02
   1 F= -.59453318E+03 E0= -.59453318E+03  d E =-.143505E-27

  free  energy   TOTEN  =      -594.53318251 eV
  energy  without entropy=     -594.53318251  energy(sigma->0) =     -594.53318251
```

It has 2 electrons more than the nominal charges would give. It started from an earlier relaxed structure of charge +1, whose atoms had ended in other places. In 58 steps F fell by 1.13 eV, E0 ended at −594.5332 eV, and the largest force ended at 0.200 eV/Å. Its electrons are even in number, and this run had no unpaired spins. The relaxation and the second sampling of k took 22 min of wall time on 16 CPU cores.

Its atoms are H 1 to 48, Al 49 to 60, Cs 61 to 64 and Hg 65 to 69. These are the relaxed atoms nearest to the defect, and any others that moved far.

| Atom | From the defect (Å) | Offset x, y, z (Å) | Moved (Å) |
|---|---|---|---|
| Hg69 (the defect's) | 0.00 | 0.00 0.00 0.00 |  |
| H4 | 2.60 | −1.48 2.03 0.68 | 0.09 |
| H16 | 2.70 | 1.53 −2.11 0.70 | 0.17 |
| H22 | 2.74 | 1.45 −0.19 2.31 | 0.12 |
| H2 | 2.93 | −2.92 −0.20 −0.17 | 2.94 |
| H47 | 3.01 | −1.45 0.30 2.62 | 0.07 |
| H24 | 3.08 | 3.08 0.17 −0.03 | 0.53 |
| H21 | 3.10 | −0.27 −1.99 2.37 | 0.09 |
| H8 | 3.12 | 0.26 1.98 2.40 | 0.08 |
| Hg67 | 3.20 | −1.53 −2.80 −0.25 | 0.11 |
| Hg68 | 3.24 | 1.54 2.85 −0.03 | 0.20 |
| H14 | 3.33 | 3.28 −0.50 −0.28 | 0.32 |
| H12 | 3.35 | −3.32 0.43 −0.05 | 3.09 |
| Al53 | 3.37 | 1.48 −1.94 2.33 | 0.13 |
| H38 | 4.73 | −4.14 0.55 −2.21 | 2.47 |
| H48 | 5.14 | −4.39 1.24 −2.38 | 2.60 |

VASP's levels round the last filled one were these, in eV.

```
 k-point     1 :       0.2300   -0.2300    0.2500
  band No.  band energies     occupation
     85      -0.4919      2.00000
     86      -0.3016      2.00000
     87      -0.2450      2.00000
     88      -0.1045      2.00000
     89       0.0780      2.00000
     90       0.4278      2.00000
     91       3.5241      0.00000
     92       3.6928      0.00000
     93       4.0152      0.00000
     94       4.0590      0.00000
     95       4.1930      0.00000
     96       4.4338      0.00000
```

The mean potential at the atoms differs from the perfect cell's so that −0.124 eV is added to each, and the perfect cell's highest filled level, 0.018 eV, is taken away. The shares are from VASP's projections on the atoms.

| Band | Level (eV) | Filling | Atoms spanned | Largest shares |
|---|---|---|---|---|
| 90 | 0.29 | 1.00 | 7.2 | Hg69 29%, Hg68 13%, Hg67 13% |
| 91 | 3.38 | 0.00 | 7.1 | Hg67 19%, Hg66 19%, Hg65 18% |

E_defect − E_perfect = −594.5332 − (−545.8374) = −48.696 eV.

With the second sampling of k the same atoms gave this.

```
   1 F= -.59475026E+03 E0= -.59475026E+03  d E =-.583134E-24
```

There the difference is −594.7503 − (−546.1529) = −48.597 eV. The error bar is √(0.098² + 0.009²), which is rounded to 0.10 eV.

Against the pure elements, with E_F = 0, E_f = −48.696 − (−49.055) = 0.36 ± 0.10 eV. It becomes 0.36 − (0.02) = 0.34 eV when fixed by the rival phases.

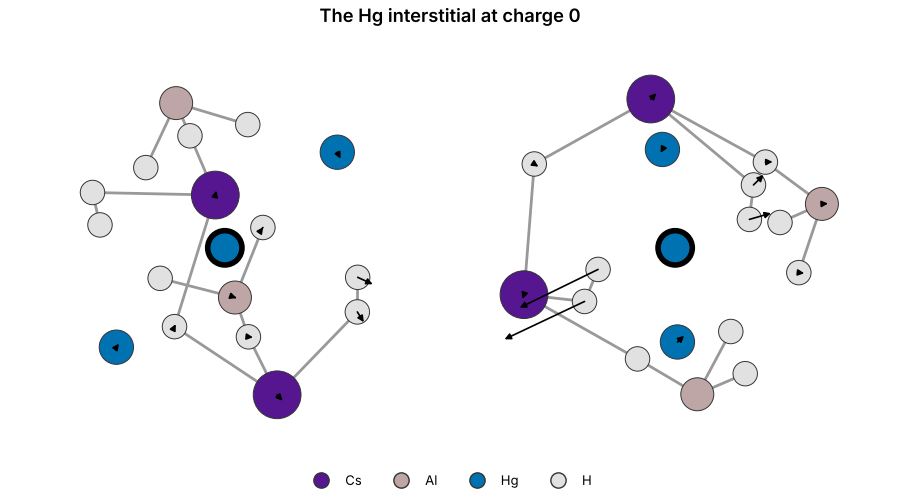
The relaxed atoms within 3.6 Å of the Hg interstitial at charge 0, in two views. The defect's own atom has a thick black ring. An arrow starts at an atom's new place and shows the move that brought it there, at true scale, where that is over 0.1 Å.

##### Charge 0, another start

VASP printed this energy after each step of the relaxation, in eV, and then these last iterations.

```
   1 F= -.59373851E+03 E0= -.59373851E+03  d E =-.128959E-13
   1 F= -.59381314E+03 E0= -.59381314E+03  d E =-.593813E+03
   2 F= -.59387897E+03 E0= -.59387897E+03  d E =-.593879E+03
   3 F= -.59389704E+03 E0= -.59389704E+03  d E =-.593897E+03
   4 F= -.59391736E+03 E0= -.59391736E+03  d E =-.593917E+03
   5 F= -.59393361E+03 E0= -.59393361E+03  d E =-.593934E+03
   6 F= -.59394046E+03 E0= -.59394046E+03  d E =-.593940E+03
   7 F= -.59394394E+03 E0= -.59394394E+03  d E =-.593944E+03
   8 F= -.59394795E+03 E0= -.59394795E+03  d E =-.593948E+03
   9 F= -.59389794E+03 E0= -.59389794E+03  d E =-.593898E+03
  10 F= -.59394799E+03 E0= -.59394799E+03  d E =-.593948E+03
  11 F= -.59394912E+03 E0= -.59394912E+03  d E =-.593949E+03
  12 F= -.59394525E+03 E0= -.59394525E+03  d E =-.593945E+03
  13 F= -.59395166E+03 E0= -.59395166E+03  d E =-.593952E+03
  14 F= -.59394641E+03 E0= -.59394641E+03  d E =-.593946E+03
  15 F= -.59395212E+03 E0= -.59395212E+03  d E =-.593952E+03
   1 F= -.59395212E+03 E0= -.59395212E+03  d E =-.546703E-30

       N       E                     dE             d eps       ncg     rms          rms(c)
DAV:   1    -0.593952125366E+03   -0.59395E+03   -0.17074E-05   104   0.186E-02    0.443E-03
DAV:   2    -0.593952124876E+03    0.48994E-06   -0.60996E-06   104   0.103E-02    0.251E-03
DAV:   3    -0.593952124659E+03    0.21785E-06   -0.59439E-07   104   0.359E-03    0.183E-03
DAV:   4    -0.593952124876E+03   -0.21772E-06   -0.64716E-07   104   0.373E-03
   1 F= -.59395212E+03 E0= -.59395212E+03  d E =-.546703E-30

  free  energy   TOTEN  =      -593.95212488 eV
  energy  without entropy=     -593.95212488  energy(sigma->0) =     -593.95212488
```

It has 2 electrons more than the nominal charges would give. It started from PET-MAD's structure, slightly shaken. In 17 steps F fell by 0.21 eV, E0 ended at −593.9521 eV, and the largest force ended at 0.114 eV/Å. Its electrons are even in number, and this run had no unpaired spins. The relaxation and the second sampling of k took 6 min of wall time on 16 CPU cores.

Its atoms are H 1 to 48, Al 49 to 60, Cs 61 to 64 and Hg 65 to 69. These are the relaxed atoms nearest to the defect, and any others that moved far.

| Atom | From the defect (Å) | Offset x, y, z (Å) | Moved (Å) |
|---|---|---|---|
| Hg69 (the defect's) | 0.00 | 0.00 0.00 0.00 |  |
| H24 | 2.67 | 1.90 −0.99 1.60 | 0.72 |
| H27 | 2.70 | 0.10 2.19 −1.57 | 0.11 |
| H12 | 2.85 | −1.91 −0.71 1.99 | 0.55 |
| H2 | 2.88 | −1.71 −1.42 1.84 | 0.56 |
| Hg68 | 2.99 | 0.49 2.36 1.77 | 0.53 |
| H19 | 3.12 | 0.10 0.26 −3.11 | 0.07 |
| H14 | 3.25 | 2.18 −1.67 1.73 | 0.76 |
| Cs62 | 3.39 | 0.49 −3.26 −0.76 | 0.57 |
| Cs63 | 3.39 | −3.15 0.96 −0.81 | 0.36 |
| Cs61 | 3.47 | 3.23 1.02 −0.78 | 0.20 |
| H41 | 3.78 | −2.91 −1.85 −1.57 | 0.09 |
| H4 | 3.79 | −2.86 1.07 2.23 | 0.09 |
| Al55 | 3.79 | 0.09 2.00 −3.22 | 0.04 |
| Hg65 | 4.68 | −2.40 3.76 1.41 | 0.50 |

VASP's levels round the last filled one were these, in eV.

```
 k-point     1 :       0.2300   -0.2300    0.2500
  band No.  band energies     occupation
     85      -0.5485      2.00000
     86      -0.2844      2.00000
     87      -0.1336      2.00000
     88      -0.0949      2.00000
     89      -0.0380      2.00000
     90       0.5517      2.00000
     91       3.3709      0.00000
     92       3.7781      0.00000
     93       3.8631      0.00000
     94       4.0167      0.00000
     95       4.2527      0.00000
     96       4.3355      0.00000
```

The mean potential at the atoms differs from the perfect cell's so that −0.156 eV is added to each, and the perfect cell's highest filled level, 0.018 eV, is taken away. The shares are from VASP's projections on the atoms.

| Band | Level (eV) | Filling | Atoms spanned | Largest shares |
|---|---|---|---|---|
| 90 | 0.38 | 1.00 | 5.9 | Hg68 34%, Hg69 16%, Hg67 12% |
| 91 | 3.20 | 0.00 | 7.4 | Hg68 22%, Hg65 19%, Hg67 16% |

E_defect − E_perfect = −593.9521 − (−545.8374) = −48.115 eV.

With the second sampling of k the same atoms gave this.

```
   1 F= -.59437926E+03 E0= -.59437926E+03  d E =-.195487E-27
```

There the difference is −594.3793 − (−546.1529) = −48.226 eV. The error bar is √(0.112² + 0.006²), which is rounded to 0.11 eV.

Against the pure elements, with E_F = 0, E_f = −48.115 − (−49.055) = 0.94 ± 0.11 eV. It becomes 0.94 − (0.02) = 0.93 eV when fixed by the rival phases. The first start shown for this charge has a formation energy lower by 0.581 eV, and that one counts.

##### Its transition levels

Its lowest states cross where E_F = (0.36 − (−0.65))/2 = 0.50 eV, from +2 to 0.

#### The Hg-on-Cs antisite, on site Cs2

##### Charge +1

VASP printed this energy after each step of the relaxation, in eV, and then these last iterations.

```
   1 F= -.56588282E+03 E0= -.56587619E+03  d E =-.132642E-01
   1 F= -.56606313E+03 E0= -.56606312E+03  d E =-.566063E+03
   2 F= -.56627353E+03 E0= -.56627353E+03  d E =-.566274E+03
   3 F= -.56647277E+03 E0= -.56647277E+03  d E =-.566473E+03
   4 F= -.56657798E+03 E0= -.56657798E+03  d E =-.566578E+03
   5 F= -.56675325E+03 E0= -.56675325E+03  d E =-.566753E+03
   6 F= -.56692598E+03 E0= -.56692598E+03  d E =-.566926E+03
   7 F= -.56706076E+03 E0= -.56706076E+03  d E =-.567061E+03
   8 F= -.56717017E+03 E0= -.56717017E+03  d E =-.567170E+03
   9 F= -.56726136E+03 E0= -.56726136E+03  d E =-.567261E+03
  10 F= -.56731570E+03 E0= -.56731570E+03  d E =-.567316E+03
  11 F= -.56733494E+03 E0= -.56733494E+03  d E =-.567335E+03
  12 F= -.56741016E+03 E0= -.56741016E+03  d E =-.567410E+03
  13 F= -.56748916E+03 E0= -.56748916E+03  d E =-.567489E+03
  14 F= -.56754056E+03 E0= -.56754056E+03  d E =-.567541E+03
  15 F= -.56767869E+03 E0= -.56767869E+03  d E =-.567679E+03
  16 F= -.56776883E+03 E0= -.56776883E+03  d E =-.567769E+03
  17 F= -.56779324E+03 E0= -.56779324E+03  d E =-.567793E+03
  18 F= -.56792904E+03 E0= -.56792904E+03  d E =-.567929E+03
  19 F= -.56801225E+03 E0= -.56801225E+03  d E =-.568012E+03
  20 F= -.56805169E+03 E0= -.56805169E+03  d E =-.568052E+03
  21 F= -.56819056E+03 E0= -.56819056E+03  d E =-.568191E+03
  22 F= -.56822485E+03 E0= -.56822485E+03  d E =-.568225E+03
  23 F= -.56826634E+03 E0= -.56826634E+03  d E =-.568266E+03
  24 F= -.56827238E+03 E0= -.56827238E+03  d E =-.568272E+03
  25 F= -.56828435E+03 E0= -.56828435E+03  d E =-.568284E+03
  26 F= -.56828919E+03 E0= -.56828919E+03  d E =-.568289E+03
  27 F= -.56829353E+03 E0= -.56829353E+03  d E =-.568294E+03
  28 F= -.56826968E+03 E0= -.56826968E+03  d E =-.568270E+03
  29 F= -.56829667E+03 E0= -.56829667E+03  d E =-.568297E+03
   1 F= -.56829830E+03 E0= -.56829830E+03  d E =-.636533E-35

       N       E                     dE             d eps       ncg     rms          rms(c)
DAV:   1    -0.568449112991E+03   -0.56845E+03   -0.88712E+00   208   0.767E+00    0.222E+00
DAV:   2    -0.568307011875E+03    0.14210E+00   -0.38863E-01   204   0.193E+00    0.134E+00
DAV:   3    -0.568296065508E+03    0.10946E-01   -0.11287E-01   208   0.102E+00    0.617E-01
DAV:   4    -0.568298334847E+03   -0.22693E-02   -0.23451E-02   224   0.488E-01    0.193E-01
DAV:   5    -0.568298288998E+03    0.45850E-04   -0.18375E-03   224   0.146E-01    0.754E-02
DAV:   6    -0.568298302820E+03   -0.13822E-04   -0.20772E-04   136   0.424E-02
   1 F= -.56829830E+03 E0= -.56829830E+03  d E =-.636533E-35

  free  energy   TOTEN  =      -568.29830282 eV
  energy  without entropy=     -568.29830282  energy(sigma->0) =     -568.29830282
```

At this charge every ion could keep its nominal one. It started from the perfect crystal's positions, slightly shaken. In 31 steps F fell by 2.42 eV, E0 ended at −568.2983 eV, and the largest force ended at 0.094 eV/Å. Its electrons are even in number, and this run had no unpaired spins. The relaxation and the second sampling of k took 12 min of wall time on 16 CPU cores.

Its atoms are H 1 to 48, Al 49 to 60, Cs 61 to 63 and Hg 64 to 68. These are the relaxed atoms nearest to the defect, and any others that moved far.

| Atom | From the defect (Å) | Offset x, y, z (Å) | Moved (Å) |
|---|---|---|---|
| Hg64 (the defect's) | 0.00 | 0.00 0.00 0.00 | 1.19 |
| H1 | 1.79 | 0.00 −0.84 −1.58 | 0.08 |
| H15 | 2.33 | −1.17 1.45 −1.41 | 0.04 |
| H18 | 2.34 | 1.18 1.44 −1.41 | 0.04 |
| Hg66 | 2.57 | 0.01 0.15 2.57 | 2.79 |
| H3 | 2.76 | 0.00 −2.74 0.37 | 0.29 |
| Al49 | 3.07 | 0.00 −2.79 −1.28 | 0.21 |
| H31 | 3.18 | −2.88 −0.40 −1.28 | 0.04 |
| H7 | 3.19 | 2.89 −0.40 −1.27 | 0.03 |
| Al54 | 3.31 | 0.01 2.25 −2.43 | 0.06 |
| H6 | 3.33 | 1.71 −2.52 −1.34 | 0.05 |
| H5 | 3.34 | −1.71 −2.53 −1.35 | 0.05 |
| H41 | 3.36 | −3.02 1.45 0.25 | 0.12 |
| H17 | 3.36 | 3.02 1.47 0.26 | 0.12 |

These pairs are much closer than any of their kind in the perfect crystal: Hg–Hg at 2.57 Å.

VASP's levels round the last filled one were these, in eV.

```
 k-point     1 :       0.2300   -0.2300    0.2500
  band No.  band energies     occupation
     80      -1.1153      2.00000
     81      -0.8240      2.00000
     82      -0.6205      2.00000
     83      -0.4842      2.00000
     84      -0.2911      2.00000
     85      -0.2351      2.00000
     86       2.6116      0.00000
     87       2.9270      0.00000
     88       3.3088      0.00000
     89       3.7396      0.00000
     90       3.7750      0.00000
     91       3.9639      0.00000
```

The mean potential at the atoms differs from the perfect cell's so that +0.282 eV is added to each, and the perfect cell's highest filled level, 0.018 eV, is taken away. The shares are from VASP's projections on the atoms.

| Band | Level (eV) | Filling | Atoms spanned | Largest shares |
|---|---|---|---|---|
| 85 | 0.03 | 1.00 | 6.2 | Hg68 32%, Hg67 18%, Hg65 14% |
| 86 | 2.88 | 0.00 | 5.6 | Hg64 30%, Hg66 27%, Al53 7% |
| 87 | 3.19 | 0.00 | 6.2 | Hg66 26%, Hg65 21%, Hg67 17% |

VASP's potentials at the atoms were these, in eV.

```
       1 -38.1791       2 -38.2829       3 -35.7917       4 -35.4604       5 -36.9319
       6 -36.9358       7 -36.7797       8 -36.7695       9 -36.7602      10 -36.7244
      11 -36.9234      12 -38.3024      13 -36.4702      14 -38.4122      15 -37.0437
      16 -38.2798      17 -35.5146      18 -37.0582      19 -36.8646      20 -36.9187
      21 -36.9238      22 -37.0136      23 -36.3142      24 -38.3888      25 -36.8804
      26 -38.2049      27 -35.7373      28 -35.4247      29 -36.8804      30 -36.8820
      31 -36.7773      32 -36.7371      33 -36.7392      34 -36.7531      35 -36.6319
      36 -38.2238      37 -36.4605      38 -38.4142      39 -36.8854      40 -35.8588
      41 -35.5106      42 -36.8949      43 -37.0956      44 -36.8811      45 -36.8797
      46 -36.7818      47 -36.3331      48 -38.3866      49 -81.9151      50 -81.4614
      51 -81.9376      52 -81.5359      53 -81.9641      54 -81.9267      55 -81.6376
      56 -81.4522      57 -81.9370      58 -81.5241      59 -81.7725      60 -81.8415
      61 -55.5089      62 -55.4942      63 -55.5785      64 -47.9177      65 -46.8669
      66 -48.1673      67 -46.8317      68 -46.5932
```

H16, 4.3 Å away, lies 2.7 V from the far atoms' median. So the alignment leaves out Al53.

The point-charge model gives +0.268 eV for the images. Beyond 4.89 Å the 27 remaining far atoms' potentials differ from the model's by +0.286 V, with a scatter of 0.161 V. So E_corr = 0.268 − (+1)(0.286) = −0.017 eV.

E_defect − E_perfect = −568.2983 − (−545.8374) = −22.461 eV.

With the second sampling of k the same atoms gave this.

```
   1 F= -.56861881E+03 E0= -.56861881E+03  d E =-.412859E-33
```

There the difference is −568.6188 − (−546.1529) = −22.466 eV. The error bar is √(0.005² + 0.161² + 0.005²), which is rounded to 0.16 eV.

Against the pure elements, with E_F = 0, E_f = −22.461 + (−0.017) + (−24.561) − (−49.055) + (+1)(0.052) = 2.07 ± 0.16 eV. It becomes 2.07 + (−1.49) − (0.02) = 0.56 eV when fixed by the rival phases.

##### Charge 0

VASP printed this energy after each step of the relaxation, in eV, and then these last iterations.

```
   1 F= -.56548930E+03 E0= -.56548930E+03  d E =-.975657E-09  mag=     1.0000
   1 F= -.56577664E+03 E0= -.56577664E+03  d E =-.565777E+03  mag=     1.0000
   2 F= -.56604731E+03 E0= -.56604731E+03  d E =-.566047E+03  mag=     1.0000
   3 F= -.56622103E+03 E0= -.56622103E+03  d E =-.566221E+03  mag=     1.0000
   4 F= -.56636651E+03 E0= -.56636651E+03  d E =-.566367E+03  mag=     1.0000
   5 F= -.56645011E+03 E0= -.56645011E+03  d E =-.566450E+03  mag=     1.0000
   6 F= -.56649795E+03 E0= -.56649795E+03  d E =-.566498E+03  mag=     1.0000
   7 F= -.56655199E+03 E0= -.56655199E+03  d E =-.566552E+03  mag=     1.0000
   8 F= -.56659965E+03 E0= -.56659965E+03  d E =-.566600E+03  mag=     1.0000
   9 F= -.56663882E+03 E0= -.56663882E+03  d E =-.566639E+03  mag=     1.0000
  10 F= -.56666898E+03 E0= -.56666898E+03  d E =-.566669E+03  mag=     1.0000
  11 F= -.56668037E+03 E0= -.56668037E+03  d E =-.566680E+03  mag=     1.0000
  12 F= -.56669091E+03 E0= -.56669091E+03  d E =-.566691E+03  mag=     1.0000
  13 F= -.56669546E+03 E0= -.56669546E+03  d E =-.566695E+03  mag=     1.0000
  14 F= -.56669863E+03 E0= -.56669863E+03  d E =-.566699E+03  mag=     1.0000
  15 F= -.56666706E+03 E0= -.56666706E+03  d E =-.566667E+03  mag=     1.0000
  16 F= -.56670350E+03 E0= -.56670350E+03  d E =-.566704E+03  mag=     1.0000
  17 F= -.56670510E+03 E0= -.56670510E+03  d E =-.566705E+03  mag=     1.0000
  18 F= -.56670775E+03 E0= -.56670775E+03  d E =-.566708E+03  mag=     1.0000
  19 F= -.56670945E+03 E0= -.56670945E+03  d E =-.566709E+03  mag=     1.0000
   1 F= -.56671077E+03 E0= -.56671077E+03  d E =-.419917E-19  mag=     1.0000

       N       E                     dE             d eps       ncg     rms          rms(c)
DAV:   1    -0.566790194711E+03   -0.56679E+03   -0.36797E+00   432   0.546E+00    0.148E+00
DAV:   2    -0.566719297466E+03    0.70897E-01   -0.19723E-01   408   0.166E+00    0.861E-01
DAV:   3    -0.566709851704E+03    0.94458E-02   -0.61739E-02   432   0.863E-01    0.454E-01
DAV:   4    -0.566710723225E+03   -0.87152E-03   -0.14928E-02   464   0.412E-01    0.168E-01
DAV:   5    -0.566710766907E+03   -0.43682E-04   -0.78992E-04   416   0.937E-02
   1 F= -.56671077E+03 E0= -.56671077E+03  d E =-.419917E-19  mag=     1.0000

  free  energy   TOTEN  =      -566.71076691 eV
  energy  without entropy=     -566.71076691  energy(sigma->0) =     -566.71076691
```

It has 1 electron more than the nominal charges would give. It started from PET-MAD's structure, with the bonds round one or two ions bent to hold the extra charge, slightly shaken. In 21 steps F fell by 1.22 eV, E0 ended at −566.7108 eV, and the largest force ended at 0.046 eV/Å. The cell's moment is 1.00 μB. The relaxation and the second sampling of k took 10 min of wall time on 16 CPU cores.

Its atoms are H 1 to 48, Al 49 to 60, Cs 61 to 63 and Hg 64 to 68. These are the relaxed atoms nearest to the defect, and any others that moved far or hold much spin, with the moments that VASP found in their spheres.

| Atom | From the defect (Å) | Offset x, y, z (Å) | Moved (Å) | Moment (μB) |
|---|---|---|---|---|
| Hg64 (the defect's) | 0.00 | 0.00 0.00 0.00 | 0.68 | 0.14 |
| H1 | 2.40 | 0.03 −0.80 −2.26 | 0.04 | 0.01 |
| H3 | 2.54 | 0.02 −2.52 −0.32 | 0.12 | 0.01 |
| H15 | 2.73 | −1.14 1.52 −1.97 | 0.11 | 0.00 |
| H18 | 2.78 | 1.22 1.50 −1.99 | 0.09 | 0.00 |
| Hg65 | 2.89 | 1.64 −0.40 2.35 | 1.33 | 0.18 |
| Hg67 | 3.16 | −2.14 −0.40 2.29 | 0.82 | 0.07 |
| Al49 | 3.25 | 0.03 −2.57 −1.99 | 0.03 | 0.01 |
| H41 | 3.41 | −3.01 1.57 −0.33 | 0.14 | 0.00 |
| H31 | 3.46 | −2.87 −0.32 −1.90 | 0.02 | 0.00 |
| H17 | 3.46 | 3.08 1.53 −0.36 | 0.13 | 0.00 |
| H16 | 3.50 | 0.08 0.35 3.48 | 0.03 | 0.03 |
| H7 | 3.54 | 2.95 −0.33 −1.94 | 0.04 | 0.00 |
| H14 | 3.58 | 1.24 2.33 2.42 | 0.51 | 0.00 |
| H2 | 3.63 | −1.12 2.30 2.57 | 0.36 | 0.00 |
| Hg66 | 4.01 | −0.06 −2.88 2.79 | 0.45 | 0.04 |
| H24 | 4.32 | 1.49 2.92 2.82 | 0.33 | 0.00 |
| H38 | 5.03 | −3.86 1.93 2.59 | 0.35 | 0.00 |
| H36 | 5.39 | 3.87 2.46 2.84 | 0.50 | 0.00 |
| H26 | 5.43 | 4.25 1.81 2.86 | 0.38 | 0.00 |
| H48 | 5.61 | −4.21 2.59 2.66 | 0.38 | 0.00 |
| Hg68 | 6.36 | 0.25 5.68 2.87 | 0.32 | 0.01 |

These pairs are much closer than any of their kind in the perfect crystal: Hg–Hg at 2.89 Å.

VASP's levels round the last filled one were these, in eV.

```
 spin component 1
 k-point     1 :       0.2300   -0.2300    0.2500
  band No.  band energies     occupation
     81      -0.8675      1.00000
     82      -0.5773      1.00000
     83      -0.4603      1.00000
     84      -0.3676      1.00000
     85      -0.2835      1.00000
     86       0.3749      1.00000
     87       3.1772      0.00000
     88       3.4479      0.00000
     89       3.5829      0.00000
     90       3.7096      0.00000
     91       3.8647      0.00000
     92       3.9735      0.00000
 spin component 2
 k-point     1 :       0.2300   -0.2300    0.2500
  band No.  band energies     occupation
     80      -0.9871      1.00000
     81      -0.7814      1.00000
     82      -0.5288      1.00000
     83      -0.4232      1.00000
     84      -0.3403      1.00000
     85      -0.2020      1.00000
     86       0.8184      0.00000
     87       3.2994      0.00000
     88       3.5452      0.00000
     89       3.6464      0.00000
     90       3.7852      0.00000
     91       3.9102      0.00000
```

The mean potential at the atoms differs from the perfect cell's so that +0.194 eV is added to each, and the perfect cell's highest filled level, 0.018 eV, is taken away. The shares are from VASP's projections on the atoms.

| Spin | Band | Level (eV) | Filling | Atoms spanned | Largest shares |
|---|---|---|---|---|---|
| up | 86 | 0.55 | 1.00 | 6.2 | Hg65 26%, Hg64 24%, Hg67 15% |
| up | 87 | 3.35 | 0.00 | 7.3 | Hg66 28%, Hg65 16%, Hg67 15% |
| down | 85 | −0.03 | 1.00 | 16.4 | Hg64 15%, Hg68 12%, H40 8% |
| down | 86 | 0.99 | 0.00 | 5.3 | Hg65 32%, Hg64 25%, Hg67 13% |

E_defect − E_perfect = −566.7108 − (−545.8374) = −20.873 eV.

With the second sampling of k the same atoms gave this.

```
   1 F= -.56686023E+03 E0= -.56686023E+03  d E =-.204376E-23  mag=     1.0000
```

There the difference is −566.8602 − (−546.1529) = −20.707 eV. The error bar is √(0.166² + 0.003²), which is rounded to 0.17 eV.

Against the pure elements, with E_F = 0, E_f = −20.873 + (−24.561) − (−49.055) = 3.62 ± 0.17 eV. It becomes 3.62 + (−1.49) − (0.02) = 2.12 eV when fixed by the rival phases.

##### Charge −1

VASP printed this energy after each step of the relaxation, in eV, and then these last iterations.

```
   1 F= -.56615391E+03 E0= -.56615391E+03  d E =-.343893E-25
   1 F= -.56622649E+03 E0= -.56622649E+03  d E =-.566226E+03
   2 F= -.56633418E+03 E0= -.56633418E+03  d E =-.566334E+03
   3 F= -.56635585E+03 E0= -.56635585E+03  d E =-.566356E+03
   4 F= -.56637761E+03 E0= -.56637761E+03  d E =-.566378E+03
   5 F= -.56639114E+03 E0= -.56639114E+03  d E =-.566391E+03
   6 F= -.56639728E+03 E0= -.56639728E+03  d E =-.566397E+03
   7 F= -.56639936E+03 E0= -.56639936E+03  d E =-.566399E+03
   8 F= -.56640193E+03 E0= -.56640193E+03  d E =-.566402E+03
   9 F= -.56640001E+03 E0= -.56640001E+03  d E =-.566400E+03
  10 F= -.56640366E+03 E0= -.56640366E+03  d E =-.566404E+03
  11 F= -.56633080E+03 E0= -.56633080E+03  d E =-.566331E+03
  12 F= -.56640502E+03 E0= -.56640502E+03  d E =-.566405E+03
  13 F= -.56640454E+03 E0= -.56640454E+03  d E =-.566405E+03
  14 F= -.56640646E+03 E0= -.56640646E+03  d E =-.566406E+03
  15 F= -.56636795E+03 E0= -.56636795E+03  d E =-.566368E+03
   1 F= -.56640643E+03 E0= -.56640643E+03  d E =-.363595E-25

       N       E                     dE             d eps       ncg     rms          rms(c)
...
DAV:   4    -0.566370071171E+03    0.27434E+00   -0.48043E+00   220   0.746E+00    0.349E+00
DAV:   5    -0.566406529368E+03   -0.36458E-01   -0.84759E-01   224   0.350E+00    0.103E+00
DAV:   6    -0.566407840531E+03   -0.13112E-02   -0.29626E-02   224   0.740E-01    0.753E-01
DAV:   7    -0.566406351439E+03    0.14891E-02   -0.53159E-03   224   0.298E-01    0.348E-01
DAV:   8    -0.566406401872E+03   -0.50434E-04   -0.40337E-03   224   0.235E-01    0.667E-02
DAV:   9    -0.566406426466E+03   -0.24594E-04   -0.53503E-04   216   0.112E-01
   1 F= -.56640643E+03 E0= -.56640643E+03  d E =-.363595E-25

  free  energy   TOTEN  =      -566.40642647 eV
  energy  without entropy=     -566.40642647  energy(sigma->0) =     -566.40642647
```

It has 2 electrons more than the nominal charges would give. It started from the perfect crystal's positions, slightly shaken. In 17 steps F fell by 0.25 eV, E0 ended at −566.4064 eV, and the largest force ended at 0.173 eV/Å. Its electrons are even in number, and this run had no unpaired spins. The relaxation and the second sampling of k took 7 min of wall time on 16 CPU cores.

Its atoms are H 1 to 48, Al 49 to 60, Cs 61 to 63 and Hg 64 to 68. These are the relaxed atoms nearest to the defect, and any others that moved far.

| Atom | From the defect (Å) | Offset x, y, z (Å) | Moved (Å) |
|---|---|---|---|
| Hg64 (the defect's) | 0.00 | 0.00 0.00 0.00 | 0.24 |
| H1 | 2.93 | 0.03 −1.11 −2.71 | 0.04 |
| H15 | 2.95 | −1.15 1.21 −2.43 | 0.06 |
| H3 | 2.95 | 0.03 −2.85 −0.75 | 0.18 |
| H18 | 2.98 | 1.21 1.21 −2.43 | 0.06 |
| H16 | 3.06 | 0.05 0.06 3.06 | 0.03 |
| H2 | 3.18 | −1.21 1.91 2.23 | 0.19 |
| H14 | 3.27 | 1.52 1.96 2.13 | 0.18 |
| Hg65 | 3.32 | 2.61 −0.55 1.98 | 0.44 |
| Hg67 | 3.32 | −2.59 −0.55 2.00 | 0.41 |
| H41 | 3.36 | −3.01 1.27 −0.77 | 0.13 |
| H17 | 3.41 | 3.06 1.28 −0.77 | 0.13 |
| Hg66 | 3.46 | 0.03 −2.61 2.26 | 0.15 |
| H24 | 3.67 | 1.19 2.62 2.29 | 0.17 |

VASP's levels round the last filled one were these, in eV.

```
 k-point     1 :       0.2300   -0.2300    0.2500
  band No.  band energies     occupation
     81      -0.7975      2.00000
     82      -0.5636      2.00000
     83      -0.4705      2.00000
     84      -0.3814      2.00000
     85      -0.2421      2.00000
     86      -0.0844      2.00000
     87       3.2406      0.00000
     88       3.5856      0.00000
     89       3.6502      0.00000
     90       3.7150      0.00000
     91       3.8053      0.00000
     92       3.9213      0.00000
```

The mean potential at the atoms differs from the perfect cell's so that +0.197 eV is added to each, and the perfect cell's highest filled level, 0.018 eV, is taken away. The shares are from VASP's projections on the atoms.

| Band | Level (eV) | Filling | Atoms spanned | Largest shares |
|---|---|---|---|---|
| 86 | 0.09 | 1.00 | 8.4 | Hg64 19%, Hg67 17%, Hg65 17% |
| 87 | 3.42 | 0.00 | 7.3 | Hg67 19%, Hg66 19%, Hg65 18% |

VASP's potentials at the atoms were these, in eV.

```
       1 -36.4653       2 -38.2239       3 -35.6626       4 -35.5141       5 -36.9099
       6 -36.9117       7 -36.7998       8 -36.8078       9 -36.8103      10 -36.7435
      11 -36.5420      12 -38.2505      13 -36.5368      14 -38.3607      15 -36.8196
      16 -35.6345      17 -35.6792      18 -36.8264      19 -36.7596      20 -36.8373
      21 -36.8384      22 -36.7354      23 -36.4546      24 -38.3642      25 -36.5940
      26 -38.4714      27 -35.8515      28 -35.5270      29 -36.9649      30 -36.9624
      31 -36.7996      32 -36.7823      33 -36.7748      34 -36.7394      35 -36.5858
      36 -38.4813      37 -36.5377      38 -38.6970      39 -36.8570      40 -35.5490
      41 -35.6789      42 -36.8629      43 -36.7182      44 -36.8194      45 -36.8129
      46 -36.6585      47 -36.4542      48 -38.6832      49 -81.5992      50 -81.5312
      51 -81.9047      52 -81.6151      53 -81.5499      54 -81.8789      55 -81.6712
      56 -81.5336      57 -81.9086      58 -81.6159      59 -81.5450      60 -81.8304
      61 -55.8976      62 -55.8889      63 -55.9297      64 -46.5443      65 -46.8857
      66 -46.7704      67 -46.8938      68 -46.7611
```

The point-charge model gives +0.268 eV for the images. Beyond 4.89 Å the 37 far atoms' potentials differ from the model's by +0.122 V, with a scatter of 0.061 V. So E_corr = 0.268 − (−1)(0.122) = +0.390 eV.

E_defect − E_perfect = −566.4064 − (−545.8374) = −20.569 eV.

With the second sampling of k the same atoms gave this.

```
   1 F= -.56665769E+03 E0= -.56665769E+03  d E =-.184589E-19
```

There the difference is −566.6577 − (−546.1529) = −20.505 eV. The error bar is √(0.064² + 0.061² + 0.005²), which is rounded to 0.09 eV.

Against the pure elements, with E_F = 0, E_f = −20.569 + (0.390) + (−24.561) − (−49.055) + (−1)(0.052) = 4.26 ± 0.09 eV. It becomes 4.26 + (−1.49) − (0.02) = 2.76 eV when fixed by the rival phases.

##### Its transition levels

Its lowest states cross where E_F = (4.26 − (2.07))/2 = 1.10 eV, from +1 to −1.

#### The Hg-on-Al antisite, on site Al1

##### Charge +1

VASP printed this energy after each step of the relaxation, in eV, and then these last iterations.

```
   1 F= -.58445719E+03 E0= -.58445719E+03  d E =-.635293E-11  mag=     0.0000
   1 F= -.58507468E+03 E0= -.58507468E+03  d E =-.585075E+03  mag=     0.0000
   2 F= -.58512081E+03 E0= -.58512081E+03  d E =-.585121E+03  mag=    -0.0000
   3 F= -.58528904E+03 E0= -.58528904E+03  d E =-.585289E+03  mag=     0.0000
   4 F= -.58529211E+03 E0= -.58529211E+03  d E =-.585292E+03  mag=     0.0000
   5 F= -.58536482E+03 E0= -.58536482E+03  d E =-.585365E+03  mag=    -0.0000
   6 F= -.58537062E+03 E0= -.58537062E+03  d E =-.585371E+03  mag=     0.0000
   7 F= -.58538779E+03 E0= -.58538779E+03  d E =-.585388E+03  mag=    -0.0000
   8 F= -.58538968E+03 E0= -.58538968E+03  d E =-.585390E+03  mag=     0.0000
   9 F= -.58539329E+03 E0= -.58539329E+03  d E =-.585393E+03  mag=     0.0000
  10 F= -.58539471E+03 E0= -.58539471E+03  d E =-.585395E+03  mag=    -0.0000
  11 F= -.58539710E+03 E0= -.58539710E+03  d E =-.585397E+03  mag=    -0.0000
  12 F= -.58540708E+03 E0= -.58540708E+03  d E =-.585407E+03  mag=    -0.0000
  13 F= -.58541935E+03 E0= -.58541935E+03  d E =-.585419E+03  mag=     0.0000
  14 F= -.58544820E+03 E0= -.58544820E+03  d E =-.585448E+03  mag=     0.0000
  15 F= -.58541249E+03 E0= -.58541249E+03  d E =-.585412E+03  mag=    -0.0000
  16 F= -.58549346E+03 E0= -.58549346E+03  d E =-.585493E+03  mag=     0.0000
  17 F= -.58553316E+03 E0= -.58553316E+03  d E =-.585533E+03  mag=    -0.0000
  18 F= -.58556372E+03 E0= -.58556372E+03  d E =-.585564E+03  mag=     0.0000
  19 F= -.58557303E+03 E0= -.58557303E+03  d E =-.585573E+03  mag=     0.0000
  20 F= -.58558120E+03 E0= -.58558120E+03  d E =-.585581E+03  mag=    -0.0000
  21 F= -.58558627E+03 E0= -.58558627E+03  d E =-.585586E+03  mag=    -0.0000
  22 F= -.58558859E+03 E0= -.58558859E+03  d E =-.585589E+03  mag=     0.0000
  23 F= -.58559056E+03 E0= -.58559056E+03  d E =-.585591E+03  mag=     0.0000
   1 F= -.58559178E+03 E0= -.58559178E+03  d E =-.510043E-28  mag=     0.0000

       N       E                     dE             d eps       ncg     rms          rms(c)
DAV:   1    -0.585665547108E+03   -0.58567E+03   -0.44004E+00   432   0.567E+00    0.153E+00
DAV:   2    -0.585597110960E+03    0.68436E-01   -0.18175E-01   416   0.125E+00    0.930E-01
DAV:   3    -0.585590595826E+03    0.65151E-02   -0.64025E-02   432   0.718E-01    0.404E-01
DAV:   4    -0.585591833443E+03   -0.12376E-02   -0.10860E-02   464   0.315E-01    0.157E-01
DAV:   5    -0.585591780588E+03    0.52855E-04   -0.49796E-04   416   0.756E-02
   1 F= -.58559178E+03 E0= -.58559178E+03  d E =-.510043E-28  mag=     0.0000

  free  energy   TOTEN  =      -585.59178059 eV
  energy  without entropy=     -585.59178059  energy(sigma->0) =     -585.59178059
```

It has 2 holes more than the nominal charges would give. It started from the perfect crystal's positions, with the bonds round one or two ions bent to hold the extra charge, slightly shaken. In 25 steps F fell by 1.13 eV, E0 ended at −585.5918 eV, and the largest force ended at 0.080 eV/Å. The cell's moment is 0.00 μB. The relaxation and the second sampling of k took 13 min of wall time on 16 CPU cores.

Its atoms are H 1 to 48, Al 49 to 59, Cs 60 to 63 and Hg 64 to 68. These are the relaxed atoms nearest to the defect, and any others that moved far or hold much spin, with the moments that VASP found in their spheres.

| Atom | From the defect (Å) | Offset x, y, z (Å) | Moved (Å) | Moment (μB) |
|---|---|---|---|---|
| Hg64 (the defect's) | 0.00 | 0.00 0.00 0.00 | 0.31 | 0.00 |
| H3 | 1.67 | 0.00 0.18 1.66 | 0.29 | 0.00 |
| H11 | 1.67 | 0.00 −0.15 −1.66 | 0.42 | 0.00 |
| H5 | 1.68 | −1.68 0.08 −0.03 | 0.32 | 0.00 |
| H6 | 1.68 | 1.68 0.09 −0.02 | 0.32 | 0.00 |
| H43 | 2.11 | 0.00 −2.11 0.11 | 0.60 | 0.00 |
| H1 | 2.33 | −0.01 2.24 −0.64 | 0.35 | 0.00 |
| Al58 | 3.14 | 0.00 2.17 −2.27 | 0.34 | 0.00 |
| H8 | 3.33 | −1.16 −2.23 −2.19 | 0.11 | 0.00 |
| H9 | 3.34 | 1.15 −2.23 −2.20 | 0.11 | 0.00 |
| Al59 | 3.35 | −0.01 −3.10 −1.26 | 0.18 | 0.00 |
| H44 | 3.36 | 1.72 1.80 −2.26 | 0.02 | 0.00 |
| H45 | 3.37 | −1.72 1.79 −2.27 | 0.03 | 0.00 |
| Al56 | 3.47 | 2.98 1.12 −1.40 | 0.16 | 0.00 |
| H40 | 4.02 | 0.00 1.47 −3.74 | 0.31 | 0.00 |
| Cs60 | 4.04 | −3.18 −0.95 2.31 | 0.34 | 0.00 |
| Cs62 | 4.06 | 3.19 −0.96 2.31 | 0.33 | 0.00 |
| H39 | 4.22 | −1.24 −4.01 −0.44 | 0.33 | 0.00 |
| H42 | 4.22 | 1.23 −4.01 −0.45 | 0.33 | 0.00 |
| H46 | 4.60 | 0.00 3.84 −2.54 | 0.31 | 0.00 |

VASP's levels round the last filled one were these, in eV. The second spin's were the same.

```
 spin component 1
 k-point     1 :       0.2300   -0.2300    0.2500
  band No.  band energies     occupation
     83      -0.7155      1.00000
     84      -0.4704      1.00000
     85      -0.3828      1.00000
     86      -0.1511      1.00000
     87      -0.1221      1.00000
     88       0.1122      1.00000
     89       1.8826      0.00000
     90       3.3549      0.00000
     91       3.7049      0.00000
     92       3.7897      0.00000
     93       3.8580      0.00000
     94       4.0000      0.00000
```

The mean potential at the atoms differs from the perfect cell's so that +0.125 eV is added to each, and the perfect cell's highest filled level, 0.018 eV, is taken away. The shares are from VASP's projections on the atoms.

| Band | Level (eV) | Filling | Atoms spanned | Largest shares |
|---|---|---|---|---|
| 88 | 0.22 | 1.00 | 18.5 | H43 12%, H1 11%, Hg64 11% |
| 89 | 1.99 | 0.00 | 6.4 | Hg64 34%, H11 11%, H5 9% |

VASP's potentials at the atoms were these, in eV.

```
       1 -35.7526       2 -38.1661       3 -38.3587       4 -35.3032       5 -38.5599
       6 -38.5536       7 -36.7664       8 -36.4176       9 -36.4138      10 -36.6835
      11 -38.2777      12 -38.1678      13 -36.2941      14 -38.2737      15 -36.6237
      16 -35.4212      17 -35.5409      18 -36.6340      19 -36.7201      20 -37.0324
      21 -37.0254      22 -36.4916      23 -36.2389      24 -38.2636      25 -36.4374
      26 -38.2198      27 -35.6994      28 -35.3102      29 -36.8593      30 -36.8628
      31 -36.7637      32 -36.5318      33 -36.5323      34 -36.6840      35 -36.4401
      36 -38.2229      37 -36.2880      38 -38.3223      39 -36.5101      40 -35.6501
      41 -35.5362      42 -36.5139      43 -35.9092      44 -36.6329      45 -36.6276
      46 -36.7637      47 -36.2318      48 -38.3108      49 -81.2820      50 -81.9106
      51 -81.3533      52 -81.3977      53 -81.6918      54 -81.5108      55 -81.2820
      56 -81.9081      57 -81.3505      58 -81.3040      59 -81.4031      60 -55.5742
      61 -55.6130      62 -55.5821      63 -55.4275      64 -49.1878      65 -46.6965
      66 -46.6583      67 -46.6833      68 -46.4956
```

The point-charge model gives +0.268 eV for the images. Beyond 4.89 Å the 30 far atoms' potentials differ from the model's by +0.115 V, with a scatter of 0.135 V. So E_corr = 0.268 − (+1)(0.115) = +0.153 eV.

E_defect − E_perfect = −585.5918 − (−545.8374) = −39.754 eV.

With the second sampling of k the same atoms gave this.

```
   1 F= -.58581496E+03 E0= -.58581496E+03  d E =-.226941E-21  mag=     0.0000
```

There the difference is −585.8150 − (−546.1529) = −39.662 eV. The error bar is √(0.092² + 0.135² + 0.001²), which is rounded to 0.17 eV.

Against the pure elements, with E_F = 0, E_f = −39.754 + (0.153) + (−6.666) − (−49.055) + (+1)(0.052) = 2.84 ± 0.17 eV. It becomes 2.84 + (−0.30) − (0.02) = 2.52 eV when fixed by the rival phases.

##### Charge 0

VASP printed this energy after each step of the relaxation, in eV, and then these last iterations.

```
   1 F= -.58395860E+03 E0= -.58395860E+03  d E =-.165380E-18  mag=     1.0000
   1 F= -.58380982E+03 E0= -.58380982E+03  d E =-.583810E+03  mag=     0.9998
   2 F= -.58421631E+03 E0= -.58421631E+03  d E =-.584216E+03  mag=     1.0001
   3 F= -.58431074E+03 E0= -.58431074E+03  d E =-.584311E+03  mag=     1.0000
   4 F= -.58433827E+03 E0= -.58433827E+03  d E =-.584338E+03  mag=     1.0000
   5 F= -.58434337E+03 E0= -.58434337E+03  d E =-.584343E+03  mag=     1.0000
   6 F= -.58434793E+03 E0= -.58434793E+03  d E =-.584348E+03  mag=     1.0000
   7 F= -.58434921E+03 E0= -.58434921E+03  d E =-.584349E+03  mag=     1.0000
   8 F= -.58435059E+03 E0= -.58435059E+03  d E =-.584351E+03  mag=     1.0000
   1 F= -.58435139E+03 E0= -.58435139E+03  d E =-.311090E-26  mag=     1.0000

       N       E                     dE             d eps       ncg     rms          rms(c)
DAV:   1    -0.584489731123E+03   -0.58449E+03   -0.92015E+00   448   0.799E+00    0.227E+00
DAV:   2    -0.584359621857E+03    0.13011E+00   -0.35938E-01   432   0.169E+00    0.135E+00
DAV:   3    -0.584349605055E+03    0.10017E-01   -0.95247E-02   448   0.871E-01    0.578E-01
DAV:   4    -0.584351467408E+03   -0.18624E-02   -0.19756E-02   464   0.415E-01    0.179E-01
DAV:   5    -0.584351395419E+03    0.71989E-04   -0.17511E-03   464   0.123E-01    0.696E-02
DAV:   6    -0.584351392986E+03    0.24334E-05   -0.20591E-04   296   0.402E-02
   1 F= -.58435139E+03 E0= -.58435139E+03  d E =-.311090E-26  mag=     1.0000

  free  energy   TOTEN  =      -584.35139299 eV
  energy  without entropy=     -584.35139299  energy(sigma->0) =     -584.35139299
```

It has 1 hole more than the nominal charges would give. It started from PET-MAD's structure, with the bonds round one or two ions bent to hold the extra charge, slightly shaken. In 10 steps F fell by 0.39 eV, E0 ended at −584.3514 eV, and the largest force ended at 0.035 eV/Å. The cell's moment is 1.00 μB. The relaxation and the second sampling of k took 6 min of wall time on 16 CPU cores.

Its atoms are H 1 to 48, Al 49 to 59, Cs 60 to 63 and Hg 64 to 68. These are the relaxed atoms nearest to the defect, and any others that moved far or hold much spin, with the moments that VASP found in their spheres.

| Atom | From the defect (Å) | Offset x, y, z (Å) | Moved (Å) | Moment (μB) |
|---|---|---|---|---|
| Hg64 (the defect's) | 0.00 | 0.00 0.00 0.00 | 0.32 | 0.12 |
| H3 | 1.72 | 0.00 0.13 1.71 | 0.37 | 0.05 |
| H11 | 1.79 | 0.00 0.06 −1.79 | 0.21 | 0.07 |
| H6 | 1.90 | 1.87 0.31 −0.12 | 0.22 | 0.05 |
| H5 | 1.90 | −1.87 0.31 −0.13 | 0.21 | 0.05 |
| H43 | 1.95 | −0.01 −1.95 0.02 | 0.44 | 0.02 |
| H1 | 2.31 | 0.00 2.24 −0.57 | 0.31 | 0.02 |
| Al58 | 3.01 | 0.00 2.04 −2.21 | 0.21 | 0.00 |
| Al59 | 3.31 | −0.01 −3.04 −1.32 | 0.14 | 0.01 |
| H9 | 3.33 | 1.15 −2.18 −2.24 | 0.09 | 0.00 |
| H8 | 3.34 | −1.17 −2.18 −2.24 | 0.09 | 0.00 |
| H44 | 3.35 | 1.73 1.83 −2.20 | 0.04 | 0.00 |
| H45 | 3.35 | −1.73 1.83 −2.20 | 0.04 | 0.00 |
| Al56 | 3.37 | 2.93 1.07 −1.28 | 0.03 | 0.01 |

VASP's levels round the last filled one were these, in eV.

```
 spin component 1
 k-point     1 :       0.2300   -0.2300    0.2500
  band No.  band energies     occupation
     84      -0.5180      1.00000
     85      -0.4045      1.00000
     86      -0.2345      1.00000
     87      -0.2217      1.00000
     88       0.0589      1.00000
     89       0.8647      1.00000
     90       3.2896      0.00000
     91       3.6606      0.00000
     92       3.7477      0.00000
     93       3.8011      0.00000
     94       3.9684      0.00000
     95       4.2831      0.00000
 spin component 2
 k-point     1 :       0.2300   -0.2300    0.2500
  band No.  band energies     occupation
     83      -0.6827      1.00000
     84      -0.4542      1.00000
     85      -0.3269      1.00000
     86      -0.2200      1.00000
     87      -0.1709      1.00000
     88       0.2220      1.00000
     89       1.3571      0.00000
     90       3.2986      0.00000
     91       3.6888      0.00000
     92       3.7721      0.00000
     93       3.8470      0.00000
     94       3.9851      0.00000
```

The mean potential at the atoms differs from the perfect cell's so that +0.060 eV is added to each, and the perfect cell's highest filled level, 0.018 eV, is taken away. The shares are from VASP's projections on the atoms.

| Spin | Band | Level (eV) | Filling | Atoms spanned | Largest shares |
|---|---|---|---|---|---|
| up | 88 | 0.10 | 1.00 | 20.2 | Hg64 12%, Hg68 11%, H1 6% |
| up | 89 | 0.91 | 1.00 | 8.9 | Hg64 28%, H11 9%, H3 8% |
| up | 90 | 3.33 | 0.00 | 6.5 | Hg66 20%, Hg65 20%, Hg67 20% |
| down | 88 | 0.26 | 1.00 | 15.7 | Hg64 17%, H1 12%, H43 9% |
| down | 89 | 1.40 | 0.00 | 7.9 | Hg64 31%, H11 9%, H5 8% |

E_defect − E_perfect = −584.3514 − (−545.8374) = −38.514 eV.

With the second sampling of k the same atoms gave this.

```
   1 F= -.58465235E+03 E0= -.58465235E+03  d E =-.189191E-16  mag=     0.9998
```

There the difference is −584.6523 − (−546.1529) = −38.499 eV. The error bar is √(0.014² + 0.001²), which is rounded to 0.02 eV.

Against the pure elements, with E_F = 0, E_f = −38.514 + (−6.666) − (−49.055) = 3.87 ± 0.02 eV. It becomes 3.87 + (−0.30) − (0.02) = 3.56 eV when fixed by the rival phases.

##### Charge −1

VASP printed this energy after each step of the relaxation, in eV, and then these last iterations.

```
   1 F= -.58160461E+03 E0= -.58160461E+03  d E =-.328082E-24
   1 F= -.58292103E+03 E0= -.58292103E+03  d E =-.582921E+03
   2 F= -.58318555E+03 E0= -.58318555E+03  d E =-.583186E+03
   3 F= -.58325336E+03 E0= -.58325336E+03  d E =-.583253E+03
   4 F= -.58329383E+03 E0= -.58329383E+03  d E =-.583294E+03
   5 F= -.58332701E+03 E0= -.58332701E+03  d E =-.583327E+03
   6 F= -.58335674E+03 E0= -.58335674E+03  d E =-.583357E+03
   7 F= -.58337860E+03 E0= -.58337860E+03  d E =-.583379E+03
   8 F= -.58339252E+03 E0= -.58339252E+03  d E =-.583393E+03
   9 F= -.58339898E+03 E0= -.58339898E+03  d E =-.583399E+03
  10 F= -.58340334E+03 E0= -.58340334E+03  d E =-.583403E+03
  11 F= -.58340680E+03 E0= -.58340680E+03  d E =-.583407E+03
  12 F= -.58341063E+03 E0= -.58341063E+03  d E =-.583411E+03
  13 F= -.58341511E+03 E0= -.58341511E+03  d E =-.583415E+03
  14 F= -.58341968E+03 E0= -.58341968E+03  d E =-.583420E+03
  15 F= -.58342835E+03 E0= -.58342835E+03  d E =-.583428E+03
  16 F= -.58343352E+03 E0= -.58343352E+03  d E =-.583434E+03
  17 F= -.58343589E+03 E0= -.58343589E+03  d E =-.583436E+03
  18 F= -.58344362E+03 E0= -.58344362E+03  d E =-.583444E+03
  19 F= -.58344678E+03 E0= -.58344678E+03  d E =-.583447E+03
  20 F= -.58344978E+03 E0= -.58344978E+03  d E =-.583450E+03
  21 F= -.58345119E+03 E0= -.58345119E+03  d E =-.583451E+03
   1 F= -.58345267E+03 E0= -.58345267E+03  d E =-.368765E-26

       N       E                     dE             d eps       ncg     rms          rms(c)
DAV:   1    -0.583865616836E+03   -0.58387E+03   -0.25021E+01   216   0.132E+01    0.392E+00
DAV:   2    -0.583507824501E+03    0.35779E+00   -0.93196E-01   208   0.281E+00    0.238E+00
DAV:   3    -0.583442792222E+03    0.65032E-01   -0.46704E-01   216   0.180E+00    0.923E-01
DAV:   4    -0.583453030355E+03   -0.10238E-01   -0.85242E-02   232   0.747E-01    0.444E-01
DAV:   5    -0.583452679215E+03    0.35114E-03   -0.31087E-03   232   0.176E-01    0.972E-02
DAV:   6    -0.583452674565E+03    0.46500E-05   -0.99722E-04   208   0.809E-02
   1 F= -.58345267E+03 E0= -.58345267E+03  d E =-.368765E-26

  free  energy   TOTEN  =      -583.45267457 eV
  energy  without entropy=     -583.45267457  energy(sigma->0) =     -583.45267457
```

At this charge every ion could keep its nominal one. It started from the perfect crystal's positions, slightly shaken. In 23 steps F fell by 1.85 eV, E0 ended at −583.4527 eV, and the largest force ended at 0.045 eV/Å. Its electrons are even in number, and this run had no unpaired spins. The relaxation and the second sampling of k took 10 min of wall time on 16 CPU cores.

Its atoms are H 1 to 48, Al 49 to 59, Cs 60 to 63 and Hg 64 to 68. These are the relaxed atoms nearest to the defect, and any others that moved far.

| Atom | From the defect (Å) | Offset x, y, z (Å) | Moved (Å) |
|---|---|---|---|
| Hg64 (the defect's) | 0.00 | 0.00 0.00 0.00 | 0.93 |
| H3 | 1.67 | 0.00 −0.54 1.58 | 0.62 |
| H1 | 1.74 | 0.00 1.28 −1.18 | 0.25 |
| H6 | 2.04 | 1.79 −0.61 −0.78 | 0.08 |
| H5 | 2.05 | −1.78 −0.62 −0.79 | 0.09 |
| H43 | 2.65 | −0.01 −2.63 −0.35 | 0.37 |
| H11 | 2.97 | 0.01 −0.71 −2.88 | 0.46 |
| Al58 | 3.15 | 0.00 0.93 −3.01 | 0.26 |
| H31 | 3.33 | −2.88 1.53 −0.65 | 0.06 |
| H7 | 3.33 | 2.88 1.54 −0.64 | 0.06 |
| Al56 | 3.39 | 2.89 0.19 −1.77 | 0.06 |
| Al50 | 3.39 | −2.88 0.18 −1.77 | 0.07 |
| H44 | 3.43 | 1.75 1.00 −2.77 | 0.09 |
| H45 | 3.44 | −1.75 0.99 −2.78 | 0.10 |
| Cs61 | 3.57 | −0.01 3.02 1.92 | 0.63 |
| H40 | 4.78 | −0.01 1.11 −4.65 | 0.34 |

VASP's levels round the last filled one were these, in eV.

```
 k-point     1 :       0.2300   -0.2300    0.2500
  band No.  band energies     occupation
     84      -0.4883      2.00000
     85      -0.3975      2.00000
     86      -0.2551      2.00000
     87      -0.1082      2.00000
     88       0.0350      2.00000
     89       0.3094      2.00000
     90       3.2020      0.00000
     91       3.5784      0.00000
     92       3.6630      0.00000
     93       3.7696      0.00000
     94       3.8709      0.00000
     95       4.0820      0.00000
```

The mean potential at the atoms differs from the perfect cell's so that −0.013 eV is added to each, and the perfect cell's highest filled level, 0.018 eV, is taken away. The shares are from VASP's projections on the atoms.

| Band | Level (eV) | Filling | Atoms spanned | Largest shares |
|---|---|---|---|---|
| 89 | 0.28 | 1.00 | 13.3 | Hg68 18%, H11 11%, Hg66 11% |
| 90 | 3.17 | 0.00 | 6.6 | Hg67 21%, Hg65 20%, Hg66 20% |

VASP's potentials at the atoms were these, in eV.

```
       1 -37.2528       2 -38.3718       3 -37.5452       4 -35.3919       5 -36.1390
       6 -36.1460       7 -36.5874       8 -36.4665       9 -36.4587      10 -36.5760
      11 -35.0703      12 -38.3951      13 -36.3357      14 -38.5839      15 -36.7150
      16 -35.4987      17 -35.6389      18 -36.7234      19 -36.4971      20 -36.5541
      21 -36.5488      22 -36.2233      23 -36.2235      24 -38.5808      25 -36.3314
      26 -38.2953      27 -35.5845      28 -35.3653      29 -36.6473      30 -36.6523
      31 -36.5868      32 -36.5934      33 -36.5965      34 -36.5870      35 -36.2921
      36 -38.2799      37 -36.3329      38 -38.5430      39 -36.5630      40 -35.3512
      41 -35.6285      42 -36.5731      43 -35.1462      44 -36.3991      45 -36.3980
      46 -36.2101      47 -36.2284      48 -38.5513      49 -81.3085      50 -81.4838
      51 -81.3903      52 -81.3135      53 -81.6344      54 -81.3494      55 -81.3002
      56 -81.4711      57 -81.3921      58 -81.0676      59 -81.3307      60 -55.8204
      61 -56.0485      62 -55.8189      63 -55.7042      64 -47.6432      65 -46.9489
      66 -46.6223      67 -46.9386      68 -46.5571
```

The point-charge model gives +0.268 eV for the images. Beyond 4.89 Å the 30 far atoms' potentials differ from the model's by −0.052 V, with a scatter of 0.087 V. So E_corr = 0.268 − (−1)(−0.052) = +0.216 eV.

E_defect − E_perfect = −583.4527 − (−545.8374) = −37.615 eV.

With the second sampling of k the same atoms gave this.

```
   1 F= -.58382545E+03 E0= -.58382545E+03  d E =-.351392E-20
```

There the difference is −583.8255 − (−546.1529) = −37.673 eV. The error bar is √(0.057² + 0.087² + 0.002²), which is rounded to 0.11 eV.

Against the pure elements, with E_F = 0, E_f = −37.615 + (0.216) + (−6.666) − (−49.055) + (−1)(0.052) = 4.94 ± 0.11 eV. It becomes 4.94 + (−0.30) − (0.02) = 4.62 eV when fixed by the rival phases.

##### Its transition levels

Its lowest states cross where E_F = (3.87 − (2.84))/1 = 1.04 eV, from +1 to 0 and E_F = (4.94 − (3.87))/1 = 1.06 eV, from 0 to −1.

#### The Hg-on-H antisite, on site H16

##### Charge +3

VASP printed this energy after each step of the relaxation, in eV, and then these last iterations.

```
   1 F= -.58255333E+03 E0= -.58255081E+03  d E =-.504189E-02
   1 F= -.58661975E+03 E0= -.58661975E+03  d E =-.586620E+03
   2 F= -.58985331E+03 E0= -.58985331E+03  d E =-.589853E+03
   3 F= -.59127908E+03 E0= -.59127908E+03  d E =-.591279E+03
   4 F= -.59230378E+03 E0= -.59230378E+03  d E =-.592304E+03
   5 F= -.59334153E+03 E0= -.59334153E+03  d E =-.593342E+03
   6 F= -.59382071E+03 E0= -.59382071E+03  d E =-.593821E+03
   7 F= -.59408583E+03 E0= -.59408583E+03  d E =-.594086E+03
   8 F= -.59427651E+03 E0= -.59427651E+03  d E =-.594277E+03
   9 F= -.59439178E+03 E0= -.59439178E+03  d E =-.594392E+03
  10 F= -.59447085E+03 E0= -.59447085E+03  d E =-.594471E+03
  11 F= -.59450917E+03 E0= -.59450917E+03  d E =-.594509E+03
  12 F= -.59453170E+03 E0= -.59453170E+03  d E =-.594532E+03
  13 F= -.59454190E+03 E0= -.59454190E+03  d E =-.594542E+03
  14 F= -.59455221E+03 E0= -.59455221E+03  d E =-.594552E+03
  15 F= -.59455976E+03 E0= -.59455976E+03  d E =-.594560E+03
  16 F= -.59456681E+03 E0= -.59456681E+03  d E =-.594567E+03
  17 F= -.59457292E+03 E0= -.59457292E+03  d E =-.594573E+03
  18 F= -.59457832E+03 E0= -.59457832E+03  d E =-.594578E+03
  19 F= -.59458117E+03 E0= -.59458117E+03  d E =-.594581E+03
  20 F= -.59458629E+03 E0= -.59458629E+03  d E =-.594586E+03
  21 F= -.59458995E+03 E0= -.59458995E+03  d E =-.594590E+03
  22 F= -.59459331E+03 E0= -.59459331E+03  d E =-.594593E+03
  23 F= -.59459698E+03 E0= -.59459698E+03  d E =-.594597E+03
  24 F= -.59459945E+03 E0= -.59459945E+03  d E =-.594599E+03
  25 F= -.59460337E+03 E0= -.59460337E+03  d E =-.594603E+03
  26 F= -.59460661E+03 E0= -.59460661E+03  d E =-.594607E+03
  27 F= -.59461057E+03 E0= -.59461057E+03  d E =-.594611E+03
  28 F= -.59461368E+03 E0= -.59461368E+03  d E =-.594614E+03
  29 F= -.59461698E+03 E0= -.59461698E+03  d E =-.594617E+03
  30 F= -.59461914E+03 E0= -.59461914E+03  d E =-.594619E+03
  31 F= -.59462042E+03 E0= -.59462042E+03  d E =-.594620E+03
  32 F= -.59462433E+03 E0= -.59462433E+03  d E =-.594624E+03
  33 F= -.59462686E+03 E0= -.59462686E+03  d E =-.594627E+03
  34 F= -.59462965E+03 E0= -.59462965E+03  d E =-.594630E+03
  35 F= -.59463514E+03 E0= -.59463514E+03  d E =-.594635E+03
  36 F= -.59463944E+03 E0= -.59463944E+03  d E =-.594639E+03
  37 F= -.59464113E+03 E0= -.59464113E+03  d E =-.594641E+03
  38 F= -.59464381E+03 E0= -.59464381E+03  d E =-.594644E+03
   1 F= -.59464580E+03 E0= -.59464580E+03  d E =-.993362E-17

       N       E                     dE             d eps       ncg     rms          rms(c)
DAV:   1    -0.594746896924E+03   -0.59475E+03   -0.66218E+00   200   0.734E+00    0.193E+00
DAV:   2    -0.594678445808E+03    0.68451E-01   -0.17033E-01   200   0.131E+00    0.114E+00
DAV:   3    -0.594644159282E+03    0.34287E-01   -0.13437E-01   204   0.100E+00    0.305E-01
DAV:   4    -0.594645931989E+03   -0.17727E-02   -0.20117E-02   224   0.399E-01    0.186E-01
DAV:   5    -0.594645804686E+03    0.12730E-03   -0.81416E-04   216   0.928E-02
   1 F= -.59464580E+03 E0= -.59464580E+03  d E =-.993362E-17

  free  energy   TOTEN  =      -594.64580469 eV
  energy  without entropy=     -594.64580469  energy(sigma->0) =     -594.64580469
```

It started from the perfect crystal's positions, slightly shaken. In 40 steps F fell by 12.09 eV, E0 ended at −594.6458 eV, and the largest force ended at 0.099 eV/Å. Its electrons are even in number, and this run had no unpaired spins. The relaxation and the second sampling of k took 13 min of wall time on 16 CPU cores.

Its atoms are H 1 to 47, Al 48 to 59, Cs 60 to 63 and Hg 64 to 68. These are the relaxed atoms nearest to the defect, and any others that moved far.

| Atom | From the defect (Å) | Offset x, y, z (Å) | Moved (Å) |
|---|---|---|---|
| Hg64 (the defect's) | 0.00 | 0.00 0.00 0.00 | 1.86 |
| H34 | 2.34 | 0.00 0.39 2.30 | 0.16 |
| Hg66 | 2.93 | −0.06 −2.88 −0.50 | 1.95 |
| H32 | 2.99 | 1.13 −1.86 2.05 | 0.16 |
| H31 | 3.00 | −1.15 −1.86 2.05 | 0.16 |
| Hg65 | 3.02 | 2.99 0.13 −0.42 | 0.95 |
| Hg67 | 3.05 | −3.03 0.05 −0.37 | 1.04 |
| Al52 | 3.09 | 0.01 2.16 2.21 | 0.43 |
| H19 | 3.16 | 1.67 1.94 1.86 | 0.11 |
| H20 | 3.18 | −1.66 1.96 1.88 | 0.09 |
| H4 | 3.34 | 2.66 −2.02 0.19 | 0.28 |
| H27 | 3.37 | −2.68 −2.03 0.22 | 0.25 |
| H10 | 3.43 | −2.86 −0.20 1.89 | 0.11 |
| H33 | 3.44 | 2.88 −0.19 1.86 | 0.08 |
| H25 | 4.30 | 3.07 2.87 −0.91 | 1.59 |
| H37 | 4.57 | −3.54 2.67 −1.09 | 1.22 |
| H14 | 4.79 | 1.17 4.60 −0.64 | 1.07 |
| H35 | 4.81 | 3.29 3.47 −0.50 | 1.22 |
| H47 | 5.01 | −3.81 3.19 −0.62 | 1.34 |
| H23 | 5.18 | 0.65 5.04 −0.97 | 1.00 |
| Hg68 | 5.81 | 5.80 0.13 −0.18 | 1.11 |

These pairs are much closer than any of their kind in the perfect crystal: Hg–Hg at 2.82 Å, Hg–Hg at 2.82 Å, Hg–Hg at 2.93 Å and Al–Hg at 2.96 Å.

VASP's levels round the last filled one were these, in eV.

```
 k-point     1 :       0.2300   -0.2300    0.2500
  band No.  band energies     occupation
     83      -0.6798      2.00000
     84      -0.6039      2.00000
     85      -0.3744      2.00000
     86      -0.2146      2.00000
     87      -0.0240      2.00000
     88       0.0731      2.00000
     89       1.8254      0.00000
     90       2.3508      0.00000
     91       3.1558      0.00000
     92       4.0293      0.00000
     93       4.2673      0.00000
     94       4.3564      0.00000
```

The mean potential at the atoms differs from the perfect cell's so that −0.098 eV is added to each, and the perfect cell's highest filled level, 0.018 eV, is taken away. The shares are from VASP's projections on the atoms.

| Band | Level (eV) | Filling | Atoms spanned | Largest shares |
|---|---|---|---|---|
| 88 | −0.04 | 1.00 | 14.1 | Hg67 13%, H27 12%, Hg65 12% |
| 89 | 1.71 | 0.00 | 5.9 | Hg68 25%, Hg67 20%, Hg65 19% |
| 90 | 2.24 | 0.00 | 5 | Hg64 23%, Hg67 23%, Hg65 22% |
| 91 | 3.04 | 0.00 | 7.5 | Hg64 27%, Hg66 21%, Al52 9% |

VASP's potentials at the atoms were these, in eV.

```
       1 -36.3656       2 -37.7456       3 -35.1631       4 -35.7399       5 -36.4912
       6 -36.4832       7 -36.5086       8 -36.4305       9 -36.4833      10 -36.6875
      11 -36.3768      12 -37.7756      13 -36.1984      14 -37.8630      15 -36.4153
      16 -35.2356      17 -36.4708      18 -36.5904      19 -36.6545      20 -36.6403
      21 -36.6586      22 -36.1025      23 -37.8517      24 -36.8573      25 -37.8465
      26 -35.3125      27 -35.8964      28 -36.4621      29 -36.4713      30 -36.5076
      31 -36.5241      32 -36.4535      33 -36.6728      34 -36.6429      35 -37.8314
      36 -36.1828      37 -37.8603      38 -36.4362      39 -36.3079      40 -35.2022
      41 -36.4029      42 -36.4394      43 -36.3629      44 -36.3795      45 -36.6533
      46 -36.0637      47 -37.8323      48 -81.2484      49 -81.2241      50 -81.5510
      51 -81.0920      52 -81.8375      53 -81.4385      54 -81.3232      55 -81.2637
      56 -81.5737      57 -81.1059      58 -81.4232      59 -81.6440      60 -54.9254
      61 -55.2092      62 -54.9805      63 -54.9588      64 -47.5708      65 -47.3560
      66 -46.5478      67 -47.3837      68 -47.4884
```

The point-charge model gives +2.414 eV for the images. Beyond 4.89 Å the 32 far atoms' potentials differ from the model's by +0.141 V, with a scatter of 0.311 V. So E_corr = 2.414 − (+3)(0.141) = +1.992 eV.

E_defect − E_perfect = −594.6458 − (−545.8374) = −48.808 eV.

With the second sampling of k the same atoms gave this.

```
   1 F= -.59410716E+03 E0= -.59410716E+03  d E =-.226055E-11
```

There the difference is −594.1072 − (−546.1529) = −47.954 eV. The error bar is √(0.854² + 0.934² + 0.006²), which is rounded to 1.27 eV.

Against the pure elements, with E_F = 0, E_f = −48.808 + (1.992) − (−49.055) + (−3.399) + (+3)(0.052) = −1.01 ± 1.27 eV. It becomes −1.01 − (0.02) + (0.02) = −1.00 eV when fixed by the rival phases.

##### Charge +2

VASP printed this energy after each step of the relaxation, in eV, and then these last iterations.

```
   1 F= -.58249200E+03 E0= -.58249200E+03  d E =-.109065E-07  mag=     1.0000
   1 F= -.58652353E+03 E0= -.58652353E+03  d E =-.586524E+03  mag=     1.0000
   2 F= -.59011205E+03 E0= -.59011205E+03  d E =-.590112E+03  mag=     1.0000
   3 F= -.59188526E+03 E0= -.59188526E+03  d E =-.591885E+03  mag=     1.0000
   4 F= -.59256770E+03 E0= -.59256770E+03  d E =-.592568E+03  mag=     1.0000
   5 F= -.59292876E+03 E0= -.59292876E+03  d E =-.592929E+03  mag=     1.0000
   6 F= -.59305438E+03 E0= -.59305438E+03  d E =-.593054E+03  mag=     1.0000
   7 F= -.59316427E+03 E0= -.59316427E+03  d E =-.593164E+03  mag=     1.0000
   8 F= -.59322756E+03 E0= -.59322756E+03  d E =-.593228E+03  mag=     1.0000
   9 F= -.59328018E+03 E0= -.59328018E+03  d E =-.593280E+03  mag=     1.0000
  10 F= -.59330622E+03 E0= -.59330622E+03  d E =-.593306E+03  mag=     1.0000
  11 F= -.59332018E+03 E0= -.59332018E+03  d E =-.593320E+03  mag=     1.0000
  12 F= -.59333110E+03 E0= -.59333110E+03  d E =-.593331E+03  mag=     1.0000
  13 F= -.59333774E+03 E0= -.59333774E+03  d E =-.593338E+03  mag=     1.0000
  14 F= -.59334411E+03 E0= -.59334411E+03  d E =-.593344E+03  mag=     1.0000
  15 F= -.59334878E+03 E0= -.59334878E+03  d E =-.593349E+03  mag=     1.0000
  16 F= -.59335344E+03 E0= -.59335344E+03  d E =-.593353E+03  mag=     1.0000
  17 F= -.59335802E+03 E0= -.59335802E+03  d E =-.593358E+03  mag=     1.0000
  18 F= -.59336055E+03 E0= -.59336055E+03  d E =-.593361E+03  mag=     1.0000
  19 F= -.59336319E+03 E0= -.59336319E+03  d E =-.593363E+03  mag=     1.0000
  20 F= -.59336614E+03 E0= -.59336614E+03  d E =-.593366E+03  mag=     1.0000
  21 F= -.59336889E+03 E0= -.59336889E+03  d E =-.593369E+03  mag=     1.0000
  22 F= -.59337021E+03 E0= -.59337021E+03  d E =-.593370E+03  mag=     1.0000
   1 F= -.59337258E+03 E0= -.59337258E+03  d E =-.126720E-23  mag=     1.0000

       N       E                     dE             d eps       ncg     rms          rms(c)
DAV:   1    -0.593514662850E+03   -0.59351E+03   -0.87269E+00   448   0.800E+00    0.221E+00
DAV:   2    -0.593389027638E+03    0.12564E+00   -0.34359E-01   432   0.183E+00    0.133E+00
DAV:   3    -0.593369877552E+03    0.19150E-01   -0.14653E-01   448   0.106E+00    0.523E-01
DAV:   4    -0.593372801787E+03   -0.29242E-02   -0.29407E-02   464   0.489E-01    0.252E-01
DAV:   5    -0.593372584232E+03    0.21756E-03   -0.15761E-03   472   0.137E-01    0.704E-02
DAV:   6    -0.593372583404E+03    0.82772E-06   -0.33684E-04   320   0.543E-02
   1 F= -.59337258E+03 E0= -.59337258E+03  d E =-.126720E-23  mag=     1.0000

  free  energy   TOTEN  =      -593.37258340 eV
  energy  without entropy=     -593.37258340  energy(sigma->0) =     -593.37258340
```

It started from the perfect crystal's positions, slightly shaken. In 24 steps F fell by 10.88 eV, E0 ended at −593.3726 eV, and the largest force ended at 0.091 eV/Å. The cell's moment is 1.00 μB. The relaxation and the second sampling of k took 9 min of wall time on 16 CPU cores.

Its atoms are H 1 to 47, Al 48 to 59, Cs 60 to 63 and Hg 64 to 68. These are the relaxed atoms nearest to the defect, and any others that moved far or hold much spin, with the moments that VASP found in their spheres.

| Atom | From the defect (Å) | Offset x, y, z (Å) | Moved (Å) | Moment (μB) |
|---|---|---|---|---|
| Hg64 (the defect's) | 0.00 | 0.00 0.00 0.00 | 1.56 | 0.14 |
| H34 | 2.29 | −0.02 0.14 2.28 | 0.21 | 0.02 |
| Hg66 | 2.87 | −0.02 −2.79 −0.66 | 1.56 | 0.03 |
| Al52 | 2.94 | −0.02 1.93 2.22 | 0.50 | 0.00 |
| Hg65 | 3.02 | 2.94 0.35 −0.60 | 0.41 | 0.11 |
| Hg67 | 3.02 | −2.95 0.34 −0.59 | 0.42 | 0.11 |
| H19 | 3.03 | 1.63 1.72 1.88 | 0.11 | 0.00 |
| H20 | 3.04 | −1.67 1.71 1.87 | 0.07 | 0.00 |
| H32 | 3.09 | 1.12 −2.16 1.91 | 0.09 | 0.00 |
| H31 | 3.11 | −1.18 −2.16 1.91 | 0.07 | 0.00 |
| H33 | 3.37 | 2.82 −0.42 1.80 | 0.09 | 0.00 |
| H10 | 3.41 | −2.88 −0.43 1.79 | 0.04 | 0.00 |
| Cs61 | 3.53 | −0.05 1.80 −3.03 | 0.17 | 0.00 |
| H4 | 3.57 | 2.79 −2.23 0.13 | 0.13 | 0.00 |
| H24 | 4.27 | −0.02 1.83 3.86 | 0.33 | 0.01 |
| H37 | 4.61 | −3.56 2.78 −0.92 | 0.85 | 0.00 |
| H25 | 4.74 | 3.78 2.82 −0.51 | 0.81 | 0.00 |
| H35 | 4.88 | −2.23 −4.32 −0.37 | 0.74 | 0.01 |
| H47 | 4.89 | 1.84 −4.48 −0.70 | 0.86 | 0.01 |
| Hg68 | 5.90 | 5.81 −0.94 −0.37 | 0.34 | 0.13 |

These pairs are much closer than any of their kind in the perfect crystal: Hg–Hg at 2.87 Å and Hg–Al at 2.94 Å.

VASP's levels round the last filled one were these, in eV.

```
 spin component 1
 k-point     1 :       0.2300   -0.2300    0.2500
  band No.  band energies     occupation
     84      -0.7340      1.00000
     85      -0.4281      1.00000
     86      -0.2081      1.00000
     87      -0.0896      1.00000
     88      -0.0174      1.00000
     89       0.7628      1.00000
     90       2.7812      0.00000
     91       2.9894      0.00000
     92       3.8750      0.00000
     93       4.1891      0.00000
     94       4.2244      0.00000
     95       4.3384      0.00000
 spin component 2
 k-point     1 :       0.2300   -0.2300    0.2500
  band No.  band energies     occupation
     83      -0.7214      1.00000
     84      -0.6870      1.00000
     85      -0.3496      1.00000
     86      -0.1392      1.00000
     87      -0.0723      1.00000
     88       0.0183      1.00000
     89       1.0744      0.00000
     90       2.8497      0.00000
     91       3.0936      0.00000
     92       3.9418      0.00000
     93       4.2406      0.00000
     94       4.2800      0.00000
```

The mean potential at the atoms differs from the perfect cell's so that −0.137 eV is added to each, and the perfect cell's highest filled level, 0.018 eV, is taken away. The shares are from VASP's projections on the atoms.

| Spin | Band | Level (eV) | Filling | Atoms spanned | Largest shares |
|---|---|---|---|---|---|
| up | 89 | 0.61 | 1.00 | 6.7 | Hg64 22%, Hg68 20%, Hg65 17% |
| up | 90 | 2.63 | 0.00 | 5.5 | Hg64 23%, Hg67 21%, Hg65 21% |
| up | 91 | 2.83 | 0.00 | 6.9 | Hg64 28%, Hg66 23%, Al52 8% |
| down | 88 | −0.14 | 1.00 | 15.5 | H4 13%, H27 11%, Hg65 8% |
| down | 89 | 0.92 | 0.00 | 6.3 | Hg64 22%, Hg68 21%, Hg65 18% |
| down | 90 | 2.69 | 0.00 | 5.6 | Hg64 22%, Hg65 21%, Hg67 21% |
| down | 91 | 2.94 | 0.00 | 7.4 | Hg64 26%, Hg66 23%, Al52 9% |

VASP's potentials at the atoms were these, in eV.

```
       1 -36.1829       2 -37.9454       3 -35.1977       4 -35.2590       5 -36.5163
       6 -36.5179       7 -36.4466       8 -36.4747       9 -36.4712      10 -36.4812
      11 -36.1213      12 -37.9694      13 -36.1054      14 -38.0417      15 -36.4907
      16 -35.2449      17 -36.4933      18 -36.5323      19 -36.7471      20 -36.7491
      21 -36.7397      22 -36.0204      23 -38.0310      24 -36.8869      25 -37.8870
      26 -35.5370      27 -35.2529      28 -36.5112      29 -36.5162      30 -36.4420
      31 -36.4560      32 -36.4581      33 -36.4727      34 -36.8516      35 -37.8940
      36 -36.0961      37 -38.0331      38 -36.4900      39 -35.2464      40 -35.2427
      41 -36.4906      42 -36.4726      43 -36.3239      44 -36.3164      45 -36.3872
      46 -36.0119      47 -38.0331      48 -81.2060      49 -81.1316      50 -81.5605
      51 -81.1455      52 -81.8856      53 -81.4526      54 -81.3884      55 -81.1295
      56 -81.5702      57 -81.1383      58 -81.1638      59 -81.5984      60 -55.1260
      61 -55.2082      62 -55.1085      63 -55.1685      64 -47.4849      65 -46.9570
      66 -46.7677      67 -46.9636      68 -46.6967
```

The point-charge model gives +1.073 eV for the images. Beyond 4.89 Å the 29 far atoms' potentials differ from the model's by +0.004 V, with a scatter of 0.120 V. So E_corr = 1.073 − (+2)(0.004) = +1.066 eV.

E_defect − E_perfect = −593.3726 − (−545.8374) = −47.535 eV.

With the second sampling of k the same atoms gave this.

```
   1 F= -.59355509E+03 E0= -.59355509E+03  d E =-.610871E-14  mag=     1.0000
```

There the difference is −593.5551 − (−546.1529) = −47.402 eV. The error bar is √(0.133² + 0.240² + 0.007²), which is rounded to 0.28 eV.

Against the pure elements, with E_F = 0, E_f = −47.535 + (1.066) − (−49.055) + (−3.399) + (+2)(0.052) = −0.71 ± 0.28 eV. It becomes −0.71 − (0.02) + (0.02) = −0.70 eV when fixed by the rival phases.

##### Charge +1

VASP printed this energy after each step of the relaxation, in eV, and then these last iterations.

```
   1 F= -.58225869E+03 E0= -.58225869E+03  d E =-.153022E-24
   1 F= -.58637220E+03 E0= -.58637220E+03  d E =-.586372E+03
   2 F= -.58985285E+03 E0= -.58985285E+03  d E =-.589853E+03
   3 F= -.59129794E+03 E0= -.59129794E+03  d E =-.591298E+03
   4 F= -.59202171E+03 E0= -.59202171E+03  d E =-.592022E+03
   5 F= -.59226677E+03 E0= -.59226677E+03  d E =-.592267E+03
   6 F= -.59238659E+03 E0= -.59238659E+03  d E =-.592387E+03
   7 F= -.59247545E+03 E0= -.59247545E+03  d E =-.592475E+03
   8 F= -.59251614E+03 E0= -.59251614E+03  d E =-.592516E+03
   9 F= -.59254905E+03 E0= -.59254905E+03  d E =-.592549E+03
  10 F= -.59257206E+03 E0= -.59257206E+03  d E =-.592572E+03
  11 F= -.59258484E+03 E0= -.59258484E+03  d E =-.592585E+03
  12 F= -.59259180E+03 E0= -.59259180E+03  d E =-.592592E+03
  13 F= -.59259735E+03 E0= -.59259735E+03  d E =-.592597E+03
  14 F= -.59260286E+03 E0= -.59260286E+03  d E =-.592603E+03
  15 F= -.59260580E+03 E0= -.59260580E+03  d E =-.592606E+03
  16 F= -.59260976E+03 E0= -.59260976E+03  d E =-.592610E+03
  17 F= -.59261491E+03 E0= -.59261491E+03  d E =-.592615E+03
  18 F= -.59261808E+03 E0= -.59261808E+03  d E =-.592618E+03
  19 F= -.59262117E+03 E0= -.59262117E+03  d E =-.592621E+03
  20 F= -.59262054E+03 E0= -.59262054E+03  d E =-.592621E+03
   1 F= -.59262238E+03 E0= -.59262238E+03  d E =-.145566E-14
   1 F= -.59261641E+03 E0= -.59261641E+03  d E =-.262392E-12
   1 F= -.59262348E+03 E0= -.59262348E+03  d E =-.387408E-14

       N       E                     dE             d eps       ncg     rms          rms(c)
...
DAV:   2    -0.592683832118E+03    0.71014E+00   -0.19360E+00   216   0.467E+00    0.325E+00
DAV:   3    -0.592614312711E+03    0.69519E-01   -0.63850E-01   224   0.239E+00    0.152E+00
DAV:   4    -0.592623585492E+03   -0.92728E-02   -0.12225E-01   232   0.125E+00    0.478E-01
DAV:   5    -0.592623638446E+03   -0.52954E-04   -0.92404E-03   240   0.345E-01    0.178E-01
DAV:   6    -0.592623466899E+03    0.17155E-03   -0.12287E-03   216   0.113E-01    0.673E-02
DAV:   7    -0.592623482021E+03   -0.15123E-04   -0.23122E-04   144   0.550E-02
   1 F= -.59262348E+03 E0= -.59262348E+03  d E =-.387408E-14

  free  energy   TOTEN  =      -592.62348202 eV
  energy  without entropy=     -592.62348202  energy(sigma->0) =     -592.62348202
```

It started from the perfect crystal's positions, slightly shaken. In 24 steps F fell by 10.36 eV, E0 ended at −592.6235 eV, and the largest force ended at 0.082 eV/Å. Its electrons are even in number, and this run had no unpaired spins. The relaxation and the second sampling of k took 9 min of wall time on 16 CPU cores.

Its atoms are H 1 to 47, Al 48 to 59, Cs 60 to 63 and Hg 64 to 68. These are the relaxed atoms nearest to the defect, and any others that moved far.

| Atom | From the defect (Å) | Offset x, y, z (Å) | Moved (Å) |
|---|---|---|---|
| Hg64 (the defect's) | 0.00 | 0.00 0.00 0.00 | 1.26 |
| H34 | 2.38 | 0.00 −0.16 2.38 | 0.25 |
| Al52 | 2.76 | −0.01 1.61 2.24 | 0.46 |
| Hg66 | 2.90 | −0.04 −2.81 −0.73 | 1.29 |
| H20 | 2.94 | −1.67 1.44 1.94 | 0.09 |
| H19 | 2.94 | 1.66 1.44 1.95 | 0.09 |
| Hg65 | 3.14 | 3.03 0.28 −0.77 | 0.26 |
| H2 | 3.15 | −1.35 2.79 −0.56 | 0.19 |
| Hg67 | 3.16 | −3.06 0.23 −0.76 | 0.25 |
| H14 | 3.30 | 1.51 2.85 −0.69 | 0.23 |
| H32 | 3.32 | 1.14 −2.47 1.89 | 0.06 |
| H31 | 3.33 | −1.18 −2.48 1.89 | 0.06 |
| Cs61 | 3.42 | −0.04 1.52 −3.06 | 0.25 |
| H33 | 3.44 | 2.82 −0.70 1.83 | 0.09 |
| H24 | 4.20 | −0.01 1.56 3.90 | 0.32 |
| H37 | 4.60 | −3.71 2.65 −0.67 | 0.63 |
| H25 | 4.78 | 3.95 2.68 −0.35 | 0.59 |
| H47 | 4.92 | 1.71 −4.59 −0.52 | 0.66 |
| H35 | 4.96 | −2.11 −4.48 −0.24 | 0.57 |

These pairs are much closer than any of their kind in the perfect crystal: Hg–Al at 2.76 Å and Hg–Hg at 2.90 Å.

VASP's levels round the last filled one were these, in eV.

```
 k-point     1 :       0.2300   -0.2300    0.2500
  band No.  band energies     occupation
     84      -0.8010      2.00000
     85      -0.4250      2.00000
     86      -0.1985      2.00000
     87      -0.0853      2.00000
     88      -0.0541      2.00000
     89       0.4937      2.00000
     90       2.9904      0.00000
     91       3.1536      0.00000
     92       3.8594      0.00000
     93       4.1033      0.00000
     94       4.1407      0.00000
     95       4.3635      0.00000
```

The mean potential at the atoms differs from the perfect cell's so that −0.124 eV is added to each, and the perfect cell's highest filled level, 0.018 eV, is taken away. The shares are from VASP's projections on the atoms.

| Band | Level (eV) | Filling | Atoms spanned | Largest shares |
|---|---|---|---|---|
| 89 | 0.35 | 1.00 | 7.2 | Hg64 24%, Hg68 17%, Hg67 16% |
| 90 | 2.85 | 0.00 | 6.7 | Hg64 28%, Hg66 23%, Al52 10% |
| 91 | 3.01 | 0.00 | 6.5 | Hg64 23%, Hg65 20%, Hg67 20% |

VASP's potentials at the atoms were these, in eV.

```
       1 -36.1891       2 -38.0876       3 -35.3003       4 -35.1802       5 -36.5692
       6 -36.5666       7 -36.4792       8 -36.4864       9 -36.4953      10 -36.4582
      11 -36.0803      12 -38.0756      13 -36.1569      14 -38.1510      15 -36.5818
      16 -35.3301      17 -36.5852      18 -36.4544      19 -36.7742      20 -36.7737
      21 -36.7048      22 -36.0845      23 -38.1498      24 -36.6863      25 -37.9051
      26 -35.6087      27 -35.2312      28 -36.5183      29 -36.5261      30 -36.4635
      31 -36.4861      32 -36.4789      33 -36.4192      34 -36.7136      35 -37.9163
      36 -36.1635      37 -38.0675      38 -36.5769      39 -35.2045      40 -35.3466
      41 -36.5884      42 -36.4869      43 -36.3534      44 -36.3482      45 -36.2784
      46 -36.0686      47 -38.0597      48 -81.2489      49 -81.1738      50 -81.5886
      51 -81.2176      52 -81.8495      53 -81.5181      54 -81.3500      55 -81.1837
      56 -81.6002      57 -81.2186      58 -81.1754      59 -81.6320      60 -55.2603
      61 -55.2722      62 -55.2463      63 -55.3230      64 -47.1624      65 -46.6034
      66 -46.7856      67 -46.6316      68 -46.2574
```

The point-charge model gives +0.268 eV for the images. Beyond 4.89 Å the 32 far atoms' potentials differ from the model's by −0.077 V, with a scatter of 0.106 V. So E_corr = 0.268 − (+1)(−0.077) = +0.345 eV.

E_defect − E_perfect = −592.6235 − (−545.8374) = −46.786 eV.

With the second sampling of k the same atoms gave this.

```
   1 F= -.59297711E+03 E0= -.59297711E+03  d E =-.615058E-25
```

There the difference is −592.9771 − (−546.1529) = −46.824 eV. The error bar is √(0.038² + 0.106² + 0.002²), which is rounded to 0.11 eV.

Against the pure elements, with E_F = 0, E_f = −46.786 + (0.345) − (−49.055) + (−3.399) + (+1)(0.052) = −0.73 ± 0.11 eV. It becomes −0.73 − (0.02) + (0.02) = −0.73 eV when fixed by the rival phases.

##### Charge 0

VASP printed this energy after each step of the relaxation, in eV, and then these last iterations.

```
   1 F= -.58950646E+03 E0= -.58950646E+03  d E =-.145988E-12  mag=     1.0000
   1 F= -.58967616E+03 E0= -.58967616E+03  d E =-.589676E+03  mag=     1.0000
   2 F= -.58983484E+03 E0= -.58983484E+03  d E =-.589835E+03  mag=     1.0000
   3 F= -.58985325E+03 E0= -.58985325E+03  d E =-.589853E+03  mag=     1.0000
   4 F= -.58988499E+03 E0= -.58988499E+03  d E =-.589885E+03  mag=     1.0000
   5 F= -.58989189E+03 E0= -.58989189E+03  d E =-.589892E+03  mag=     1.0000
   6 F= -.58989947E+03 E0= -.58989947E+03  d E =-.589899E+03  mag=     1.0000
   7 F= -.58990385E+03 E0= -.58990385E+03  d E =-.589904E+03  mag=     1.0000
   8 F= -.58990604E+03 E0= -.58990604E+03  d E =-.589906E+03  mag=     1.0000
   9 F= -.58990821E+03 E0= -.58990821E+03  d E =-.589908E+03  mag=     1.0000
  10 F= -.58990940E+03 E0= -.58990940E+03  d E =-.589909E+03  mag=     1.0000
  11 F= -.58991173E+03 E0= -.58991173E+03  d E =-.589912E+03  mag=     1.0000
  12 F= -.58983460E+03 E0= -.58983460E+03  d E =-.589835E+03  mag=     1.0000
  13 F= -.58991248E+03 E0= -.58991248E+03  d E =-.589912E+03  mag=     1.0000
  14 F= -.58991367E+03 E0= -.58991367E+03  d E =-.589914E+03  mag=     1.0000
  15 F= -.58991325E+03 E0= -.58991325E+03  d E =-.589913E+03  mag=     1.0000
  16 F= -.58991531E+03 E0= -.58991531E+03  d E =-.589915E+03  mag=     1.0000
  17 F= -.58991580E+03 E0= -.58991580E+03  d E =-.589916E+03  mag=     1.0000
  18 F= -.58991572E+03 E0= -.58991572E+03  d E =-.589916E+03  mag=     1.0000
   1 F= -.58991660E+03 E0= -.58991660E+03  d E =-.148169E-11  mag=     1.0000

       N       E                     dE             d eps       ncg     rms          rms(c)
DAV:   1    -0.589975739005E+03   -0.58998E+03   -0.41903E+00   416   0.555E+00    0.146E+00
DAV:   2    -0.589922301106E+03    0.53438E-01   -0.15157E-01   416   0.115E+00    0.892E-01
DAV:   3    -0.589915854444E+03    0.64467E-02   -0.46534E-02   432   0.625E-01    0.375E-01
DAV:   4    -0.589916637785E+03   -0.78334E-03   -0.10002E-02   464   0.296E-01    0.132E-01
DAV:   5    -0.589916604082E+03    0.33703E-04   -0.77041E-04   336   0.787E-02
   1 F= -.58991660E+03 E0= -.58991660E+03  d E =-.148169E-11  mag=     1.0000

  free  energy   TOTEN  =      -589.91660408 eV
  energy  without entropy=     -589.91660408  energy(sigma->0) =     -589.91660408
```

It started from PET-MAD's structure, slightly shaken. In 20 steps F fell by 0.41 eV, E0 ended at −589.9166 eV, and the largest force ended at 0.077 eV/Å. The cell's moment is 1.00 μB. The relaxation and the second sampling of k took 11 min of wall time on 16 CPU cores.

Its atoms are H 1 to 47, Al 48 to 59, Cs 60 to 63 and Hg 64 to 68. These are the relaxed atoms nearest to the defect, and any others that moved far or hold much spin, with the moments that VASP found in their spheres.

| Atom | From the defect (Å) | Offset x, y, z (Å) | Moved (Å) | Moment (μB) |
|---|---|---|---|---|
| Hg64 (the defect's) | 0.00 | 0.00 0.00 0.00 | 1.42 | 0.08 |
| H34 | 2.39 | −0.05 −0.10 2.39 | 0.15 | 0.00 |
| Al52 | 2.67 | −0.05 1.67 2.09 | 0.22 | 0.07 |
| Hg66 | 2.90 | −0.08 −2.75 −0.92 | 1.45 | 0.07 |
| Hg65 | 3.05 | 2.92 0.40 −0.76 | 0.28 | 0.01 |
| Hg67 | 3.06 | −2.96 0.37 −0.71 | 0.25 | 0.01 |
| H19 | 3.08 | 1.68 1.58 2.05 | 0.07 | 0.01 |
| H20 | 3.14 | −1.77 1.58 2.05 | 0.07 | 0.01 |
| H32 | 3.26 | 1.11 −2.37 1.94 | 0.05 | 0.00 |
| H31 | 3.30 | −1.22 −2.37 1.95 | 0.05 | 0.00 |
| H2 | 3.32 | −1.37 2.98 −0.51 | 0.16 | 0.00 |
| Cs61 | 3.39 | −0.07 1.62 −2.98 | 0.22 | 0.00 |
| H33 | 3.44 | 2.80 −0.58 1.91 | 0.06 | 0.00 |
| H14 | 3.44 | 1.44 3.06 −0.66 | 0.19 | 0.00 |
| H12 | 3.99 | −1.30 3.73 −0.51 | 0.42 | 0.00 |
| H25 | 4.57 | 3.66 2.73 −0.21 | 0.86 | 0.01 |
| H37 | 4.61 | −3.64 2.78 −0.47 | 0.75 | 0.01 |
| H47 | 4.83 | 1.67 −4.51 −0.40 | 0.71 | 0.00 |
| H35 | 4.85 | −2.03 −4.40 −0.14 | 0.54 | 0.00 |

These pairs are much closer than any of their kind in the perfect crystal: Hg–Al at 2.67 Å and Hg–Hg at 2.90 Å.

VASP's levels round the last filled one were these, in eV.

```
 spin component 1
 k-point     1 :       0.2300   -0.2300    0.2500
  band No.  band energies     occupation
     85      -0.4867      1.00000
     86      -0.2283      1.00000
     87      -0.1285      1.00000
     88      -0.1146      1.00000
     89       0.4673      1.00000
     90       2.4650      1.00000
     91       3.0980      0.00000
     92       3.8051      0.00000
     93       3.9779      0.00000
     94       4.0684      0.00000
     95       4.2729      0.00000
     96       4.3251      0.00000
 spin component 2
 k-point     1 :       0.2300   -0.2300    0.2500
  band No.  band energies     occupation
     84      -0.7861      1.00000
     85      -0.4435      1.00000
     86      -0.2005      1.00000
     87      -0.1185      1.00000
     88      -0.0871      1.00000
     89       0.5874      1.00000
     90       3.1120      0.00000
     91       3.1580      0.00000
     92       3.8700      0.00000
     93       4.0169      0.00000
     94       4.1339      0.00000
     95       4.3471      0.00000
```

The mean potential at the atoms differs from the perfect cell's so that −0.117 eV is added to each, and the perfect cell's highest filled level, 0.018 eV, is taken away. The shares are from VASP's projections on the atoms.

| Spin | Band | Level (eV) | Filling | Atoms spanned | Largest shares |
|---|---|---|---|---|---|
| up | 89 | 0.33 | 1.00 | 7.8 | Hg64 24%, Hg65 15%, Hg67 15% |
| up | 90 | 2.33 | 1.00 | 6.5 | Hg64 28%, Hg66 23%, Al52 13% |
| up | 91 | 2.96 | 0.00 | 6.5 | Hg64 22%, Hg67 20%, Hg65 20% |
| down | 89 | 0.45 | 1.00 | 7 | Hg64 28%, Hg65 14%, Hg67 14% |
| down | 90 | 2.98 | 0.00 | 8.5 | Hg64 24%, Hg66 20%, Al52 10% |
| down | 91 | 3.02 | 0.00 | 7.1 | Hg64 22%, Hg67 19%, Hg65 18% |

E_defect − E_perfect = −589.9166 − (−545.8374) = −44.079 eV.

With the second sampling of k the same atoms gave this.

```
   1 F= -.59035873E+03 E0= -.59035873E+03  d E =-.155143E-32  mag=     1.0000
```

There the difference is −590.3587 − (−546.1529) = −44.206 eV. The error bar is √(0.127² + 0.002²), which is rounded to 0.13 eV.

Against the pure elements, with E_F = 0, E_f = −44.079 − (−49.055) + (−3.399) = 1.58 ± 0.13 eV. It becomes 1.58 − (0.02) + (0.02) = 1.58 eV when fixed by the rival phases.

##### Charge −1

VASP printed this energy after each step of the relaxation, in eV, and then these last iterations.

```
   1 F= -.57633394E+03 E0= -.57633394E+03  d E =-.850152E-18
   1 F= -.58081844E+03 E0= -.58081844E+03  d E =-.580818E+03
   2 F= -.58415850E+03 E0= -.58415850E+03  d E =-.584159E+03
   3 F= -.58557392E+03 E0= -.58557392E+03  d E =-.585574E+03
   4 F= -.58610184E+03 E0= -.58610184E+03  d E =-.586102E+03
   5 F= -.58646125E+03 E0= -.58646125E+03  d E =-.586461E+03
   6 F= -.58665666E+03 E0= -.58665666E+03  d E =-.586657E+03
   7 F= -.58681239E+03 E0= -.58681239E+03  d E =-.586812E+03
   8 F= -.58691825E+03 E0= -.58691825E+03  d E =-.586918E+03
   9 F= -.58696452E+03 E0= -.58696452E+03  d E =-.586965E+03
  10 F= -.58699292E+03 E0= -.58699292E+03  d E =-.586993E+03
  11 F= -.58701164E+03 E0= -.58701164E+03  d E =-.587012E+03
  12 F= -.58702690E+03 E0= -.58702690E+03  d E =-.587027E+03
  13 F= -.58703833E+03 E0= -.58703833E+03  d E =-.587038E+03
  14 F= -.58705396E+03 E0= -.58705396E+03  d E =-.587054E+03
  15 F= -.58707194E+03 E0= -.58707194E+03  d E =-.587072E+03
  16 F= -.58707994E+03 E0= -.58707994E+03  d E =-.587080E+03
  17 F= -.58708686E+03 E0= -.58708686E+03  d E =-.587087E+03
  18 F= -.58709097E+03 E0= -.58709097E+03  d E =-.587091E+03
  19 F= -.58709300E+03 E0= -.58709300E+03  d E =-.587093E+03
   1 F= -.58709486E+03 E0= -.58709486E+03  d E =-.377743E-14

       N       E                     dE             d eps       ncg     rms          rms(c)
DAV:   1    -0.587247706116E+03   -0.58725E+03   -0.60460E+00   232   0.701E+00    0.185E+00
DAV:   2    -0.587122006054E+03    0.12570E+00   -0.35614E-01   216   0.187E+00    0.105E+00
DAV:   3    -0.587092458446E+03    0.29548E-01   -0.17187E-01   232   0.122E+00    0.431E-01
DAV:   4    -0.587095075417E+03   -0.26170E-02   -0.38594E-02   232   0.580E-01    0.225E-01
DAV:   5    -0.587094921359E+03    0.15406E-03   -0.16359E-03   232   0.131E-01    0.904E-02
DAV:   6    -0.587094859477E+03    0.61883E-04   -0.33752E-04   168   0.580E-02
   1 F= -.58709486E+03 E0= -.58709486E+03  d E =-.377743E-14

  free  energy   TOTEN  =      -587.09485948 eV
  energy  without entropy=     -587.09485948  energy(sigma->0) =     -587.09485948
```

It started from the perfect crystal's positions, slightly shaken. In 21 steps F fell by 10.76 eV, E0 ended at −587.0949 eV, and the largest force ended at 0.167 eV/Å. Its electrons are even in number, and this run had no unpaired spins. The relaxation and the second sampling of k took 9 min of wall time on 16 CPU cores.

Its atoms are H 1 to 47, Al 48 to 59, Cs 60 to 63 and Hg 64 to 68. These are the relaxed atoms nearest to the defect, and any others that moved far.

| Atom | From the defect (Å) | Offset x, y, z (Å) | Moved (Å) |
|---|---|---|---|
| Hg64 (the defect's) | 0.00 | 0.00 0.00 0.00 | 1.54 |
| H34 | 2.54 | 0.64 −0.13 2.46 | 0.17 |
| Al52 | 2.66 | 0.65 1.62 2.01 | 0.16 |
| H20 | 2.84 | −1.16 1.55 2.08 | 0.10 |
| Hg66 | 2.94 | 0.67 −2.79 −0.64 | 1.47 |
| Hg67 | 2.94 | −2.86 0.03 −0.67 | 0.74 |
| H2 | 2.99 | −0.54 2.93 −0.19 | 0.43 |
| H10 | 3.13 | −2.36 −0.60 1.97 | 0.08 |
| Hg65 | 3.14 | 3.04 0.62 −0.48 | 0.33 |
| H31 | 3.23 | −0.68 −2.36 2.09 | 0.03 |
| Cs61 | 3.31 | 0.42 1.66 −2.83 | 0.21 |
| H27 | 3.46 | −2.43 −2.43 0.36 | 0.06 |
| H32 | 3.55 | 1.67 −2.31 2.12 | 0.06 |
| H19 | 3.65 | 2.35 1.64 2.26 | 0.21 |
| H12 | 3.74 | −0.79 3.65 −0.30 | 0.41 |
| H37 | 3.95 | −2.94 2.57 −0.63 | 1.00 |
| H23 | 4.34 | 1.62 3.96 −0.74 | 0.31 |
| H35 | 4.61 | −1.67 −4.30 −0.03 | 0.61 |
| H47 | 4.67 | −3.36 3.19 −0.55 | 0.99 |
| H25 | 5.21 | −1.44 −5.01 −0.15 | 0.63 |

These pairs are much closer than any of their kind in the perfect crystal: Hg–Al at 2.66 Å, Hg–Hg at 2.94 Å and Hg–Hg at 2.94 Å.

VASP's levels round the last filled one were these, in eV.

```
 k-point     1 :       0.2300   -0.2300    0.2500
  band No.  band energies     occupation
     85      -0.4201      2.00000
     86      -0.2753      2.00000
     87      -0.2042      2.00000
     88      -0.1012      2.00000
     89       0.7999      2.00000
     90       2.5253      2.00000
     91       3.2750      0.00000
     92       3.8508      0.00000
     93       4.0106      0.00000
     94       4.1170      0.00000
     95       4.2852      0.00000
     96       4.4623      0.00000
```

The mean potential at the atoms differs from the perfect cell's so that −0.090 eV is added to each, and the perfect cell's highest filled level, 0.018 eV, is taken away. The shares are from VASP's projections on the atoms.

| Band | Level (eV) | Filling | Atoms spanned | Largest shares |
|---|---|---|---|---|
| 89 | 0.69 | 1.00 | 6.5 | Hg64 23%, Hg67 21%, Hg68 19% |
| 90 | 2.42 | 1.00 | 9.1 | Hg64 24%, Al52 14%, Hg66 12% |
| 91 | 3.17 | 0.00 | 8.1 | Hg64 21%, Hg65 15%, Hg67 15% |

VASP's potentials at the atoms were these, in eV.

```
       1 -36.2977       2 -37.9301       3 -35.4830       4 -35.2854       5 -36.7936
       6 -36.7102       7 -36.6214       8 -36.5753       9 -36.5637      10 -36.5934
      11 -36.2619      12 -37.8662      13 -36.3121      14 -38.1889      15 -36.7336
      16 -35.5725      17 -36.7402      18 -36.4312      19 -36.6519      20 -36.3781
      21 -36.4383      22 -36.2810      23 -38.1733      24 -36.2263      25 -37.9914
      26 -35.5622      27 -35.3401      28 -36.5753      29 -36.6020      30 -36.5593
      31 -36.6098      32 -36.6099      33 -36.4843      34 -36.3941      35 -38.0147
      36 -36.3040      37 -37.8396      38 -36.6782      39 -35.2391      40 -35.5307
      41 -36.6859      42 -36.5524      43 -36.4706      44 -36.4934      45 -36.3738
      46 -36.2671      47 -37.8688      48 -81.3729      49 -81.3165      50 -81.5787
      51 -81.3847      52 -81.3332      53 -81.6360      54 -81.3186      55 -81.2854
      56 -81.5727      57 -81.3935      58 -81.2623      59 -81.6269      60 -55.4663
      61 -55.4637      62 -55.3960      63 -55.4147      64 -46.5815      65 -46.4699
      66 -46.4547      67 -46.4764      68 -46.2456
```

The point-charge model gives +0.268 eV for the images. Beyond 4.89 Å the 32 far atoms' potentials differ from the model's by −0.152 V, with a scatter of 0.072 V. So E_corr = 0.268 − (−1)(−0.152) = +0.117 eV.

E_defect − E_perfect = −587.0949 − (−545.8374) = −41.257 eV.

With the second sampling of k the same atoms gave this.

```
   1 F= -.58740781E+03 E0= -.58740781E+03  d E =-.131227E-26
```

There the difference is −587.4078 − (−546.1529) = −41.255 eV. The error bar is √(0.003² + 0.072² + 0.008²), which is rounded to 0.07 eV.

Against the pure elements, with E_F = 0, E_f = −41.257 + (0.117) − (−49.055) + (−3.399) + (−1)(0.052) = 4.46 ± 0.07 eV. It becomes 4.46 − (0.02) + (0.02) = 4.47 eV when fixed by the rival phases.

##### Its transition levels

Its lowest states cross where E_F = (−0.73 − (−1.01))/2 = 0.14 eV, from +3 to +1, E_F = (1.58 − (−0.73))/1 = 2.31 eV, from +1 to 0 and E_F = (4.46 − (1.58))/1 = 2.89 eV, from 0 to −1.

#### The H vacancy, on site H16

##### Charge +1

VASP printed this energy after each step of the relaxation, in eV, and then these last iterations.

```
   1 F= -.54305937E+03 E0= -.54305937E+03  d E =-.395426E-27
   1 F= -.54374967E+03 E0= -.54374967E+03  d E =-.543750E+03
   2 F= -.54379909E+03 E0= -.54379909E+03  d E =-.543799E+03
   3 F= -.54390743E+03 E0= -.54390743E+03  d E =-.543907E+03
   4 F= -.54391750E+03 E0= -.54391750E+03  d E =-.543918E+03
   5 F= -.54392953E+03 E0= -.54392953E+03  d E =-.543930E+03
   6 F= -.54393308E+03 E0= -.54393308E+03  d E =-.543933E+03
   7 F= -.54393617E+03 E0= -.54393617E+03  d E =-.543936E+03
   8 F= -.54393754E+03 E0= -.54393754E+03  d E =-.543938E+03
   9 F= -.54393865E+03 E0= -.54393865E+03  d E =-.543939E+03
  10 F= -.54393981E+03 E0= -.54393981E+03  d E =-.543940E+03
  11 F= -.54394062E+03 E0= -.54394062E+03  d E =-.543941E+03
  12 F= -.54393960E+03 E0= -.54393960E+03  d E =-.543940E+03
  13 F= -.54394076E+03 E0= -.54394076E+03  d E =-.543941E+03
  14 F= -.54393995E+03 E0= -.54393995E+03  d E =-.543940E+03
   1 F= -.54394269E+03 E0= -.54394269E+03  d E =-.385445E-23

       N       E                     dE             d eps       ncg     rms          rms(c)
DAV:   1    -0.544070013292E+03   -0.54407E+03   -0.77179E+00   200   0.760E+00    0.207E+00
DAV:   2    -0.543953344300E+03    0.11667E+00   -0.33270E-01   200   0.189E+00    0.122E+00
DAV:   3    -0.543940614087E+03    0.12730E-01   -0.10881E-01   208   0.106E+00    0.545E-01
DAV:   4    -0.543942739799E+03   -0.21257E-02   -0.22180E-02   216   0.477E-01    0.194E-01
DAV:   5    -0.543942687788E+03    0.52011E-04   -0.10093E-03   200   0.116E-01
   1 F= -.54394269E+03 E0= -.54394269E+03  d E =-.385445E-23

  free  energy   TOTEN  =      -543.94268779 eV
  energy  without entropy=     -543.94268779  energy(sigma->0) =     -543.94268779
```

At this charge every ion could keep its nominal one. It started from the perfect crystal's positions, slightly shaken. In 16 steps F fell by 0.88 eV, E0 ended at −543.9427 eV, and the largest force ended at 0.193 eV/Å. Its electrons are even in number, and this run had no unpaired spins. The relaxation and the second sampling of k took 10 min of wall time on 16 CPU cores.

Its atoms are H 1 to 47, Al 48 to 59, Cs 60 to 63 and Hg 64 to 67. These are the relaxed atoms nearest to the defect, and any others that moved far.

| Atom | From the defect (Å) | Offset x, y, z (Å) | Moved (Å) |
|---|---|---|---|
| Al52 | 2.07 | 0.02 0.32 2.05 | 0.45 |
| H20 | 2.33 | −1.63 0.13 1.67 | 0.11 |
| H19 | 2.37 | 1.66 0.15 1.68 | 0.10 |
| H2 | 2.39 | −1.50 1.68 −0.78 | 0.15 |
| H21 | 2.48 | 0.01 1.92 1.57 | 0.02 |
| H14 | 2.51 | 1.64 1.71 −0.83 | 0.13 |
| H34 | 2.52 | 0.02 −1.43 2.07 | 0.15 |
| H23 | 2.70 | 1.18 2.31 −0.77 | 0.15 |
| Hg65 | 2.77 | −0.01 −2.70 −0.62 | 0.11 |
| H12 | 2.95 | −1.59 2.42 −0.61 | 0.04 |
| Cs61 | 3.10 | −0.01 0.19 −3.09 | 0.07 |
| Hg64 | 3.14 | 2.91 −0.84 −0.83 | 0.03 |
| Hg66 | 3.16 | −2.94 −0.83 −0.84 | 0.01 |
| H24 | 3.69 | 0.01 0.24 3.69 | 0.29 |

VASP's levels round the last filled one were these, in eV.

```
 k-point     1 :       0.2300   -0.2300    0.2500
  band No.  band energies     occupation
     78      -0.9511      2.00000
     79      -0.6895      2.00000
     80      -0.4283      2.00000
     81      -0.3045      2.00000
     82      -0.1780      2.00000
     83       0.0263      2.00000
     84       3.0997      0.00000
     85       3.3833      0.00000
     86       3.8584      0.00000
     87       3.9207      0.00000
     88       4.0076      0.00000
     89       4.1361      0.00000
```

The mean potential at the atoms differs from the perfect cell's so that +0.039 eV is added to each, and the perfect cell's highest filled level, 0.018 eV, is taken away. The shares are from VASP's projections on the atoms.

| Band | Level (eV) | Filling | Atoms spanned | Largest shares |
|---|---|---|---|---|
| 83 | 0.05 | 1.00 | 8.8 | Hg65 21%, Hg67 17%, Hg64 14% |
| 84 | 3.12 | 0.00 | 15.2 | Hg65 17%, Al52 10%, Hg67 8% |

VASP's potentials at the atoms were these, in eV.

```
       1 -36.3422       2 -38.2535       3 -35.5046       4 -35.2808       5 -36.7416
       6 -36.7373       7 -36.6338       8 -36.6161       9 -36.6155      10 -36.5858
      11 -36.3102      12 -38.2526      13 -36.3047      14 -38.3754      15 -36.6929
      16 -35.4881      17 -36.7050      18 -36.7394      19 -36.9620      20 -36.9530
      21 -36.8916      22 -36.2105      23 -38.3425      24 -37.0378      25 -38.0758
      26 -35.6961      27 -35.2875      28 -36.7519      29 -36.7506      30 -36.6321
      31 -36.5861      32 -36.5867      33 -36.5885      34 -36.6153      35 -38.0967
      36 -36.3050      37 -38.2483      38 -36.7319      39 -35.3875      40 -35.4839
      41 -36.7325      42 -36.6637      43 -36.5829      44 -36.5846      45 -36.5250
      46 -36.2108      47 -38.2462      48 -81.4246      49 -81.2908      50 -81.8054
      51 -81.3970      52 -82.0254      53 -81.6694      54 -81.5841      55 -81.2890
      56 -81.8103      57 -81.3923      58 -81.3609      59 -81.7686      60 -55.4825
      61 -55.5962      62 -55.4615      63 -55.5297      64 -46.6896      65 -46.6201
      66 -46.7027      67 -46.4297
```

The point-charge model gives +0.268 eV for the images. Beyond 4.89 Å the 28 far atoms' potentials differ from the model's by +0.078 V, with a scatter of 0.106 V. So E_corr = 0.268 − (+1)(0.078) = +0.190 eV.

E_defect − E_perfect = −543.9427 − (−545.8374) = 1.895 eV.

With the second sampling of k the same atoms gave this.

```
   1 F= -.54425352E+03 E0= -.54425352E+03  d E =-.429038E-29
```

There the difference is −544.2535 − (−546.1529) = 1.899 eV. The error bar is √(0.005² + 0.106² + 0.006²), which is rounded to 0.11 eV.

Against the pure elements, with E_F = 0, E_f = 1.895 + (0.190) + (−3.399) + (+1)(0.052) = −1.26 ± 0.11 eV. It becomes −1.26 + (0.02) = −1.24 eV when fixed by the rival phases.

##### Charge 0

VASP printed this energy after each step of the relaxation, in eV, and then these last iterations.

```
   1 F= -.54097268E+03 E0= -.54097268E+03  d E =-.936260E-15  mag=     0.9999
   1 F= -.54118010E+03 E0= -.54118010E+03  d E =-.541180E+03  mag=     1.0000
   2 F= -.54130526E+03 E0= -.54130526E+03  d E =-.541305E+03  mag=     1.0000
   3 F= -.54132177E+03 E0= -.54132177E+03  d E =-.541322E+03  mag=     1.0000
   4 F= -.54134958E+03 E0= -.54134958E+03  d E =-.541350E+03  mag=     1.0000
   5 F= -.54135487E+03 E0= -.54135487E+03  d E =-.541355E+03  mag=     1.0000
   6 F= -.54136007E+03 E0= -.54136007E+03  d E =-.541360E+03  mag=     1.0000
   7 F= -.54136337E+03 E0= -.54136337E+03  d E =-.541363E+03  mag=     1.0000
   8 F= -.54136525E+03 E0= -.54136525E+03  d E =-.541365E+03  mag=     1.0000
   9 F= -.54136535E+03 E0= -.54136535E+03  d E =-.541365E+03  mag=     1.0000
  10 F= -.54136495E+03 E0= -.54136495E+03  d E =-.541365E+03  mag=     1.0000
  11 F= -.54136582E+03 E0= -.54136582E+03  d E =-.541366E+03  mag=     1.0000
  12 F= -.54136736E+03 E0= -.54136736E+03  d E =-.541367E+03  mag=     1.0000
  13 F= -.54136796E+03 E0= -.54136796E+03  d E =-.541368E+03  mag=     1.0000
  14 F= -.54135019E+03 E0= -.54135019E+03  d E =-.541350E+03  mag=     1.0000
   1 F= -.54135026E+03 E0= -.54135026E+03  d E =-.213854E-22  mag=     1.0000
   1 F= -.54136796E+03 E0= -.54136796E+03  d E =-.135720E-23  mag=     1.0000

       N       E                     dE             d eps       ncg     rms          rms(c)
...
DAV:   3    -0.541263753120E+03    0.59466E+00   -0.40686E+00   400   0.665E+00    0.880E+00
DAV:   4    -0.541357983386E+03   -0.94230E-01   -0.61791E-01   432   0.327E+00    0.120E+00
DAV:   5    -0.541368855074E+03   -0.10872E-01   -0.11144E-01   432   0.122E+00    0.519E-01
DAV:   6    -0.541368181145E+03    0.67393E-03   -0.32240E-03   432   0.216E-01    0.342E-01
DAV:   7    -0.541367919780E+03    0.26137E-03   -0.27567E-03   416   0.185E-01    0.625E-02
DAV:   8    -0.541367960426E+03   -0.40646E-04   -0.47020E-04   400   0.843E-02
   1 F= -.54136796E+03 E0= -.54136796E+03  d E =-.135720E-23  mag=     1.0000

  free  energy   TOTEN  =      -541.36796043 eV
  energy  without entropy=     -541.36796043  energy(sigma->0) =     -541.36796043
```

It has 1 electron more than the nominal charges would give. It started from PET-MAD's structure, slightly shaken. In 17 steps F fell by 0.40 eV, E0 ended at −541.3680 eV, and the largest force ended at 0.043 eV/Å. The cell's moment is 1.00 μB. The relaxation and the second sampling of k took 9 min of wall time on 16 CPU cores.

Its atoms are H 1 to 47, Al 48 to 59, Cs 60 to 63 and Hg 64 to 67. These are the relaxed atoms nearest to the defect, and any others that moved far or hold much spin, with the moments that VASP found in their spheres.

| Atom | From the defect (Å) | Offset x, y, z (Å) | Moved (Å) | Moment (μB) |
|---|---|---|---|---|
| Al52 | 1.69 | 0.02 0.16 1.68 | 0.06 | 0.10 |
| H20 | 2.41 | −1.71 0.09 1.69 | 0.07 | 0.01 |
| H21 | 2.45 | 0.01 1.89 1.55 | 0.06 | 0.01 |
| H19 | 2.45 | 1.75 0.12 1.72 | 0.03 | 0.01 |
| Hg65 | 2.46 | −0.04 −2.40 −0.56 | 0.41 | 0.03 |
| H2 | 2.50 | −1.55 1.74 −0.89 | 0.25 | 0.00 |
| H14 | 2.56 | 1.56 1.81 −0.90 | 0.08 | 0.00 |
| H34 | 2.56 | 0.03 −1.57 2.02 | 0.05 | 0.01 |
| H23 | 2.84 | 1.15 2.44 −0.90 | 0.09 | 0.00 |
| H12 | 2.90 | −1.35 2.46 −0.75 | 0.31 | 0.00 |
| Hg64 | 3.00 | 2.79 −0.73 −0.81 | 0.12 | 0.01 |
| Hg66 | 3.10 | −2.89 −0.71 −0.84 | 0.11 | 0.01 |
| Cs61 | 3.11 | −0.01 0.19 −3.10 | 0.09 | 0.01 |
| H24 | 3.43 | 0.00 0.22 3.42 | 0.03 | 0.00 |

VASP's levels round the last filled one were these, in eV.

```
 spin component 1
 k-point     1 :       0.2300   -0.2300    0.2500
  band No.  band energies     occupation
     79      -0.6844      1.00000
     80      -0.4541      1.00000
     81      -0.3494      1.00000
     82      -0.2271      1.00000
     83       0.0378      1.00000
     84       2.0994      1.00000
     85       3.3160      0.00000
     86       3.7310      0.00000
     87       3.8127      0.00000
     88       3.9452      0.00000
     89       4.0366      0.00000
     90       4.3001      0.00000
 spin component 2
 k-point     1 :       0.2300   -0.2300    0.2500
  band No.  band energies     occupation
     78      -0.9203      1.00000
     79      -0.6384      1.00000
     80      -0.4304      1.00000
     81      -0.3355      1.00000
     82      -0.2199      1.00000
     83       0.0937      1.00000
     84       3.0357      0.00000
     85       3.3628      0.00000
     86       3.7587      0.00000
     87       3.8495      0.00000
     88       4.0209      0.00000
     89       4.1496      0.00000
```

The mean potential at the atoms differs from the perfect cell's so that +0.027 eV is added to each, and the perfect cell's highest filled level, 0.018 eV, is taken away. The shares are from VASP's projections on the atoms.

| Spin | Band | Level (eV) | Filling | Atoms spanned | Largest shares |
|---|---|---|---|---|---|
| up | 84 | 2.11 | 1.00 | 9.9 | Al52 25%, Hg65 16%, Hg64 5% |
| up | 85 | 3.32 | 0.00 | 6.3 | Hg65 22%, Hg66 21%, Hg64 19% |
| down | 83 | 0.10 | 1.00 | 7.9 | Hg65 28%, Hg64 14%, Hg66 13% |
| down | 84 | 3.04 | 0.00 | 13.7 | Hg65 17%, Al52 15%, Hg64 8% |

E_defect − E_perfect = −541.3680 − (−545.8374) = 4.469 eV.

With the second sampling of k the same atoms gave this.

```
   1 F= -.54168981E+03 E0= -.54168981E+03  d E =-.112583E-11  mag=     0.9999
```

There the difference is −541.6898 − (−546.1529) = 4.463 eV. The error bar is √(0.006² + 0.005²), which is rounded to 0.01 eV.

Against the pure elements, with E_F = 0, E_f = 4.469 + (−3.399) = 1.07 ± 0.01 eV. It becomes 1.07 + (0.02) = 1.09 eV when fixed by the rival phases.

##### Charge −1

VASP printed this energy after each step of the relaxation, in eV, and then these last iterations.

```
   1 F= -.53836117E+03 E0= -.53836117E+03  d E =-.325186E-12
   1 F= -.53857268E+03 E0= -.53857268E+03  d E =-.538573E+03
   2 F= -.53863899E+03 E0= -.53863899E+03  d E =-.538639E+03
   3 F= -.53868396E+03 E0= -.53868396E+03  d E =-.538684E+03
   4 F= -.53870728E+03 E0= -.53870728E+03  d E =-.538707E+03
   5 F= -.53872440E+03 E0= -.53872440E+03  d E =-.538724E+03
   6 F= -.53873339E+03 E0= -.53873339E+03  d E =-.538733E+03
   7 F= -.53873705E+03 E0= -.53873705E+03  d E =-.538737E+03
   8 F= -.53874037E+03 E0= -.53874037E+03  d E =-.538740E+03
   9 F= -.53874230E+03 E0= -.53874230E+03  d E =-.538742E+03
  10 F= -.53874421E+03 E0= -.53874421E+03  d E =-.538744E+03
  11 F= -.53874559E+03 E0= -.53874559E+03  d E =-.538746E+03
  12 F= -.53874771E+03 E0= -.53874771E+03  d E =-.538748E+03
  13 F= -.53873713E+03 E0= -.53873713E+03  d E =-.538737E+03
  14 F= -.53874899E+03 E0= -.53874899E+03  d E =-.538749E+03
  15 F= -.53874987E+03 E0= -.53874987E+03  d E =-.538750E+03
  16 F= -.53875366E+03 E0= -.53875366E+03  d E =-.538754E+03
  17 F= -.53875494E+03 E0= -.53875494E+03  d E =-.538755E+03
  18 F= -.53875644E+03 E0= -.53875644E+03  d E =-.538756E+03
   1 F= -.53875856E+03 E0= -.53875856E+03  d E =-.494814E-16

       N       E                     dE             d eps       ncg     rms          rms(c)
DAV:   1    -0.538913740532E+03   -0.53891E+03   -0.58176E+00   216   0.684E+00    0.182E+00
DAV:   2    -0.538787945097E+03    0.12580E+00   -0.34117E-01   200   0.176E+00    0.102E+00
DAV:   3    -0.538755474196E+03    0.32471E-01   -0.19721E-01   208   0.124E+00    0.360E-01
DAV:   4    -0.538758769615E+03   -0.32954E-02   -0.40150E-02   216   0.565E-01    0.220E-01
DAV:   5    -0.538758610558E+03    0.15906E-03   -0.10622E-03   200   0.113E-01    0.860E-02
DAV:   6    -0.538758559965E+03    0.50592E-04   -0.39969E-04   168   0.666E-02
   1 F= -.53875856E+03 E0= -.53875856E+03  d E =-.494814E-16

  free  energy   TOTEN  =      -538.75855997 eV
  energy  without entropy=     -538.75855997  energy(sigma->0) =     -538.75855997
```

It has 2 electrons more than the nominal charges would give. It started from the perfect crystal's positions, slightly shaken. In 20 steps F fell by 0.40 eV, E0 ended at −538.7586 eV, and the largest force ended at 0.139 eV/Å. Its electrons are even in number, and this run had no unpaired spins. The relaxation and the second sampling of k took 6 min of wall time on 16 CPU cores.

Its atoms are H 1 to 47, Al 48 to 59, Cs 60 to 63 and Hg 64 to 67. These are the relaxed atoms nearest to the defect, and any others that moved far.

| Atom | From the defect (Å) | Offset x, y, z (Å) | Moved (Å) |
|---|---|---|---|
| Al52 | 1.43 | 0.05 0.08 1.42 | 0.24 |
| H2 | 2.14 | −1.21 1.64 −0.66 | 0.18 |
| H14 | 2.42 | 1.34 1.80 −0.89 | 0.31 |
| H20 | 2.43 | −1.72 0.09 1.71 | 0.07 |
| H21 | 2.46 | 0.03 1.90 1.56 | 0.05 |
| Hg65 | 2.51 | −0.09 −2.44 −0.60 | 0.38 |
| H19 | 2.54 | 1.79 0.14 1.79 | 0.06 |
| H34 | 2.58 | 0.06 −1.62 2.00 | 0.09 |
| Hg64 | 2.68 | 2.47 −0.66 −0.79 | 0.46 |
| H12 | 2.85 | −1.37 2.38 −0.77 | 0.30 |
| H23 | 2.93 | 1.12 2.52 −0.99 | 0.22 |
| Hg66 | 3.00 | −2.79 −0.68 −0.87 | 0.20 |
| Cs61 | 3.14 | −0.06 0.19 −3.13 | 0.13 |
| H24 | 3.31 | 0.01 0.22 3.30 | 0.11 |

VASP's levels round the last filled one were these, in eV.

```
 k-point     1 :       0.2300   -0.2300    0.2500
  band No.  band energies     occupation
     79      -0.6121      2.00000
     80      -0.4433      2.00000
     81      -0.3335      2.00000
     82      -0.2776      2.00000
     83       0.1139      2.00000
     84       2.1753      2.00000
     85       3.3576      0.00000
     86       3.6865      0.00000
     87       3.8179      0.00000
     88       3.9417      0.00000
     89       4.0636      0.00000
     90       4.2593      0.00000
```

The mean potential at the atoms differs from the perfect cell's so that +0.010 eV is added to each, and the perfect cell's highest filled level, 0.018 eV, is taken away. The shares are from VASP's projections on the atoms.

| Band | Level (eV) | Filling | Atoms spanned | Largest shares |
|---|---|---|---|---|
| 83 | 0.11 | 1.00 | 7.1 | Hg65 31%, Hg64 15%, Hg66 12% |
| 84 | 2.17 | 1.00 | 9.8 | Al52 25%, Hg65 13%, Hg64 9% |
| 85 | 3.35 | 0.00 | 6.4 | Hg65 24%, Hg66 22%, Hg64 17% |

VASP's potentials at the atoms were these, in eV.

```
       1 -36.3566       2 -38.1734       3 -35.6159       4 -35.3093       5 -36.8181
       6 -36.8036       7 -36.6853       8 -36.6456       9 -36.6640      10 -36.6025
      11 -36.3844      12 -38.1131      13 -36.3725      14 -38.3198      15 -36.7702
      16 -35.6589      17 -36.7965      18 -36.4914      19 -36.5034      20 -36.4624
      21 -36.1554      22 -36.3214      23 -38.3097      24 -36.0141      25 -38.2134
      26 -35.6183      27 -35.3448      28 -36.7024      29 -36.6887      30 -36.6518
      31 -36.6783      32 -36.6512      33 -36.5813      34 -36.3494      35 -38.2120
      36 -36.3673      37 -38.3572      38 -36.7692      39 -35.3691      40 -35.6389
      41 -36.7622      42 -36.5032      43 -36.6101      44 -36.5971      45 -36.4484
      46 -36.3242      47 -38.3682      48 -81.4545      49 -81.3386      50 -81.6126
      51 -81.5059      52 -81.3360      53 -81.7333      54 -81.3566      55 -81.3493
      56 -81.6323      57 -81.5046      58 -81.3367      59 -81.6612      60 -55.7559
      61 -55.6649      62 -55.7221      63 -55.7563      64 -46.6417      65 -46.4767
      66 -46.7943      67 -46.5447
```

The point-charge model gives +0.268 eV for the images. Beyond 4.89 Å the 29 far atoms' potentials differ from the model's by −0.047 V, with a scatter of 0.038 V. So E_corr = 0.268 − (−1)(−0.047) = +0.221 eV.

E_defect − E_perfect = −538.7586 − (−545.8374) = 7.079 eV.

With the second sampling of k the same atoms gave this.

```
   1 F= -.53902165E+03 E0= -.53902165E+03  d E =-.931712E-30
```

There the difference is −539.0217 − (−546.1529) = 7.131 eV. The error bar is √(0.052² + 0.038² + 0.005²), which is rounded to 0.07 eV.

Against the pure elements, with E_F = 0, E_f = 7.079 + (0.221) + (−3.399) + (−1)(0.052) = 3.85 ± 0.07 eV. It becomes 3.85 + (0.02) = 3.87 eV when fixed by the rival phases.

##### Its transition levels

Its lowest states cross where E_F = (1.07 − (−1.26))/1 = 2.33 eV, from +1 to 0 and E_F = (3.85 − (1.07))/1 = 2.78 eV, from 0 to −1.

#### The H interstitial, from void 6

##### Charge +1

VASP printed this energy after each step of the relaxation, in eV, and then these last iterations.

```
   1 F= -.54945312E+03 E0= -.54945312E+03  d E =-.364024E-29  mag=    -0.0001
   1 F= -.54960973E+03 E0= -.54960973E+03  d E =-.549610E+03  mag=    -0.0000
   2 F= -.54958377E+03 E0= -.54958377E+03  d E =-.549584E+03  mag=    -0.0000
   3 F= -.55007530E+03 E0= -.55007530E+03  d E =-.550075E+03  mag=    -0.0000
   4 F= -.55020207E+03 E0= -.55020207E+03  d E =-.550202E+03  mag=    -0.0000
   5 F= -.55024118E+03 E0= -.55024118E+03  d E =-.550241E+03  mag=    -0.0000
   6 F= -.55026002E+03 E0= -.55026002E+03  d E =-.550260E+03  mag=    -0.0000
   7 F= -.55026567E+03 E0= -.55026567E+03  d E =-.550266E+03  mag=    -0.0000
   8 F= -.55026808E+03 E0= -.55026808E+03  d E =-.550268E+03  mag=     0.0000
   9 F= -.55026968E+03 E0= -.55026968E+03  d E =-.550270E+03  mag=     0.0000
  10 F= -.55027102E+03 E0= -.55027102E+03  d E =-.550271E+03  mag=    -0.0000
  11 F= -.55027161E+03 E0= -.55027161E+03  d E =-.550272E+03  mag=     0.0000
  12 F= -.55027182E+03 E0= -.55027182E+03  d E =-.550272E+03  mag=    -0.0000
  13 F= -.55026886E+03 E0= -.55026886E+03  d E =-.550269E+03  mag=     0.0000
  14 F= -.55027386E+03 E0= -.55027386E+03  d E =-.550274E+03  mag=     0.0000
  15 F= -.55023064E+03 E0= -.55023064E+03  d E =-.550231E+03  mag=     0.0000
   1 F= -.55027383E+03 E0= -.55027383E+03  d E =-.411851E-25  mag=    -0.0000

       N       E                     dE             d eps       ncg     rms          rms(c)
...
DAV:   4    -0.550210089980E+03    0.80651E+00   -0.82879E+00   440   0.110E+01    0.364E+00
DAV:   5    -0.550279438089E+03   -0.69348E-01   -0.17178E+00   432   0.495E+00    0.145E+00
DAV:   6    -0.550276730578E+03    0.27075E-02   -0.52814E-02   464   0.792E-01    0.974E-01
DAV:   7    -0.550273623558E+03    0.31070E-02   -0.14183E-02   432   0.441E-01    0.263E-01
DAV:   8    -0.550273862508E+03   -0.23895E-03   -0.38968E-03   448   0.259E-01    0.768E-02
DAV:   9    -0.550273825383E+03    0.37125E-04   -0.49385E-04   352   0.905E-02
   1 F= -.55027383E+03 E0= -.55027383E+03  d E =-.411851E-25  mag=    -0.0000

  free  energy   TOTEN  =      -550.27382538 eV
  energy  without entropy=     -550.27382538  energy(sigma->0) =     -550.27382538
```

It has 2 holes more than the nominal charges would give. It started from PET-MAD's structure, with the bonds round one or two ions bent to hold the extra charge, slightly shaken. In 17 steps F fell by 0.82 eV, E0 ended at −550.2738 eV, and the largest force ended at 0.083 eV/Å. The cell's moment is 0.00 μB. The relaxation and the second sampling of k took 10 min of wall time on 16 CPU cores.

Its atoms are H 1 to 49, Al 50 to 61, Cs 62 to 65 and Hg 66 to 69. These are the relaxed atoms nearest to the defect, and any others that moved far or hold much spin, with the moments that VASP found in their spheres.

| Atom | From the defect (Å) | Offset x, y, z (Å) | Moved (Å) | Moment (μB) |
|---|---|---|---|---|
| H49 (the defect's) | 0.00 | 0.00 0.00 0.00 |  | 0.00 |
| Hg69 | 1.64 | 0.01 1.55 0.52 | 1.03 | 0.00 |
| H24 | 2.32 | 1.18 −2.00 0.05 | 0.13 | 0.00 |
| H12 | 2.51 | −1.54 −1.97 0.21 | 0.10 | 0.00 |
| H8 | 2.76 | −1.13 −0.35 2.49 | 0.05 | 0.00 |
| H9 | 2.78 | 1.20 −0.36 2.48 | 0.05 | 0.00 |
| H2 | 2.99 | −1.31 −2.68 0.13 | 0.09 | 0.00 |
| H4 | 3.00 | −2.88 −0.33 0.77 | 0.07 | 0.00 |
| H14 | 3.07 | 1.60 −2.62 −0.02 | 0.14 | 0.00 |
| H27 | 3.07 | 0.02 0.71 −2.99 | 0.07 | 0.00 |
| H28 | 3.10 | 2.98 −0.32 0.78 | 0.08 | 0.00 |
| H40 | 3.35 | 0.03 3.25 0.82 | 0.15 | 0.00 |
| H22 | 3.47 | 0.04 −2.55 2.35 | 0.05 | 0.00 |
| H11 | 3.47 | 0.05 1.92 2.90 | 0.13 | 0.00 |
| Al60 | 4.57 | 0.04 3.68 2.71 | 0.30 | 0.00 |
| H26 | 5.07 | 4.20 −2.85 −0.08 | 0.33 | 0.00 |

VASP's levels round the last filled one were these, in eV. The second spin's were the same.

```
 spin component 1
 k-point     1 :       0.2300   -0.2300    0.2500
  band No.  band energies     occupation
     79      -0.9004      1.00000
     80      -0.7461      1.00000
     81      -0.3510      1.00000
     82      -0.2516      1.00000
     83      -0.1265      1.00000
     84      -0.0285      1.00000
     85       3.0673      0.00000
     86       3.4274      0.00000
     87       3.8097      0.00000
     88       3.9340      0.00000
     89       3.9429      0.00000
     90       4.2784      0.00000
```

The mean potential at the atoms differs from the perfect cell's so that +0.026 eV is added to each, and the perfect cell's highest filled level, 0.018 eV, is taken away. The shares are from VASP's projections on the atoms.

| Band | Level (eV) | Filling | Atoms spanned | Largest shares |
|---|---|---|---|---|
| 84 | −0.02 | 1.00 | 9.5 | Hg67 25%, Hg66 14%, Hg68 12% |
| 85 | 3.08 | 0.00 | 5.2 | Hg69 31%, Hg66 21%, Hg68 20% |

VASP's potentials at the atoms were these, in eV.

```
       1 -36.7118       2 -38.0318       3 -35.5902       4 -35.2156       5 -36.6089
       6 -36.6046       7 -36.5416       8 -36.5110       9 -36.5008      10 -36.5163
      11 -36.7794      12 -38.0396      13 -36.2179      14 -38.2027      15 -36.6693
      16 -35.3635      17 -35.4219      18 -36.6689      19 -36.5217      20 -36.4877
      21 -36.4900      22 -36.3852      23 -36.1370      24 -38.1852      25 -36.2511
      26 -38.2647      27 -35.4316      28 -35.2020      29 -36.6512      30 -36.6664
      31 -36.5517      32 -36.5631      33 -36.5681      34 -36.5194      35 -36.1990
      36 -38.2449      37 -36.2125      38 -38.2844      39 -36.6268      40 -38.0293
      41 -35.4304      42 -36.6347      43 -36.5390      44 -36.8069      45 -36.8073
      46 -36.6998      47 -36.1391      48 -38.2779      49 -37.9213      50 -81.4770
      51 -81.2213      52 -81.6791      53 -81.3220      54 -81.2746      55 -81.6982
      56 -81.3526      57 -81.2097      58 -81.6752      59 -81.3203      60 -81.9532
      61 -81.5796      62 -55.4144      63 -55.4733      64 -55.4270      65 -55.5468
      66 -46.7621      67 -46.3853      68 -46.7465      69 -48.2753
```

The point-charge model gives +0.268 eV for the images. Beyond 4.89 Å the 34 far atoms' potentials differ from the model's by +0.060 V, with a scatter of 0.121 V. So E_corr = 0.268 − (+1)(0.060) = +0.208 eV.

E_defect − E_perfect = −550.2738 − (−545.8374) = −4.436 eV.

With the second sampling of k the same atoms gave this.

```
   1 F= -.55059013E+03 E0= -.55059013E+03  d E =-.659763E-26  mag=     0.0000
```

There the difference is −550.5901 − (−546.1529) = −4.437 eV. The error bar is √(0.001² + 0.121² + 0.004²), which is rounded to 0.12 eV.

Against the pure elements, with E_F = 0, E_f = −4.436 + (0.208) − (−3.399) + (+1)(0.052) = −0.78 ± 0.12 eV. It becomes −0.78 − (0.02) = −0.80 eV when fixed by the rival phases.

##### Charge 0

VASP printed this energy after each step of the relaxation, in eV, and then these last iterations.

```
   1 F= -.54685793E+03 E0= -.54685793E+03  d E =-.182043E-29  mag=     1.0000
   1 F= -.54712191E+03 E0= -.54712191E+03  d E =-.547122E+03  mag=     0.9999
   2 F= -.54735720E+03 E0= -.54735720E+03  d E =-.547357E+03  mag=     1.0000
   3 F= -.54750800E+03 E0= -.54750800E+03  d E =-.547508E+03  mag=     1.0001
   4 F= -.54761323E+03 E0= -.54761323E+03  d E =-.547613E+03  mag=     0.9999
   5 F= -.54765516E+03 E0= -.54765516E+03  d E =-.547655E+03  mag=     1.0001
   6 F= -.54768522E+03 E0= -.54768522E+03  d E =-.547685E+03  mag=     1.0000
   7 F= -.54770517E+03 E0= -.54770517E+03  d E =-.547705E+03  mag=     1.0000
   8 F= -.54771844E+03 E0= -.54771844E+03  d E =-.547718E+03  mag=     1.0000
   9 F= -.54772899E+03 E0= -.54772899E+03  d E =-.547729E+03  mag=     0.9999
  10 F= -.54773827E+03 E0= -.54773827E+03  d E =-.547738E+03  mag=     1.0000
  11 F= -.54775142E+03 E0= -.54775142E+03  d E =-.547751E+03  mag=     1.0000
  12 F= -.54775675E+03 E0= -.54775675E+03  d E =-.547757E+03  mag=     1.0000
  13 F= -.54775844E+03 E0= -.54775844E+03  d E =-.547758E+03  mag=     1.0000
  14 F= -.54776387E+03 E0= -.54776387E+03  d E =-.547764E+03  mag=     1.0000
  15 F= -.54776701E+03 E0= -.54776701E+03  d E =-.547767E+03  mag=     1.0000
  16 F= -.54777034E+03 E0= -.54777034E+03  d E =-.547770E+03  mag=     1.0000
  17 F= -.54777450E+03 E0= -.54777450E+03  d E =-.547774E+03  mag=     1.0000
  18 F= -.54777692E+03 E0= -.54777692E+03  d E =-.547777E+03  mag=     1.0000
  19 F= -.54777841E+03 E0= -.54777841E+03  d E =-.547778E+03  mag=     1.0000
   1 F= -.54777966E+03 E0= -.54777966E+03  d E =-.248846E-18  mag=     1.0000

       N       E                     dE             d eps       ncg     rms          rms(c)
DAV:   1    -0.547844141544E+03   -0.54784E+03   -0.34182E+00   408   0.529E+00    0.140E+00
DAV:   2    -0.547791120848E+03    0.53021E-01   -0.13991E-01   404   0.116E+00    0.803E-01
DAV:   3    -0.547778419564E+03    0.12701E-01   -0.72448E-02   412   0.776E-01    0.291E-01
DAV:   4    -0.547779742610E+03   -0.13230E-02   -0.14362E-02   456   0.333E-01    0.149E-01
DAV:   5    -0.547779663030E+03    0.79579E-04   -0.38645E-04   360   0.709E-02
   1 F= -.54777966E+03 E0= -.54777966E+03  d E =-.248846E-18  mag=     1.0000

  free  energy   TOTEN  =      -547.77966303 eV
  energy  without entropy=     -547.77966303  energy(sigma->0) =     -547.77966303
```

It has 1 hole more than the nominal charges would give. It started from PET-MAD's structure, with the bonds round one or two ions bent to hold the extra charge, slightly shaken. In 21 steps F fell by 0.92 eV, E0 ended at −547.7797 eV, and the largest force ended at 0.056 eV/Å. The cell's moment is 1.00 μB. The relaxation and the second sampling of k took 10 min of wall time on 16 CPU cores.

Its atoms are H 1 to 49, Al 50 to 61, Cs 62 to 65 and Hg 66 to 69. These are the relaxed atoms nearest to the defect, and any others that moved far or hold much spin, with the moments that VASP found in their spheres.

| Atom | From the defect (Å) | Offset x, y, z (Å) | Moved (Å) | Moment (μB) |
|---|---|---|---|---|
| H49 (the defect's) | 0.00 | 0.00 0.00 0.00 |  | 0.11 |
| Hg69 | 1.71 | 1.49 0.85 0.09 | 0.71 | 0.18 |
| H4 | 2.23 | −2.03 −0.63 0.69 | 0.11 | 0.00 |
| H12 | 2.37 | −0.60 −2.29 0.07 | 0.07 | 0.00 |
| H8 | 2.51 | −0.21 −0.64 2.41 | 0.04 | 0.00 |
| H24 | 3.02 | 2.06 −2.20 −0.22 | 0.18 | 0.00 |
| Cs64 | 3.04 | −1.92 −0.69 −2.26 | 0.04 | 0.01 |
| Al51 | 3.08 | −1.95 −0.59 2.32 | 0.03 | 0.00 |
| H2 | 3.09 | −0.54 −3.04 −0.01 | 0.14 | 0.00 |
| Hg66 | 3.14 | −2.07 2.36 −0.13 | 0.12 | 0.01 |
| H27 | 3.25 | 0.96 0.41 −3.07 | 0.04 | 0.00 |
| H34 | 3.25 | −1.92 1.16 2.35 | 0.01 | 0.00 |
| H11 | 3.29 | 0.98 1.61 2.70 | 0.02 | 0.00 |
| H40 | 3.29 | 0.91 3.08 0.71 | 0.10 | 0.00 |
| Hg68 | 4.58 | 4.02 2.18 −0.17 | 0.23 | 0.10 |

These pairs are much closer than any of their kind in the perfect crystal: Hg–Hg at 2.88 Å.

VASP's levels round the last filled one were these, in eV.

```
 spin component 1
 k-point     1 :       0.2300   -0.2300    0.2500
  band No.  band energies     occupation
     80      -0.6489      1.00000
     81      -0.3841      1.00000
     82      -0.2745      1.00000
     83      -0.2097      1.00000
     84      -0.0790      1.00000
     85       1.4080      1.00000
     86       3.6501      0.00000
     87       3.7741      0.00000
     88       3.8252      0.00000
     89       3.9904      0.00000
     90       4.1565      0.00000
     91       4.3907      0.00000
 spin component 2
 k-point     1 :       0.2300   -0.2300    0.2500
  band No.  band energies     occupation
     79      -0.8869      1.00000
     80      -0.6036      1.00000
     81      -0.3685      1.00000
     82      -0.2495      1.00000
     83      -0.1837      1.00000
     84      -0.0493      1.00000
     85       2.2926      0.00000
     86       3.7125      0.00000
     87       3.8487      0.00000
     88       3.8932      0.00000
     89       4.0438      0.00000
     90       4.2095      0.00000
```

The mean potential at the atoms differs from the perfect cell's so that +0.007 eV is added to each, and the perfect cell's highest filled level, 0.018 eV, is taken away. The shares are from VASP's projections on the atoms.

| Spin | Band | Level (eV) | Filling | Atoms spanned | Largest shares |
|---|---|---|---|---|---|
| up | 85 | 1.40 | 1.00 | 4 | Hg69 40%, Hg68 26%, H49 13% |
| up | 86 | 3.64 | 0.00 | 10.1 | Hg66 18%, Hg67 17%, Hg68 16% |
| down | 84 | −0.06 | 1.00 | 10.7 | Hg67 25%, Hg68 11%, Hg66 9% |
| down | 85 | 2.28 | 0.00 | 4.1 | Hg69 40%, Hg68 25%, H49 14% |

E_defect − E_perfect = −547.7797 − (−545.8374) = −1.942 eV.

With the second sampling of k the same atoms gave this.

```
   1 F= -.54802131E+03 E0= -.54802131E+03  d E =-.145328E-11  mag=     0.9999
```

There the difference is −548.0213 − (−546.1529) = −1.868 eV. The error bar is √(0.074² + 0.001²), which is rounded to 0.08 eV.

Against the pure elements, with E_F = 0, E_f = −1.942 − (−3.399) = 1.46 ± 0.08 eV. It becomes 1.46 − (0.02) = 1.43 eV when fixed by the rival phases.

##### Charge −1

VASP printed this energy after each step of the relaxation, in eV, and then these last iterations.

```
   1 F= -.54365775E+03 E0= -.54365775E+03  d E =-.488584E-06
   1 F= -.54453036E+03 E0= -.54453036E+03  d E =-.544530E+03
   2 F= -.54502930E+03 E0= -.54502930E+03  d E =-.545029E+03
   3 F= -.54525458E+03 E0= -.54525458E+03  d E =-.545255E+03
   4 F= -.54535287E+03 E0= -.54535287E+03  d E =-.545353E+03
   5 F= -.54542232E+03 E0= -.54542232E+03  d E =-.545422E+03
   6 F= -.54546844E+03 E0= -.54546844E+03  d E =-.545468E+03
   7 F= -.54551697E+03 E0= -.54551697E+03  d E =-.545517E+03
   8 F= -.54556833E+03 E0= -.54556833E+03  d E =-.545568E+03
   9 F= -.54560256E+03 E0= -.54560256E+03  d E =-.545603E+03
  10 F= -.54563331E+03 E0= -.54563331E+03  d E =-.545633E+03
  11 F= -.54566221E+03 E0= -.54566221E+03  d E =-.545662E+03
  12 F= -.54569541E+03 E0= -.54569541E+03  d E =-.545695E+03
  13 F= -.54575060E+03 E0= -.54575060E+03  d E =-.545751E+03
  14 F= -.54580489E+03 E0= -.54580489E+03  d E =-.545805E+03
  15 F= -.54581497E+03 E0= -.54581497E+03  d E =-.545815E+03
  16 F= -.54585969E+03 E0= -.54585969E+03  d E =-.545860E+03
  17 F= -.54588654E+03 E0= -.54588654E+03  d E =-.545887E+03
  18 F= -.54591533E+03 E0= -.54591533E+03  d E =-.545915E+03
  19 F= -.54592972E+03 E0= -.54592972E+03  d E =-.545930E+03
  20 F= -.54593889E+03 E0= -.54593889E+03  d E =-.545939E+03
  21 F= -.54594792E+03 E0= -.54594792E+03  d E =-.545948E+03
  22 F= -.54595362E+03 E0= -.54595362E+03  d E =-.545954E+03
  23 F= -.54595768E+03 E0= -.54595768E+03  d E =-.545958E+03
  24 F= -.54596014E+03 E0= -.54596014E+03  d E =-.545960E+03
   1 F= -.54596030E+03 E0= -.54596030E+03  d E =-.331030E-16

       N       E                     dE             d eps       ncg     rms          rms(c)
DAV:   1    -0.546287392271E+03   -0.54629E+03   -0.31908E+01   200   0.145E+01    0.453E+00
DAV:   2    -0.545963617153E+03    0.32378E+00   -0.97887E-01   200   0.308E+00    0.271E+00
DAV:   3    -0.545953838556E+03    0.97786E-02   -0.23855E-01   204   0.154E+00    0.119E+00
DAV:   4    -0.545960244809E+03   -0.64063E-02   -0.39327E-02   224   0.767E-01    0.309E-01
DAV:   5    -0.545960367281E+03   -0.12247E-03   -0.24130E-03   216   0.175E-01    0.135E-01
DAV:   6    -0.545960299410E+03    0.67871E-04   -0.59580E-04   168   0.715E-02
   1 F= -.54596030E+03 E0= -.54596030E+03  d E =-.331030E-16

  free  energy   TOTEN  =      -545.96029941 eV
  energy  without entropy=     -545.96029941  energy(sigma->0) =     -545.96029941
```

At this charge every ion could keep its nominal one. It started from PET-MAD's structure, slightly shaken. In 26 steps F fell by 2.30 eV, E0 ended at −545.9603 eV, and the largest force ended at 0.096 eV/Å. Its electrons are even in number, and this run had no unpaired spins. The relaxation and the second sampling of k took 8 min of wall time on 16 CPU cores.

Its atoms are H 1 to 49, Al 50 to 61, Cs 62 to 65 and Hg 66 to 69. These are the relaxed atoms nearest to the defect, and any others that moved far.

| Atom | From the defect (Å) | Offset x, y, z (Å) | Moved (Å) |
|---|---|---|---|
| H49 (the defect's) | 0.00 | 0.00 0.00 0.00 |  |
| Hg66 | 2.02 | −1.77 0.90 0.42 | 0.37 |
| Hg69 | 2.03 | 1.74 −0.89 0.54 | 0.37 |
| H40 | 2.78 | 1.53 1.84 1.41 | 0.08 |
| H4 | 2.83 | −1.46 −1.96 1.41 | 0.04 |
| Cs65 | 2.88 | 1.41 1.96 −1.56 | 0.06 |
| Cs64 | 2.91 | −1.44 −2.01 −1.53 | 0.05 |
| H27 | 2.96 | 1.49 −0.93 −2.38 | 0.05 |
| H34 | 3.37 | −1.46 −0.15 3.03 | 0.04 |
| H26 | 3.52 | −0.06 3.46 0.63 | 0.21 |
| H12 | 3.59 | 0.07 −3.51 0.73 | 0.27 |
| H45 | 3.70 | −0.27 1.98 3.11 | 0.06 |
| H8 | 3.70 | 0.30 −1.92 3.15 | 0.02 |
| H11 | 3.74 | 1.49 0.31 3.42 | 0.02 |

VASP's levels round the last filled one were these, in eV.

```
 k-point     1 :       0.2300   -0.2300    0.2500
  band No.  band energies     occupation
     80      -0.5510      2.00000
     81      -0.4440      2.00000
     82      -0.2558      2.00000
     83      -0.2086      2.00000
     84       0.1874      2.00000
     85       1.6936      2.00000
     86       3.5866      0.00000
     87       3.7546      0.00000
     88       3.8397      0.00000
     89       3.9843      0.00000
     90       4.2290      0.00000
     91       4.3175      0.00000
```

The mean potential at the atoms differs from the perfect cell's so that +0.064 eV is added to each, and the perfect cell's highest filled level, 0.018 eV, is taken away. The shares are from VASP's projections on the atoms.

| Band | Level (eV) | Filling | Atoms spanned | Largest shares |
|---|---|---|---|---|
| 84 | 0.23 | 1.00 | 7.1 | Hg67 22%, Hg69 18%, Hg68 17% |
| 85 | 1.74 | 1.00 | 4.7 | Hg69 28%, Hg66 28%, H49 22% |
| 86 | 3.63 | 0.00 | 8.6 | Hg68 22%, Hg67 19%, Hg69 13% |

VASP's potentials at the atoms were these, in eV.

```
       1 -36.4190       2 -38.3351       3 -35.6726       4 -35.3325       5 -36.8226
       6 -36.8616       7 -36.7474       8 -36.6764       9 -36.6828      10 -36.6941
      11 -36.4256      12 -38.3222      13 -36.4627      14 -38.0607      15 -36.8214
      16 -35.4065      17 -35.6844      18 -36.8627      19 -36.6353      20 -36.6647
      21 -36.6921      22 -36.5638      23 -36.3857      24 -38.0646      25 -36.3988
      26 -38.3548      27 -35.6190      28 -35.3407      29 -36.7972      30 -36.8002
      31 -36.7282      32 -36.6857      33 -36.6937      34 -36.6708      35 -36.4551
      36 -38.3641      37 -36.4269      38 -38.5079      39 -36.8284      40 -35.3667
      41 -35.6937      42 -36.8276      43 -36.6598      44 -36.6635      45 -36.6598
      46 -36.5563      47 -36.4085      48 -38.4912      49 -35.3143      50 -81.5438
      51 -81.4182      52 -81.8026      53 -81.5745      54 -81.4116      55 -81.7563
      56 -81.5138      57 -81.4028      58 -81.7709      59 -81.5545      60 -81.4254
      61 -81.8111      62 -55.6105      63 -55.6072      64 -55.5880      65 -55.5805
      66 -46.3516      67 -46.4780      68 -46.6550      69 -46.2024
```

The point-charge model gives +0.268 eV for the images. Beyond 4.89 Å the 36 far atoms' potentials differ from the model's by −0.005 V, with a scatter of 0.031 V. So E_corr = 0.268 − (−1)(−0.005) = +0.263 eV.

E_defect − E_perfect = −545.9603 − (−545.8374) = −0.123 eV.

With the second sampling of k the same atoms gave this.

```
   1 F= -.54585693E+03 E0= -.54585693E+03  d E =-.753909E-28
```

There the difference is −545.8569 − (−546.1529) = 0.296 eV. The error bar is √(0.419² + 0.031² + 0.007²), which is rounded to 0.42 eV.

Against the pure elements, with E_F = 0, E_f = −0.123 + (0.263) − (−3.399) + (−1)(0.052) = 3.49 ± 0.42 eV. It becomes 3.49 − (0.02) = 3.46 eV when fixed by the rival phases.

##### Its transition levels

Its lowest states cross where E_F = (3.49 − (−0.78))/2 = 2.13 eV, from +1 to −1.

#### The H-on-Al antisite, on site Al6

##### Charge 0

VASP printed this energy after each step of the relaxation, in eV, and then these last iterations.

```
   1 F= -.53839572E+03 E0= -.53839572E+03  d E =-.685369E-29
   1 F= -.53851310E+03 E0= -.53851310E+03  d E =-.538513E+03
   2 F= -.53873984E+03 E0= -.53873984E+03  d E =-.538740E+03
   3 F= -.53877367E+03 E0= -.53877367E+03  d E =-.538774E+03
   4 F= -.53882081E+03 E0= -.53882081E+03  d E =-.538821E+03
   5 F= -.53883734E+03 E0= -.53883734E+03  d E =-.538837E+03
   6 F= -.53884833E+03 E0= -.53884833E+03  d E =-.538848E+03
   7 F= -.53885247E+03 E0= -.53885247E+03  d E =-.538852E+03
   8 F= -.53885559E+03 E0= -.53885559E+03  d E =-.538856E+03
   9 F= -.53885754E+03 E0= -.53885754E+03  d E =-.538858E+03
  10 F= -.53885881E+03 E0= -.53885881E+03  d E =-.538859E+03
  11 F= -.53885954E+03 E0= -.53885954E+03  d E =-.538860E+03
  12 F= -.53886014E+03 E0= -.53886014E+03  d E =-.538860E+03
  13 F= -.53886079E+03 E0= -.53886079E+03  d E =-.538861E+03
  14 F= -.53886131E+03 E0= -.53886131E+03  d E =-.538861E+03
  15 F= -.53886187E+03 E0= -.53886187E+03  d E =-.538862E+03
  16 F= -.53886260E+03 E0= -.53886260E+03  d E =-.538863E+03
   1 F= -.53886326E+03 E0= -.53886326E+03  d E =-.386089E-27

       N       E                     dE             d eps       ncg     rms          rms(c)
DAV:   1    -0.538907413898E+03   -0.53891E+03   -0.26742E+00   216   0.478E+00    0.118E+00
DAV:   2    -0.538868963211E+03    0.38451E-01   -0.10965E-01   200   0.100E+00    0.718E-01
DAV:   3    -0.538862464942E+03    0.64983E-02   -0.47190E-02   216   0.614E-01    0.286E-01
DAV:   4    -0.538863342290E+03   -0.87735E-03   -0.94360E-03   216   0.274E-01    0.133E-01
DAV:   5    -0.538863259993E+03    0.82297E-04   -0.47654E-04   168   0.736E-02
   1 F= -.53886326E+03 E0= -.53886326E+03  d E =-.386089E-27

  free  energy   TOTEN  =      -538.86325999 eV
  energy  without entropy=     -538.86325999  energy(sigma->0) =     -538.86325999
```

It started from PET-MAD's structure, slightly shaken. In 18 steps F fell by 0.47 eV, E0 ended at −538.8633 eV, and the largest force ended at 0.097 eV/Å. Its electrons are even in number, and this run had no unpaired spins. The relaxation and the second sampling of k took 6 min of wall time on 16 CPU cores.

Its atoms are H 1 to 49, Al 50 to 60, Cs 61 to 64 and Hg 65 to 68. These are the relaxed atoms nearest to the defect, and any others that moved far.

| Atom | From the defect (Å) | Offset x, y, z (Å) | Moved (Å) |
|---|---|---|---|
| H25 (the defect's) | 0.00 | 0.00 0.00 0.00 | 1.77 |
| H18 | 0.76 | 0.05 0.52 0.56 | 0.15 |
| H47 | 1.96 | −0.95 −0.20 −1.70 | 0.18 |
| H1 | 2.04 | −1.01 −1.76 0.21 | 0.10 |
| Al53 | 2.10 | 2.01 0.41 0.43 | 0.20 |
| H15 | 2.35 | −2.27 0.40 0.43 | 0.08 |
| H7 | 2.35 | 1.89 −1.29 0.54 | 0.08 |
| H48 | 2.38 | 1.96 0.39 −1.28 | 0.15 |
| H45 | 2.57 | 0.70 −1.94 −1.53 | 0.09 |
| Al59 | 2.69 | −1.06 −1.85 −1.63 | 0.05 |
| H17 | 2.72 | 1.69 0.55 2.05 | 0.15 |
| H13 | 2.75 | 1.75 2.12 0.15 | 0.08 |
| Hg66 | 2.75 | −1.26 2.08 −1.29 | 2.80 |
| H19 | 2.87 | −0.97 2.67 0.43 | 0.18 |
| H34 | 2.96 | 0.36 2.10 −2.06 | 0.62 |
| H49 | 3.68 | 0.11 0.09 −3.68 | 0.51 |
| H33 | 4.02 | −2.52 1.97 −2.44 | 0.97 |
| H39 | 4.28 | 0.61 0.05 −4.24 | 0.30 |
| H27 | 4.41 | −2.25 −0.17 −3.79 | 0.30 |
| H4 | 4.53 | 2.34 2.11 −3.26 | 0.51 |
| H37 | 4.98 | −2.86 0.16 −4.07 | 0.35 |
| H29 | 5.89 | −4.42 2.10 −3.29 | 0.43 |

These pairs are much closer than any of their kind in the perfect crystal: Hg–Al at 2.94 Å and Hg–Al at 2.99 Å.

VASP's levels round the last filled one were these, in eV.

```
 k-point     1 :       0.2300   -0.2300    0.2500
  band No.  band energies     occupation
     78      -0.7358      2.00000
     79      -0.6706      2.00000
     80      -0.5050      2.00000
     81      -0.2740      2.00000
     82      -0.0772      2.00000
     83       0.0012      2.00000
     84       3.4032      0.00000
     85       3.6157      0.00000
     86       3.6811      0.00000
     87       3.8519      0.00000
     88       3.9606      0.00000
     89       4.1095      0.00000
```

The mean potential at the atoms differs from the perfect cell's so that +0.247 eV is added to each, and the perfect cell's highest filled level, 0.018 eV, is taken away. The shares are from VASP's projections on the atoms.

| Band | Level (eV) | Filling | Atoms spanned | Largest shares |
|---|---|---|---|---|
| 82 | 0.15 | 1.00 | 22.9 | Hg66 11%, H15 8%, Hg65 6% |
| 83 | 0.23 | 1.00 | 14 | Hg68 19%, H47 12%, Hg66 8% |
| 84 | 3.63 | 0.00 | 10.9 | Hg66 25%, Hg68 11%, Hg67 6% |

E_defect − E_perfect = −538.8633 − (−545.8374) = 6.974 eV.

With the second sampling of k the same atoms gave this.

```
   1 F= -.53892828E+03 E0= -.53892828E+03  d E =-.161846E-20
```

There the difference is −538.9283 − (−546.1529) = 7.225 eV. The error bar is √(0.250² + 0.002²), which is rounded to 0.25 eV.

Against the pure elements, with E_F = 0, E_f = 6.974 + (−6.666) − (−3.399) = 3.71 ± 0.25 eV. It becomes 3.71 + (−0.30) − (0.02) = 3.38 eV when fixed by the rival phases.

##### Charge −1

VASP printed this energy after each step of the relaxation, in eV, and then these last iterations.

```
   1 F= -.53340575E+03 E0= -.53340568E+03  d E =-.130936E-03  mag=     1.0026
   1 F= -.53361089E+03 E0= -.53361089E+03  d E =-.533611E+03  mag=     1.0000
   2 F= -.53403992E+03 E0= -.53403992E+03  d E =-.534040E+03  mag=     0.9999
   3 F= -.53425345E+03 E0= -.53425345E+03  d E =-.534253E+03  mag=     1.0000
   4 F= -.53442412E+03 E0= -.53442412E+03  d E =-.534424E+03  mag=     1.0000
   5 F= -.53468572E+03 E0= -.53468572E+03  d E =-.534686E+03  mag=     1.0000
   6 F= -.53475487E+03 E0= -.53475487E+03  d E =-.534755E+03  mag=     1.0000
   7 F= -.53529616E+03 E0= -.53529616E+03  d E =-.535296E+03  mag=     1.0000
   8 F= -.53588015E+03 E0= -.53588015E+03  d E =-.535880E+03  mag=     1.0000
   9 F= -.53616689E+03 E0= -.53616689E+03  d E =-.536167E+03  mag=     1.0000
  10 F= -.53627778E+03 E0= -.53627778E+03  d E =-.536278E+03  mag=     1.0000
  11 F= -.53646206E+03 E0= -.53646206E+03  d E =-.536462E+03  mag=     1.0000
  12 F= -.53653725E+03 E0= -.53653725E+03  d E =-.536537E+03  mag=     1.0000
  13 F= -.53663778E+03 E0= -.53663778E+03  d E =-.536638E+03  mag=     1.0000
  14 F= -.53668383E+03 E0= -.53668383E+03  d E =-.536684E+03  mag=     1.0000
  15 F= -.53670423E+03 E0= -.53670423E+03  d E =-.536704E+03  mag=     1.0000
  16 F= -.53675110E+03 E0= -.53675110E+03  d E =-.536751E+03  mag=     1.0000
  17 F= -.53676190E+03 E0= -.53676190E+03  d E =-.536762E+03  mag=     1.0000
  18 F= -.53679338E+03 E0= -.53679338E+03  d E =-.536793E+03  mag=     1.0000
  19 F= -.53680002E+03 E0= -.53680002E+03  d E =-.536800E+03  mag=     1.0000
  20 F= -.53680886E+03 E0= -.53680886E+03  d E =-.536809E+03  mag=     1.0000
  21 F= -.53681053E+03 E0= -.53681053E+03  d E =-.536811E+03  mag=     1.0000
  22 F= -.53681407E+03 E0= -.53681407E+03  d E =-.536814E+03  mag=     1.0000
   1 F= -.53681474E+03 E0= -.53681474E+03  d E =-.991458E-18  mag=     1.0000

       N       E                     dE             d eps       ncg     rms          rms(c)
DAV:   1    -0.537058912719E+03   -0.53706E+03   -0.11567E+01   384   0.959E+00    0.257E+00
DAV:   2    -0.536835538252E+03    0.22337E+00   -0.60453E-01   384   0.242E+00    0.150E+00
DAV:   3    -0.536811190818E+03    0.24347E-01   -0.19590E-01   384   0.128E+00    0.690E-01
DAV:   4    -0.536814885555E+03   -0.36947E-02   -0.37671E-02   416   0.556E-01    0.279E-01
DAV:   5    -0.536814756054E+03    0.12950E-03   -0.17501E-03   432   0.132E-01    0.850E-02
DAV:   6    -0.536814737258E+03    0.18796E-04   -0.34207E-04   304   0.568E-02
   1 F= -.53681474E+03 E0= -.53681474E+03  d E =-.991458E-18  mag=     1.0000

  free  energy   TOTEN  =      -536.81473726 eV
  energy  without entropy=     -536.81473726  energy(sigma->0) =     -536.81473726
```

It started from the perfect crystal's positions, slightly shaken. In 24 steps F fell by 3.41 eV, E0 ended at −536.8147 eV, and the largest force ended at 0.069 eV/Å. The cell's moment is 1.00 μB. The relaxation and the second sampling of k took 12 min of wall time on 16 CPU cores.

Its atoms are H 1 to 49, Al 50 to 60, Cs 61 to 64 and Hg 65 to 68. These are the relaxed atoms nearest to the defect, and any others that moved far or hold much spin, with the moments that VASP found in their spheres.

| Atom | From the defect (Å) | Offset x, y, z (Å) | Moved (Å) | Moment (μB) |
|---|---|---|---|---|
| H25 (the defect's) | 0.00 | 0.00 0.00 0.00 | 1.38 | 0.00 |
| H47 | 0.77 | −0.23 −0.12 −0.73 | 0.33 | 0.00 |
| H18 | 1.83 | 1.00 0.25 1.51 | 0.22 | 0.00 |
| H15 | 2.11 | −1.40 0.24 1.55 | 0.21 | 0.00 |
| Al59 | 2.13 | −0.19 −2.10 −0.33 | 0.20 | 0.00 |
| H1 | 2.37 | −0.18 −1.90 1.40 | 0.06 | 0.00 |
| H45 | 2.46 | 1.51 −1.93 −0.24 | 0.05 | 0.00 |
| H34 | 2.47 | 1.17 2.05 −0.70 | 0.46 | 0.04 |
| H33 | 2.66 | −1.54 2.03 −0.75 | 0.51 | 0.04 |
| H46 | 2.69 | −1.89 −1.90 −0.22 | 0.07 | 0.00 |
| H41 | 2.83 | −0.20 −2.04 −1.96 | 0.07 | 0.00 |
| H48 | 2.88 | 2.86 0.34 −0.13 | 0.17 | 0.00 |
| H49 | 3.06 | 1.15 0.41 −2.81 | 0.16 | 0.00 |
| Al53 | 3.11 | 2.61 0.37 1.64 | 0.13 | 0.00 |
| Hg66 | 3.37 | −0.19 2.91 −1.69 | 0.99 | 0.21 |
| H19 | 3.46 | −0.19 2.71 2.14 | 0.39 | 0.01 |
| H4 | 4.34 | 3.19 2.08 −2.09 | 0.46 | 0.00 |
| H29 | 4.61 | −3.56 2.06 −2.08 | 0.49 | 0.00 |
| Hg67 | 5.29 | 3.12 −3.22 −2.82 | 0.53 | 0.04 |
| Hg65 | 5.66 | −3.63 −3.29 −2.84 | 0.63 | 0.05 |
| H28 | 5.90 | −0.16 4.82 3.40 | 0.40 | 0.00 |

VASP's levels round the last filled one were these, in eV.

```
 spin component 1
 k-point     1 :       0.2300   -0.2300    0.2500
  band No.  band energies     occupation
     79      -0.6219      1.00000
     80      -0.4835      1.00000
     81      -0.4645      1.00000
     82      -0.1143      1.00000
     83      -0.0529      1.00000
     84       0.7616      1.00000
     85       3.4989      0.00000
     86       3.5693      0.00000
     87       3.6917      0.00000
     88       3.7522      0.00000
     89       3.9394      0.00000
     90       4.0520      0.00000
 spin component 2
 k-point     1 :       0.2300   -0.2300    0.2500
  band No.  band energies     occupation
     78      -0.8433      1.00000
     79      -0.5953      1.00000
     80      -0.4456      1.00000
     81      -0.3208      1.00000
     82      -0.0942      1.00000
     83      -0.0255      1.00000
     84       1.4601      0.00000
     85       3.6058      0.00000
     86       3.6288      0.00000
     87       3.7282      0.00000
     88       3.8115      0.00000
     89       3.9836      0.00000
```

The mean potential at the atoms differs from the perfect cell's so that +0.205 eV is added to each, and the perfect cell's highest filled level, 0.018 eV, is taken away. The shares are from VASP's projections on the atoms.

| Spin | Band | Level (eV) | Filling | Atoms spanned | Largest shares |
|---|---|---|---|---|---|
| up | 83 | 0.13 | 1.00 | 13.3 | Hg68 21%, H28 9%, H19 8% |
| up | 84 | 0.95 | 1.00 | 4.5 | Hg66 42%, Hg65 14%, Hg67 11% |
| up | 85 | 3.69 | 0.00 | 7.2 | Hg67 25%, Hg65 18%, Hg66 16% |
| down | 83 | 0.16 | 1.00 | 13.5 | Hg68 20%, H28 9%, H19 9% |
| down | 84 | 1.65 | 0.00 | 4.1 | Hg66 46%, Hg65 12%, Hg67 9% |

VASP's potentials at the atoms were these, in eV.

```
       1 -36.7423       2 -38.5129       3 -35.8852       4 -35.5892       5 -36.9448
       6 -36.9410       7 -36.6886       8 -36.9137       9 -36.8985      10 -36.7810
      11 -36.9158      12 -38.5403      13 -36.3300      14 -38.7105      15 -35.0484
      16 -35.7003      17 -35.5343      18 -35.1748      19 -35.2239      20 -36.8203
      21 -36.8279      22 -36.7050      23 -36.2391      24 -38.7017      25 -39.0752
      26 -36.6070      27 -38.8175      28 -35.6338      29 -35.5838      30 -36.9604
      31 -36.9683      32 -36.6683      33 -36.9385      34 -36.8417      35 -36.7618
      36 -36.8965      37 -38.8243      38 -36.2996      39 -38.9717      40 -36.7256
      41 -35.9636      42 -35.4798      43 -36.7256      44 -36.8126      45 -37.0249
      46 -37.0164      47 -39.0530      48 -36.2362      49 -38.9863      50 -81.8271
      51 -81.3459      52 -81.8959      53 -81.1595      54 -81.6109      55 -81.3010
      56 -81.3640      57 -81.9033      58 -81.0997      59 -81.9330      60 -81.7133
      61 -55.9268      62 -55.6260      63 -55.9053      64 -55.9385      65 -47.0816
      66 -47.4357      67 -47.0513      68 -46.7611
```

The point-charge model gives +0.268 eV for the images. Beyond 4.89 Å the 21 far atoms' potentials differ from the model's by +0.175 V, with a scatter of 0.094 V. So E_corr = 0.268 − (−1)(0.175) = +0.443 eV.

E_defect − E_perfect = −536.8147 − (−545.8374) = 9.023 eV.

With the second sampling of k the same atoms gave this.

```
   1 F= -.53691207E+03 E0= -.53691207E+03  d E =-.416573E-11  mag=     1.0000
```

There the difference is −536.9121 − (−546.1529) = 9.241 eV. The error bar is √(0.218² + 0.094² + 0.002²), which is rounded to 0.24 eV.

Against the pure elements, with E_F = 0, E_f = 9.023 + (0.443) + (−6.666) − (−3.399) + (−1)(0.052) = 6.15 ± 0.24 eV. It becomes 6.15 + (−0.30) − (0.02) = 5.82 eV when fixed by the rival phases.

##### Charge −2

VASP printed this energy after each step of the relaxation, in eV, and then these last iterations.

```
   1 F= -.53273075E+03 E0= -.53273075E+03  d E =-.962468E-28
   1 F= -.53255351E+03 E0= -.53255351E+03  d E =-.532554E+03
   2 F= -.53329107E+03 E0= -.53329107E+03  d E =-.533291E+03
   3 F= -.53373045E+03 E0= -.53373045E+03  d E =-.533730E+03
   4 F= -.53396602E+03 E0= -.53396602E+03  d E =-.533966E+03
   5 F= -.53436705E+03 E0= -.53436705E+03  d E =-.534367E+03
   6 F= -.53458769E+03 E0= -.53458769E+03  d E =-.534588E+03
   7 F= -.53484542E+03 E0= -.53484542E+03  d E =-.534845E+03
   8 F= -.53518999E+03 E0= -.53518999E+03  d E =-.535190E+03
   9 F= -.53542052E+03 E0= -.53542052E+03  d E =-.535421E+03
  10 F= -.53552776E+03 E0= -.53552776E+03  d E =-.535528E+03
  11 F= -.53557379E+03 E0= -.53557379E+03  d E =-.535574E+03
  12 F= -.53559432E+03 E0= -.53559432E+03  d E =-.535594E+03
  13 F= -.53561387E+03 E0= -.53561387E+03  d E =-.535614E+03
  14 F= -.53562997E+03 E0= -.53562997E+03  d E =-.535630E+03
  15 F= -.53564046E+03 E0= -.53564046E+03  d E =-.535640E+03
  16 F= -.53564661E+03 E0= -.53564661E+03  d E =-.535647E+03
  17 F= -.53564987E+03 E0= -.53564987E+03  d E =-.535650E+03
  18 F= -.53565301E+03 E0= -.53565301E+03  d E =-.535653E+03
  19 F= -.53565480E+03 E0= -.53565480E+03  d E =-.535655E+03
   1 F= -.53565665E+03 E0= -.53565665E+03  d E =-.841865E-28

       N       E                     dE             d eps       ncg     rms          rms(c)
DAV:   1    -0.535731682039E+03   -0.53573E+03   -0.33925E+00   208   0.533E+00    0.139E+00
DAV:   2    -0.535670328094E+03    0.61354E-01   -0.16751E-01   200   0.120E+00    0.788E-01
DAV:   3    -0.535655061072E+03    0.15267E-01   -0.92201E-02   208   0.801E-01    0.264E-01
DAV:   4    -0.535656762952E+03   -0.17019E-02   -0.19003E-02   216   0.357E-01    0.163E-01
DAV:   5    -0.535656645824E+03    0.11713E-03   -0.54025E-04   184   0.832E-02
   1 F= -.53565665E+03 E0= -.53565665E+03  d E =-.841865E-28

  free  energy   TOTEN  =      -535.65664582 eV
  energy  without entropy=     -535.65664582  energy(sigma->0) =     -535.65664582
```

It started from the perfect crystal's positions, slightly shaken. In 21 steps F fell by 2.93 eV, E0 ended at −535.6567 eV, and the largest force ended at 0.055 eV/Å. Its electrons are even in number, and this run had no unpaired spins. The relaxation and the second sampling of k took 9 min of wall time on 16 CPU cores.

Its atoms are H 1 to 49, Al 50 to 60, Cs 61 to 64 and Hg 65 to 68. These are the relaxed atoms nearest to the defect, and any others that moved far.

| Atom | From the defect (Å) | Offset x, y, z (Å) | Moved (Å) |
|---|---|---|---|
| H25 (the defect's) | 0.00 | 0.00 0.00 0.00 | 1.33 |
| H47 | 0.99 | −0.55 −0.82 −0.06 | 0.15 |
| H34 | 1.02 | 0.47 0.90 0.00 | 0.40 |
| H18 | 2.30 | 0.60 −0.57 2.14 | 0.32 |
| H48 | 2.44 | 2.36 −0.48 0.38 | 0.17 |
| H33 | 2.45 | −1.95 1.46 −0.23 | 0.38 |
| Al51 | 2.54 | 2.23 1.22 0.03 | 0.11 |
| H49 | 2.58 | 0.66 −0.39 −2.46 | 0.15 |
| Al59 | 2.66 | −0.64 −2.58 0.06 | 0.09 |
| H15 | 2.80 | −1.87 −0.41 2.03 | 0.12 |
| H45 | 2.82 | 1.08 −2.59 0.22 | 0.14 |
| H39 | 2.95 | 1.06 −1.02 −2.56 | 0.12 |
| H4 | 3.10 | 2.34 1.23 −1.61 | 0.12 |
| H13 | 3.11 | 2.18 1.31 1.79 | 0.08 |
| H19 | 3.36 | −0.60 1.98 2.65 | 0.51 |
| H29 | 4.51 | −3.94 1.34 −1.73 | 0.37 |
| H28 | 5.66 | −0.72 4.12 3.81 | 0.42 |

VASP's levels round the last filled one were these, in eV.

```
 k-point     1 :       0.2300   -0.2300    0.2500
  band No.  band energies     occupation
     79      -0.6259      2.00000
     80      -0.3998      2.00000
     81      -0.2602      2.00000
     82      -0.1109      2.00000
     83       0.0050      2.00000
     84       0.1691      2.00000
     85       3.0485      0.00000
     86       3.3837      0.00000
     87       3.5367      0.00000
     88       3.6030      0.00000
     89       3.7597      0.00000
     90       3.9173      0.00000
```

The mean potential at the atoms differs from the perfect cell's so that +0.114 eV is added to each, and the perfect cell's highest filled level, 0.018 eV, is taken away. The shares are from VASP's projections on the atoms.

| Band | Level (eV) | Filling | Atoms spanned | Largest shares |
|---|---|---|---|---|
| 83 | 0.10 | 1.00 | 21.6 | H15 9%, H19 8%, Hg68 8% |
| 84 | 0.27 | 1.00 | 9.1 | Hg66 24%, H33 19%, Hg67 8% |
| 85 | 3.14 | 0.00 | 7 | Hg67 21%, Hg65 18%, Hg66 18% |

VASP's potentials at the atoms were these, in eV.

```
       1 -36.6170       2 -38.7785       3 -35.8644       4 -35.6735       5 -37.0364
       6 -37.0066       7 -36.7110       8 -36.7706       9 -36.5829      10 -36.6632
      11 -36.6111      12 -38.7943      13 -36.4911      14 -38.9254      15 -34.9282
      16 -35.6936      17 -35.6424      18 -35.0788      19 -35.1869      20 -36.9322
      21 -36.8888      22 -36.5620      23 -36.1019      24 -38.9124      25 -38.2377
      26 -36.4668      27 -38.7493      28 -35.5713      29 -35.3921      30 -36.9503
      31 -36.9615      32 -36.6274      33 -35.1827      34 -36.8009      35 -36.7149
      36 -36.2980      37 -38.7609      38 -36.1979      39 -38.9915      40 -36.7308
      41 -35.7425      42 -35.5111      43 -36.6515      44 -36.7219      45 -36.8990
      46 -36.8554      47 -36.7824      48 -36.3019      49 -38.9955      50 -81.7120
      51 -81.5456      52 -81.9424      53 -81.1703      54 -81.5507      55 -81.2863
      56 -81.0508      57 -81.8589      58 -81.0517      59 -81.6727      60 -81.7075
      61 -56.0922      62 -55.8166      63 -56.1101      64 -55.9561      65 -47.2088
      66 -46.7638      67 -47.2157      68 -46.9766
```

The point-charge model gives +1.073 eV for the images. Beyond 4.89 Å the 22 far atoms' potentials differ from the model's by +0.105 V, with a scatter of 0.185 V. So E_corr = 1.073 − (−2)(0.105) = +1.282 eV.

E_defect − E_perfect = −535.6567 − (−545.8374) = 10.181 eV.

With the second sampling of k the same atoms gave this.

```
   1 F= -.53592868E+03 E0= -.53592868E+03  d E =-.168392E-26
```

There the difference is −535.9287 − (−546.1529) = 10.224 eV. The error bar is √(0.043² + 0.370² + 0.002²), which is rounded to 0.37 eV.

Against the pure elements, with E_F = 0, E_f = 10.181 + (1.282) + (−6.666) − (−3.399) + (−2)(0.052) = 8.09 ± 0.37 eV. It becomes 8.09 + (−0.30) − (0.02) = 7.77 eV when fixed by the rival phases.

##### Its transition levels

Its lowest states cross where E_F = (8.09 − (3.71))/2 = 2.19 eV, from 0 to −2.

#### The H-on-Hg antisite, on site Hg1

##### Charge +1

VASP printed this energy after each step of the relaxation, in eV, and then these last iterations.

```
   1 F= -.49719178E+03 E0= -.49719178E+03  d E =-.233676E-10
   1 F= -.49746455E+03 E0= -.49746455E+03  d E =-.497465E+03
   2 F= -.49771369E+03 E0= -.49771369E+03  d E =-.497714E+03
   3 F= -.49795039E+03 E0= -.49795039E+03  d E =-.497950E+03
   4 F= -.49820642E+03 E0= -.49820642E+03  d E =-.498206E+03
   5 F= -.49841278E+03 E0= -.49841278E+03  d E =-.498413E+03
   6 F= -.49861922E+03 E0= -.49861922E+03  d E =-.498619E+03
   7 F= -.49887474E+03 E0= -.49887474E+03  d E =-.498875E+03
   8 F= -.49913449E+03 E0= -.49913449E+03  d E =-.499134E+03
   9 F= -.49939639E+03 E0= -.49939639E+03  d E =-.499396E+03
  10 F= -.49964952E+03 E0= -.49964952E+03  d E =-.499650E+03
  11 F= -.49990609E+03 E0= -.49990609E+03  d E =-.499906E+03
  12 F= -.50020427E+03 E0= -.50020427E+03  d E =-.500204E+03
  13 F= -.50059853E+03 E0= -.50059853E+03  d E =-.500599E+03
  14 F= -.50074605E+03 E0= -.50074605E+03  d E =-.500746E+03
  15 F= -.50079275E+03 E0= -.50079275E+03  d E =-.500793E+03
  16 F= -.50094574E+03 E0= -.50094574E+03  d E =-.500946E+03
  17 F= -.50103083E+03 E0= -.50103083E+03  d E =-.501031E+03
  18 F= -.50108916E+03 E0= -.50108916E+03  d E =-.501089E+03
  19 F= -.50115636E+03 E0= -.50115636E+03  d E =-.501156E+03
  20 F= -.50121339E+03 E0= -.50121339E+03  d E =-.501213E+03
  21 F= -.50126270E+03 E0= -.50126270E+03  d E =-.501263E+03
  22 F= -.50131373E+03 E0= -.50131373E+03  d E =-.501314E+03
  23 F= -.50136336E+03 E0= -.50136336E+03  d E =-.501363E+03
  24 F= -.50141668E+03 E0= -.50141668E+03  d E =-.501417E+03
  25 F= -.50146483E+03 E0= -.50146483E+03  d E =-.501465E+03
  26 F= -.50149591E+03 E0= -.50149591E+03  d E =-.501496E+03
  27 F= -.50151790E+03 E0= -.50151790E+03  d E =-.501518E+03
  28 F= -.50153091E+03 E0= -.50153091E+03  d E =-.501531E+03
  29 F= -.50153861E+03 E0= -.50153861E+03  d E =-.501539E+03
  30 F= -.50154558E+03 E0= -.50154558E+03  d E =-.501546E+03
  31 F= -.50154880E+03 E0= -.50154880E+03  d E =-.501549E+03
  32 F= -.50155424E+03 E0= -.50155424E+03  d E =-.501554E+03
  33 F= -.50155801E+03 E0= -.50155801E+03  d E =-.501558E+03
  34 F= -.50155991E+03 E0= -.50155991E+03  d E =-.501560E+03
  35 F= -.50156344E+03 E0= -.50156344E+03  d E =-.501563E+03
  36 F= -.50156619E+03 E0= -.50156619E+03  d E =-.501566E+03
  37 F= -.50156615E+03 E0= -.50156615E+03  d E =-.501566E+03
  38 F= -.50157012E+03 E0= -.50157012E+03  d E =-.501570E+03
  39 F= -.50157265E+03 E0= -.50157265E+03  d E =-.501573E+03
   1 F= -.50157509E+03 E0= -.50157509E+03  d E =-.150116E-32

       N       E                     dE             d eps       ncg     rms          rms(c)
DAV:   1    -0.501696394333E+03   -0.50170E+03   -0.74703E+00   200   0.775E+00    0.199E+00
DAV:   2    -0.501588544540E+03    0.10785E+00   -0.32396E-01   188   0.174E+00    0.120E+00
DAV:   3    -0.501574015429E+03    0.14529E-01   -0.86653E-02   200   0.924E-01    0.517E-01
DAV:   4    -0.501575082490E+03   -0.10671E-02   -0.22796E-02   208   0.485E-01    0.170E-01
DAV:   5    -0.501575087030E+03   -0.45398E-05   -0.26134E-03   208   0.156E-01    0.549E-02
DAV:   6    -0.501575086877E+03    0.15221E-06   -0.26992E-04   144   0.542E-02
   1 F= -.50157509E+03 E0= -.50157509E+03  d E =-.150116E-32

  free  energy   TOTEN  =      -501.57508688 eV
  energy  without entropy=     -501.57508688  energy(sigma->0) =     -501.57508688
```

It started from the perfect crystal's positions, slightly shaken. In 41 steps F fell by 4.38 eV, E0 ended at −501.5751 eV, and the largest force ended at 0.132 eV/Å. Its electrons are even in number, and this run had no unpaired spins. The relaxation and the second sampling of k took 16 min of wall time on 16 CPU cores.

Its atoms are H 1 to 49, Al 50 to 61, Cs 62 to 65 and Hg 66 to 68. These are the relaxed atoms nearest to the defect, and any others that moved far.

| Atom | From the defect (Å) | Offset x, y, z (Å) | Moved (Å) |
|---|---|---|---|
| H25 (the defect's) | 0.00 | 0.00 0.00 0.00 | 2.97 |
| H4 | 0.76 | 0.76 −0.07 0.00 | 0.35 |
| Al51 | 2.20 | 0.41 0.06 2.16 | 0.44 |
| H34 | 2.24 | −1.25 −0.09 1.85 | 0.07 |
| H49 | 2.32 | −1.36 −1.71 −0.78 | 0.12 |
| H35 | 2.43 | 0.41 1.67 1.71 | 0.05 |
| H39 | 2.54 | −0.86 −2.27 −0.75 | 0.15 |
| H12 | 2.73 | 2.02 −1.67 −0.76 | 0.43 |
| H8 | 2.77 | 2.07 −0.09 1.84 | 0.09 |
| H48 | 2.78 | 0.40 −1.68 2.18 | 0.16 |
| Hg66 | 2.83 | −2.61 0.95 −0.53 | 0.14 |
| Cs64 | 3.03 | 0.39 −0.08 −3.01 | 0.16 |
| H2 | 3.15 | 1.94 −2.41 −0.60 | 0.07 |
| Hg68 | 3.58 | 3.41 0.99 −0.51 | 0.15 |

VASP's levels round the last filled one were these, in eV.

```
 k-point     1 :       0.2300   -0.2300    0.2500
  band No.  band energies     occupation
     73      -0.9843      2.00000
     74      -0.8217      2.00000
     75      -0.7241      2.00000
     76      -0.4720      2.00000
     77      -0.2711      2.00000
     78      -0.2531      2.00000
     79       3.2044      0.00000
     80       3.5519      0.00000
     81       3.8004      0.00000
     82       3.9639      0.00000
     83       3.9819      0.00000
     84       4.1732      0.00000
```

The mean potential at the atoms differs from the perfect cell's so that +0.217 eV is added to each, and the perfect cell's highest filled level, 0.018 eV, is taken away. The shares are from VASP's projections on the atoms.

| Band | Level (eV) | Filling | Atoms spanned | Largest shares |
|---|---|---|---|---|
| 78 | −0.05 | 1.00 | 14.3 | Hg68 18%, Hg67 11%, H28 9% |
| 79 | 3.40 | 0.00 | 7 | Hg67 22%, Hg66 21%, Hg68 20% |

VASP's potentials at the atoms were these, in eV.

```
       1 -36.3579       2 -38.5486       3 -35.5917       4 -39.7763       5 -36.7918
       6 -36.7995       7 -36.9380       8 -37.1012       9 -36.7386      10 -36.7312
      11 -36.3915      12 -38.5516      13 -37.1240      14 -38.2916      15 -36.8672
      16 -35.4199      17 -35.8395      18 -36.8728      19 -36.6261      20 -36.6466
      21 -36.6420      22 -36.5618      23 -36.3639      24 -38.3032      25 -39.7802
      26 -36.3593      27 -38.1025      28 -35.5926      29 -35.4839      30 -36.7958
      31 -36.7911      32 -36.7797      33 -36.7264      34 -37.1002      35 -37.0142
      36 -36.3752      37 -38.1004      38 -36.4738      39 -38.5746      40 -36.8758
      41 -35.4437      42 -35.6431      43 -36.8708      44 -36.6366      45 -36.6580
      46 -36.6462      47 -36.5580      48 -36.6514      49 -38.5968      50 -81.4721
      51 -82.1730      52 -81.8713      53 -81.7553      54 -81.4090      55 -81.9192
      56 -81.4659      57 -81.4646      58 -81.7504      59 -81.5615      60 -81.4182
      61 -81.9300      62 -55.6225      63 -55.6325      64 -55.8250      65 -55.6343
      66 -46.6802      67 -46.7996      68 -46.6838
```

The point-charge model gives +0.268 eV for the images. Beyond 4.89 Å the 28 far atoms' potentials differ from the model's by +0.186 V, with a scatter of 0.107 V. So E_corr = 0.268 − (+1)(0.186) = +0.082 eV.

E_defect − E_perfect = −501.5751 − (−545.8374) = 44.262 eV.

With the second sampling of k the same atoms gave this.

```
   1 F= -.50176766E+03 E0= -.50176766E+03  d E =-.230364E-11
```

There the difference is −501.7677 − (−546.1529) = 44.385 eV. The error bar is √(0.123² + 0.107² + 0.009²), which is rounded to 0.17 eV.

Against the pure elements, with E_F = 0, E_f = 44.262 + (0.082) + (−49.055) − (−3.399) + (+1)(0.052) = −1.26 ± 0.17 eV. It becomes −1.26 + (0.02) − (0.02) = −1.27 eV when fixed by the rival phases.

##### Charge 0

VASP printed this energy after each step of the relaxation, in eV, and then these last iterations.

```
   1 F= -.49781440E+03 E0= -.49781440E+03  d E =-.108881E-28  mag=     1.0000
   1 F= -.49795536E+03 E0= -.49795536E+03  d E =-.497955E+03  mag=     1.0000
   2 F= -.49803361E+03 E0= -.49803361E+03  d E =-.498034E+03  mag=     1.0000
   3 F= -.49805120E+03 E0= -.49805120E+03  d E =-.498051E+03  mag=     1.0000
   4 F= -.49806922E+03 E0= -.49806922E+03  d E =-.498069E+03  mag=     1.0000
   5 F= -.49809324E+03 E0= -.49809324E+03  d E =-.498093E+03  mag=     1.0000
   6 F= -.49813586E+03 E0= -.49813586E+03  d E =-.498136E+03  mag=     1.0000
   7 F= -.49818862E+03 E0= -.49818862E+03  d E =-.498189E+03  mag=     1.0000
   8 F= -.49826722E+03 E0= -.49826722E+03  d E =-.498267E+03  mag=     1.0000
   9 F= -.49836860E+03 E0= -.49836860E+03  d E =-.498369E+03  mag=     1.0000
  10 F= -.49816320E+03 E0= -.49816320E+03  d E =-.498163E+03  mag=     1.0000
  11 F= -.49850933E+03 E0= -.49850933E+03  d E =-.498509E+03  mag=     1.0000
  12 F= -.49867584E+03 E0= -.49867584E+03  d E =-.498676E+03  mag=     1.0000
  13 F= -.49872839E+03 E0= -.49872839E+03  d E =-.498728E+03  mag=     1.0000
  14 F= -.49875533E+03 E0= -.49875533E+03  d E =-.498755E+03  mag=     1.0000
  15 F= -.49877212E+03 E0= -.49877212E+03  d E =-.498772E+03  mag=     1.0000
  16 F= -.49879752E+03 E0= -.49879752E+03  d E =-.498798E+03  mag=     1.0000
  17 F= -.49883003E+03 E0= -.49883003E+03  d E =-.498830E+03  mag=     1.0000
  18 F= -.49886453E+03 E0= -.49886453E+03  d E =-.498865E+03  mag=     1.0000
  19 F= -.49889456E+03 E0= -.49889456E+03  d E =-.498895E+03  mag=     1.0000
  20 F= -.49891775E+03 E0= -.49891775E+03  d E =-.498918E+03  mag=     1.0000
  21 F= -.49893725E+03 E0= -.49893725E+03  d E =-.498937E+03  mag=     1.0000
  22 F= -.49894944E+03 E0= -.49894944E+03  d E =-.498949E+03  mag=     1.0000
  23 F= -.49895888E+03 E0= -.49895888E+03  d E =-.498959E+03  mag=     1.0000
  24 F= -.49896587E+03 E0= -.49896587E+03  d E =-.498966E+03  mag=     1.0000
  25 F= -.49897176E+03 E0= -.49897176E+03  d E =-.498972E+03  mag=     1.0000
  26 F= -.49897795E+03 E0= -.49897795E+03  d E =-.498978E+03  mag=     1.0000
  27 F= -.49898262E+03 E0= -.49898262E+03  d E =-.498983E+03  mag=     1.0000
  28 F= -.49898846E+03 E0= -.49898846E+03  d E =-.498988E+03  mag=     1.0000
  29 F= -.49899257E+03 E0= -.49899257E+03  d E =-.498993E+03  mag=     1.0000
  30 F= -.49899700E+03 E0= -.49899700E+03  d E =-.498997E+03  mag=     1.0000
  31 F= -.49899940E+03 E0= -.49899940E+03  d E =-.498999E+03  mag=     1.0000
   1 F= -.49900126E+03 E0= -.49900126E+03  d E =-.416528E-26  mag=     1.0000

       N       E                     dE             d eps       ncg     rms          rms(c)
DAV:   1    -0.499045009075E+03   -0.49905E+03   -0.29241E+00   368   0.458E+00    0.122E+00
DAV:   2    -0.499014283240E+03    0.30726E-01   -0.77987E-02   368   0.866E-01    0.719E-01
DAV:   3    -0.499000818600E+03    0.13465E-01   -0.47298E-02   392   0.623E-01    0.192E-01
DAV:   4    -0.499001344995E+03   -0.52639E-03   -0.88907E-03   416   0.270E-01    0.102E-01
DAV:   5    -0.499001260522E+03    0.84473E-04   -0.41447E-04   336   0.649E-02
   1 F= -.49900126E+03 E0= -.49900126E+03  d E =-.416528E-26  mag=     1.0000

  free  energy   TOTEN  =      -499.00126052 eV
  energy  without entropy=     -499.00126052  energy(sigma->0) =     -499.00126052
```

It started from PET-MAD's structure, slightly shaken. In 33 steps F fell by 1.19 eV, E0 ended at −499.0013 eV, and the largest force ended at 0.088 eV/Å. The cell's moment is 1.00 μB. The relaxation and the second sampling of k took 23 min of wall time on 16 CPU cores.

Its atoms are H 1 to 49, Al 50 to 61, Cs 62 to 65 and Hg 66 to 68. These are the relaxed atoms nearest to the defect, and any others that moved far or hold much spin, with the moments that VASP found in their spheres.

| Atom | From the defect (Å) | Offset x, y, z (Å) | Moved (Å) | Moment (μB) |
|---|---|---|---|---|
| H25 (the defect's) | 0.00 | 0.00 0.00 0.00 | 0.23 | 0.00 |
| H17 | 0.75 | −0.01 0.24 −0.71 | 2.67 | 0.00 |
| H14 | 2.81 | −1.28 2.49 0.17 | 0.09 | 0.00 |
| H27 | 2.83 | 1.50 2.37 0.40 | 0.15 | 0.00 |
| H35 | 2.91 | 0.03 −1.21 2.64 | 0.06 | 0.00 |
| H20 | 3.13 | −1.15 0.93 2.76 | 0.03 | 0.00 |
| H46 | 3.16 | 1.21 0.93 2.76 | 0.03 | 0.00 |
| H16 | 3.19 | −2.92 0.76 1.04 | 0.03 | 0.00 |
| H4 | 3.21 | 0.04 −3.04 1.04 | 0.03 | 0.00 |
| H41 | 3.23 | 2.96 0.76 1.04 | 0.03 | 0.00 |
| H37 | 3.33 | 1.22 3.07 0.43 | 0.16 | 0.00 |
| H24 | 3.56 | −1.63 3.15 0.23 | 0.05 | 0.00 |
| Cs64 | 3.56 | 0.02 −3.02 −1.89 | 0.08 | 0.00 |
| Hg66 | 3.62 | −2.98 −2.01 0.41 | 0.09 | 0.00 |
| Al53 | 4.81 | 0.01 1.81 −4.45 | 0.03 | 0.10 |

VASP's levels round the last filled one were these, in eV.

```
 spin component 1
 k-point     1 :       0.2300   -0.2300    0.2500
  band No.  band energies     occupation
     74      -0.8602      1.00000
     75      -0.6101      1.00000
     76      -0.4712      1.00000
     77      -0.3112      1.00000
     78      -0.2596      1.00000
     79       1.8778      1.00000
     80       3.4557      0.00000
     81       3.7193      0.00000
     82       3.8663      0.00000
     83       3.8874      0.00000
     84       3.9694      0.00000
     85       4.3038      0.00000
 spin component 2
 k-point     1 :       0.2300   -0.2300    0.2500
  band No.  band energies     occupation
     73      -0.9153      1.00000
     74      -0.8515      1.00000
     75      -0.5827      1.00000
     76      -0.4541      1.00000
     77      -0.3041      1.00000
     78      -0.2434      1.00000
     79       3.2452      0.00000
     80       3.4781      0.00000
     81       3.7810      0.00000
     82       3.8953      0.00000
     83       3.9295      0.00000
     84       4.0018      0.00000
```

The mean potential at the atoms differs from the perfect cell's so that +0.174 eV is added to each, and the perfect cell's highest filled level, 0.018 eV, is taken away. The shares are from VASP's projections on the atoms.

| Spin | Band | Level (eV) | Filling | Atoms spanned | Largest shares |
|---|---|---|---|---|---|
| up | 79 | 2.03 | 1.00 | 9.2 | Al53 29%, H7 6%, H18 5% |
| up | 80 | 3.61 | 0.00 | 6 | Hg67 29%, Hg66 21%, Hg68 18% |
| down | 78 | −0.09 | 1.00 | 13 | Hg68 15%, Hg67 14%, Hg66 14% |
| down | 79 | 3.40 | 0.00 | 12.2 | Al53 24%, Cs62 6%, Al58 5% |

E_defect − E_perfect = −499.0013 − (−545.8374) = 46.836 eV.

With the second sampling of k the same atoms gave this.

```
   1 F= -.49923890E+03 E0= -.49923890E+03  d E =-.607341E-12  mag=     1.0000
```

There the difference is −499.2389 − (−546.1529) = 46.914 eV. The error bar is √(0.078² + 0.009²), which is rounded to 0.08 eV.

Against the pure elements, with E_F = 0, E_f = 46.836 + (−49.055) − (−3.399) = 1.18 ± 0.08 eV. It becomes 1.18 + (0.02) − (0.02) = 1.17 eV when fixed by the rival phases.

##### Charge 0, another start, from the atoms of charge −1

VASP printed this energy after each step of the relaxation, in eV, and then these last iterations.

```
   1 F= -.49780912E+03 E0= -.49780912E+03  d E =-.570907E-33  mag=     1.0000
   1 F= -.49797614E+03 E0= -.49797614E+03  d E =-.497976E+03  mag=     1.0000
   2 F= -.49803234E+03 E0= -.49803234E+03  d E =-.498032E+03  mag=     1.0000
   3 F= -.49804988E+03 E0= -.49804988E+03  d E =-.498050E+03  mag=     1.0001
   4 F= -.49806116E+03 E0= -.49806116E+03  d E =-.498061E+03  mag=     1.0000
   5 F= -.49807314E+03 E0= -.49807314E+03  d E =-.498073E+03  mag=     1.0000
   6 F= -.49808513E+03 E0= -.49808513E+03  d E =-.498085E+03  mag=     1.0000
   7 F= -.49809902E+03 E0= -.49809902E+03  d E =-.498099E+03  mag=     1.0000
   8 F= -.49811161E+03 E0= -.49811161E+03  d E =-.498112E+03  mag=     1.0000
   9 F= -.49813140E+03 E0= -.49813140E+03  d E =-.498131E+03  mag=     1.0000
  10 F= -.49815283E+03 E0= -.49815283E+03  d E =-.498153E+03  mag=     1.0000
  11 F= -.49817489E+03 E0= -.49817489E+03  d E =-.498175E+03  mag=     1.0000
  12 F= -.49819787E+03 E0= -.49819787E+03  d E =-.498198E+03  mag=     1.0000
  13 F= -.49821994E+03 E0= -.49821994E+03  d E =-.498220E+03  mag=     1.0000
  14 F= -.49823179E+03 E0= -.49823179E+03  d E =-.498232E+03  mag=     1.0000
  15 F= -.49825811E+03 E0= -.49825811E+03  d E =-.498258E+03  mag=     1.0000
  16 F= -.49830737E+03 E0= -.49830737E+03  d E =-.498307E+03  mag=     1.0000
  17 F= -.49837374E+03 E0= -.49837374E+03  d E =-.498374E+03  mag=     1.0000
  18 F= -.49844355E+03 E0= -.49844355E+03  d E =-.498444E+03  mag=     1.0000
  19 F= -.49851163E+03 E0= -.49851163E+03  d E =-.498512E+03  mag=     1.0000
  20 F= -.49856607E+03 E0= -.49856607E+03  d E =-.498566E+03  mag=     1.0000
  21 F= -.49857579E+03 E0= -.49857579E+03  d E =-.498576E+03  mag=     1.0000
  22 F= -.49862301E+03 E0= -.49862301E+03  d E =-.498623E+03  mag=     1.0000
  23 F= -.49864960E+03 E0= -.49864960E+03  d E =-.498650E+03  mag=     1.0000
  24 F= -.49867915E+03 E0= -.49867915E+03  d E =-.498679E+03  mag=     1.0000
  25 F= -.49869071E+03 E0= -.49869071E+03  d E =-.498691E+03  mag=     1.0000
  26 F= -.49869542E+03 E0= -.49869542E+03  d E =-.498695E+03  mag=     1.0000
  27 F= -.49869730E+03 E0= -.49869730E+03  d E =-.498697E+03  mag=     1.0000
  28 F= -.49869980E+03 E0= -.49869980E+03  d E =-.498700E+03  mag=     1.0000
   1 F= -.49870065E+03 E0= -.49870065E+03  d E =-.921268E-15  mag=     1.0000

       N       E                     dE             d eps       ncg     rms          rms(c)
DAV:   1    -0.498766451042E+03   -0.49877E+03   -0.30197E+00   384   0.498E+00    0.131E+00
DAV:   2    -0.498712813933E+03    0.53637E-01   -0.14497E-01   368   0.119E+00    0.766E-01
DAV:   3    -0.498699026241E+03    0.13788E-01   -0.84767E-02   384   0.839E-01    0.279E-01
DAV:   4    -0.498700732219E+03   -0.17060E-02   -0.17289E-02   416   0.369E-01    0.171E-01
DAV:   5    -0.498700647673E+03    0.84545E-04   -0.45168E-04   336   0.774E-02
   1 F= -.49870065E+03 E0= -.49870065E+03  d E =-.921268E-15  mag=     1.0000

  free  energy   TOTEN  =      -498.70064767 eV
  energy  without entropy=     -498.70064767  energy(sigma->0) =     -498.70064767
```

It started from an earlier relaxed structure of charge −1, whose atoms had ended in other places. In 30 steps F fell by 0.89 eV, E0 ended at −498.7006 eV, and the largest force ended at 0.034 eV/Å. The cell's moment is 1.00 μB. The relaxation and the second sampling of k took 16 min of wall time on 16 CPU cores.

Its atoms are H 1 to 49, Al 50 to 61, Cs 62 to 65 and Hg 66 to 68. These are the relaxed atoms nearest to the defect, and any others that moved far or hold much spin, with the moments that VASP found in their spheres.

| Atom | From the defect (Å) | Offset x, y, z (Å) | Moved (Å) | Moment (μB) |
|---|---|---|---|---|
| H25 (the defect's) | 0.00 | 0.00 0.00 0.00 | 2.06 | 0.13 |
| Hg66 | 1.75 | −1.70 0.00 0.43 | 0.61 | 0.20 |
| H4 | 2.47 | 1.63 −1.58 0.96 | 0.14 | 0.00 |
| H16 | 2.91 | −1.48 2.30 0.99 | 0.07 | 0.00 |
| Cs64 | 2.94 | 1.53 −1.56 −1.97 | 0.07 | 0.01 |
| H35 | 2.99 | 1.49 0.26 2.58 | 0.05 | 0.00 |
| H34 | 3.06 | −0.24 −1.55 2.63 | 0.09 | 0.00 |
| H49 | 3.08 | −0.33 −3.06 0.12 | 0.18 | 0.00 |
| H3 | 3.20 | −1.48 −0.46 −2.80 | 0.06 | 0.00 |
| Al51 | 3.33 | 1.51 −1.47 2.58 | 0.05 | 0.00 |
| H36 | 3.35 | −1.43 0.74 2.94 | 0.05 | 0.00 |
| Cs63 | 3.53 | −1.41 2.48 −2.09 | 0.10 | 0.00 |
| H20 | 3.63 | 0.31 2.42 2.68 | 0.04 | 0.00 |
| H39 | 3.70 | 0.07 −3.70 0.09 | 0.19 | 0.00 |

VASP's levels round the last filled one were these, in eV.

```
 spin component 1
 k-point     1 :       0.2300   -0.2300    0.2500
  band No.  band energies     occupation
     74      -0.8940      1.00000
     75      -0.5646      1.00000
     76      -0.4766      1.00000
     77      -0.4026      1.00000
     78      -0.2953      1.00000
     79       1.0060      1.00000
     80       3.5021      0.00000
     81       3.6665      0.00000
     82       3.7632      0.00000
     83       3.9770      0.00000
     84       4.2425      0.00000
     85       4.3222      0.00000
 spin component 2
 k-point     1 :       0.2300   -0.2300    0.2500
  band No.  band energies     occupation
     73      -1.0748      1.00000
     74      -0.8561      1.00000
     75      -0.5371      1.00000
     76      -0.4559      1.00000
     77      -0.3713      1.00000
     78      -0.2627      1.00000
     79       2.0884      0.00000
     80       3.5853      0.00000
     81       3.7371      0.00000
     82       3.8130      0.00000
     83       4.0268      0.00000
     84       4.2873      0.00000
```

The mean potential at the atoms differs from the perfect cell's so that +0.155 eV is added to each, and the perfect cell's highest filled level, 0.018 eV, is taken away. The shares are from VASP's projections on the atoms.

| Spin | Band | Level (eV) | Filling | Atoms spanned | Largest shares |
|---|---|---|---|---|---|
| up | 79 | 1.14 | 1.00 | 3.5 | Hg66 47%, Hg67 21%, H25 15% |
| up | 80 | 3.64 | 0.00 | 8 | Hg67 25%, Hg68 19%, Hg66 13% |
| down | 78 | −0.13 | 1.00 | 14.6 | Hg68 16%, H4 13%, Hg67 12% |
| down | 79 | 2.23 | 0.00 | 3.4 | Hg66 47%, Hg67 19%, H25 18% |

E_defect − E_perfect = −498.7006 − (−545.8374) = 47.137 eV.

With the second sampling of k the same atoms gave this.

```
   1 F= -.49893806E+03 E0= -.49893806E+03  d E =-.482742E-13  mag=     1.0000
```

There the difference is −498.9381 − (−546.1529) = 47.215 eV. The error bar is √(0.078² + 0.001²), which is rounded to 0.08 eV.

Against the pure elements, with E_F = 0, E_f = 47.137 + (−49.055) − (−3.399) = 1.48 ± 0.08 eV. It becomes 1.48 + (0.02) − (0.02) = 1.47 eV when fixed by the rival phases. The first start shown for this charge has a formation energy lower by 0.301 eV, and that one counts.

##### Charge −1

VASP printed this energy after each step of the relaxation, in eV, and then these last iterations.

```
   1 F= -.49644167E+03 E0= -.49644167E+03  d E =-.311092E-14
   1 F= -.49678689E+03 E0= -.49678689E+03  d E =-.496787E+03
   2 F= -.49696680E+03 E0= -.49696680E+03  d E =-.496967E+03
   3 F= -.49707097E+03 E0= -.49707097E+03  d E =-.497071E+03
   4 F= -.49713356E+03 E0= -.49713356E+03  d E =-.497134E+03
   5 F= -.49715698E+03 E0= -.49715698E+03  d E =-.497157E+03
   6 F= -.49716873E+03 E0= -.49716873E+03  d E =-.497169E+03
   7 F= -.49717342E+03 E0= -.49717342E+03  d E =-.497173E+03
   8 F= -.49717574E+03 E0= -.49717574E+03  d E =-.497176E+03
   1 F= -.49717722E+03 E0= -.49717722E+03  d E =-.137008E-18

       N       E                     dE             d eps       ncg     rms          rms(c)
DAV:   1    -0.497293825912E+03   -0.49729E+03   -0.50486E+00   188   0.630E+00    0.170E+00
DAV:   2    -0.497196769923E+03    0.97056E-01   -0.24933E-01   184   0.143E+00    0.956E-01
DAV:   3    -0.497175450163E+03    0.21320E-01   -0.11883E-01   188   0.887E-01    0.328E-01
DAV:   4    -0.497177352866E+03   -0.19027E-02   -0.20977E-02   200   0.364E-01    0.179E-01
DAV:   5    -0.497177221905E+03    0.13096E-03   -0.64863E-04   176   0.850E-02
   1 F= -.49717722E+03 E0= -.49717722E+03  d E =-.137008E-18

  free  energy   TOTEN  =      -497.17722190 eV
  energy  without entropy=     -497.17722190  energy(sigma->0) =     -497.17722190
```

It started from the perfect crystal's positions, slightly shaken. In 10 steps F fell by 0.74 eV, E0 ended at −497.1772 eV, and the largest force ended at 0.032 eV/Å. Its electrons are even in number, and this run had no unpaired spins. The relaxation and the second sampling of k took 5 min of wall time on 16 CPU cores.

Its atoms are H 1 to 49, Al 50 to 61, Cs 62 to 65 and Hg 66 to 68. These are the relaxed atoms nearest to the defect, and any others that moved far.

| Atom | From the defect (Å) | Offset x, y, z (Å) | Moved (Å) |
|---|---|---|---|
| H25 (the defect's) | 0.00 | 0.00 0.00 0.00 | 1.32 |
| Cs64 | 2.87 | 0.07 −2.76 −0.77 | 0.12 |
| Cs63 | 2.90 | −2.56 1.11 −0.82 | 0.34 |
| Cs65 | 2.91 | 2.58 1.08 −0.79 | 0.40 |
| H17 | 2.93 | 0.04 2.35 −1.75 | 0.15 |
| H14 | 3.17 | −1.06 2.70 1.29 | 0.22 |
| H7 | 3.25 | 0.05 0.39 −3.23 | 0.05 |
| H27 | 3.43 | 1.51 2.69 1.50 | 0.14 |
| H4 | 3.53 | 0.08 −2.84 2.10 | 0.08 |
| Hg66 | 3.65 | −2.87 −1.73 1.45 | 0.04 |
| H16 | 3.77 | −2.94 1.03 2.13 | 0.09 |
| Hg68 | 3.81 | 3.04 −1.76 1.47 | 0.07 |
| H3 | 3.81 | −2.93 −1.75 −1.68 | 0.08 |
| H35 | 3.81 | 0.07 −0.97 3.69 | 0.08 |

VASP's levels round the last filled one were these, in eV.

```
 k-point     1 :       0.2300   -0.2300    0.2500
  band No.  band energies     occupation
     74      -0.9476      2.00000
     75      -0.6560      2.00000
     76      -0.5490      2.00000
     77      -0.4948      2.00000
     78      -0.3697      2.00000
     79       1.0937      2.00000
     80       3.3618      0.00000
     81       3.6624      0.00000
     82       3.7389      0.00000
     83       3.9213      0.00000
     84       3.9835      0.00000
     85       4.2558      0.00000
```

The mean potential at the atoms differs from the perfect cell's so that +0.281 eV is added to each, and the perfect cell's highest filled level, 0.018 eV, is taken away. The shares are from VASP's projections on the atoms.

| Band | Level (eV) | Filling | Atoms spanned | Largest shares |
|---|---|---|---|---|
| 79 | 1.36 | 1.00 | 1.9 | H25 73%, Cs64 7%, Cs65 5% |
| 80 | 3.62 | 0.00 | 7 | Hg67 27%, Hg66 18%, Hg68 17% |

VASP's potentials at the atoms were these, in eV.

```
       1 -36.6356       2 -38.5208       3 -35.8749       4 -35.5779       5 -36.9969
       6 -37.0223       7 -36.8885       8 -36.8616       9 -36.9852      10 -36.8629
      11 -36.6775      12 -38.5352      13 -36.6576      14 -38.6027      15 -36.9158
      16 -35.6575      17 -35.8386      18 -37.0856      19 -36.8704      20 -36.8544
      21 -36.9070      22 -36.7943      23 -36.5601      24 -38.6225      25 -33.0240
      26 -36.6265      27 -38.4654      28 -35.8819      29 -35.6400      30 -37.0231
      31 -37.0037      32 -36.8377      33 -36.9805      34 -36.8658      35 -36.7743
      36 -36.6752      37 -38.4929      38 -36.6028      39 -38.7362      40 -37.0753
      41 -35.6678      42 -35.6760      43 -36.9204      44 -36.8716      45 -36.9212
      46 -36.8594      47 -36.7954      48 -36.5904      49 -38.7290      50 -81.7383
      51 -81.5802      52 -81.9663      53 -81.6826      54 -81.6554      55 -81.9926
      56 -81.7401      57 -81.6389      58 -82.0159      59 -81.7023      60 -81.6580
      61 -81.9960      62 -56.0335      63 -55.5425      64 -55.4492      65 -55.5706
      66 -46.7632      67 -47.0347      68 -46.8037
```

The point-charge model gives +0.268 eV for the images. Beyond 4.89 Å the 33 far atoms' potentials differ from the model's by +0.198 V, with a scatter of 0.064 V. So E_corr = 0.268 − (−1)(0.198) = +0.466 eV.

E_defect − E_perfect = −497.1772 − (−545.8374) = 48.660 eV.

With the second sampling of k the same atoms gave this.

```
   1 F= -.49738340E+03 E0= -.49738340E+03  d E =-.439834E-17
```

There the difference is −497.3834 − (−546.1529) = 48.769 eV. The error bar is √(0.109² + 0.064² + 0.001²), which is rounded to 0.13 eV.

Against the pure elements, with E_F = 0, E_f = 48.660 + (0.466) + (−49.055) − (−3.399) + (−1)(0.052) = 3.42 ± 0.13 eV. It becomes 3.42 + (0.02) − (0.02) = 3.41 eV when fixed by the rival phases.

##### Charge −1, another start, from the atoms of charge 0

VASP printed this energy after each step of the relaxation, in eV, and then these last iterations.

```
   1 F= -.49587113E+03 E0= -.49587113E+03  d E =-.137181E-16
   1 F= -.49622541E+03 E0= -.49622541E+03  d E =-.496225E+03
   2 F= -.49625291E+03 E0= -.49625291E+03  d E =-.496253E+03
   3 F= -.49628559E+03 E0= -.49628559E+03  d E =-.496286E+03
   4 F= -.49629055E+03 E0= -.49629055E+03  d E =-.496291E+03
   5 F= -.49629541E+03 E0= -.49629541E+03  d E =-.496295E+03
   6 F= -.49629719E+03 E0= -.49629719E+03  d E =-.496297E+03
   7 F= -.49629855E+03 E0= -.49629855E+03  d E =-.496299E+03
   8 F= -.49629948E+03 E0= -.49629948E+03  d E =-.496299E+03
   9 F= -.49630019E+03 E0= -.49630019E+03  d E =-.496300E+03
  10 F= -.49630107E+03 E0= -.49630107E+03  d E =-.496301E+03
  11 F= -.49630088E+03 E0= -.49630088E+03  d E =-.496301E+03
  12 F= -.49630180E+03 E0= -.49630180E+03  d E =-.496302E+03
  13 F= -.49630182E+03 E0= -.49630182E+03  d E =-.496302E+03
   1 F= -.49630250E+03 E0= -.49630250E+03  d E =-.708425E-27

       N       E                     dE             d eps       ncg     rms          rms(c)
DAV:   1    -0.496386592804E+03   -0.49639E+03   -0.28164E+00   188   0.479E+00    0.127E+00
DAV:   2    -0.496317522903E+03    0.69070E-01   -0.18296E-01   184   0.133E+00    0.702E-01
DAV:   3    -0.496301915439E+03    0.15607E-01   -0.81556E-02   188   0.897E-01    0.293E-01
DAV:   4    -0.496302669695E+03   -0.75426E-03   -0.17550E-02   208   0.408E-01    0.147E-01
DAV:   5    -0.496302508621E+03    0.16107E-03   -0.95135E-04   216   0.116E-01    0.537E-02
DAV:   6    -0.496302500822E+03    0.77989E-05   -0.14333E-04   112   0.460E-02
   1 F= -.49630250E+03 E0= -.49630250E+03  d E =-.708425E-27

  free  energy   TOTEN  =      -496.30250082 eV
  energy  without entropy=     -496.30250082  energy(sigma->0) =     -496.30250082
```

It started from an earlier relaxed structure of charge 0, whose atoms had ended in other places. In 15 steps F fell by 0.43 eV, E0 ended at −496.3025 eV, and the largest force ended at 0.049 eV/Å. Its electrons are even in number, and this run had no unpaired spins. The relaxation and the second sampling of k took 6 min of wall time on 16 CPU cores.

Its atoms are H 1 to 49, Al 50 to 61, Cs 62 to 65 and Hg 66 to 68. These are the relaxed atoms nearest to the defect, and any others that moved far.

| Atom | From the defect (Å) | Offset x, y, z (Å) | Moved (Å) |
|---|---|---|---|
| H25 (the defect's) | 0.00 | 0.00 0.00 0.00 | 0.15 |
| H17 | 0.76 | 0.00 0.34 −0.68 | 2.69 |
| H14 | 2.75 | −1.25 2.45 0.07 | 0.09 |
| H27 | 2.82 | 1.53 2.35 0.31 | 0.13 |
| H35 | 2.84 | 0.03 −1.29 2.53 | 0.06 |
| H20 | 3.02 | −1.15 0.88 2.65 | 0.03 |
| H46 | 3.05 | 1.21 0.88 2.66 | 0.03 |
| H16 | 3.13 | −2.91 0.71 0.91 | 0.03 |
| H41 | 3.16 | 2.94 0.72 0.92 | 0.04 |
| H37 | 3.28 | 1.21 3.03 0.32 | 0.15 |
| H4 | 3.35 | 0.03 −3.18 1.03 | 0.14 |
| H24 | 3.49 | −1.60 3.10 0.16 | 0.11 |
| Al52 | 3.58 | 0.03 0.07 3.58 | 0.07 |
| Hg66 | 3.62 | −2.97 −2.05 0.33 | 0.08 |
| Al53 | 4.59 | 0.00 1.85 −4.21 | 0.33 |

VASP's levels round the last filled one were these, in eV.

```
 k-point     1 :       0.2300   -0.2300    0.2500
  band No.  band energies     occupation
     74      -0.9080      2.00000
     75      -0.5901      2.00000
     76      -0.4554      2.00000
     77      -0.3921      2.00000
     78      -0.2907      2.00000
     79       2.1688      2.00000
     80       3.3856      0.00000
     81       3.6546      0.00000
     82       3.7867      0.00000
     83       3.8575      0.00000
     84       3.9311      0.00000
     85       4.2942      0.00000
```

The mean potential at the atoms differs from the perfect cell's so that +0.152 eV is added to each, and the perfect cell's highest filled level, 0.018 eV, is taken away. The shares are from VASP's projections on the atoms.

| Band | Level (eV) | Filling | Atoms spanned | Largest shares |
|---|---|---|---|---|
| 79 | 2.30 | 1.00 | 6.4 | Al53 37%, H7 5%, H18 5% |
| 80 | 3.52 | 0.00 | 6 | Hg67 29%, Hg66 21%, Hg68 17% |

VASP's potentials at the atoms were these, in eV.

```
       1 -36.4795       2 -38.4744       3 -35.7396       4 -35.2941       5 -36.8434
       6 -36.7981       7 -36.1436       8 -36.6392       9 -36.7719      10 -36.6791
      11 -36.4823      12 -38.4862      13 -36.1217      14 -38.5679      15 -36.8358
      16 -35.5657      17 -38.8442      18 -36.4686      19 -36.6800      20 -36.7113
      21 -36.6737      22 -36.6068      23 -36.3709      24 -38.5896      25 -38.7672
      26 -36.4743      27 -38.3667      28 -35.7406      29 -35.5754      30 -36.8007
      31 -36.8475      32 -36.6512      33 -36.7741      34 -36.6354      35 -36.4690
      36 -36.4795      37 -38.3692      38 -36.4655      39 -38.7362      40 -36.4606
      41 -35.5847      42 -35.6887      43 -36.8353      44 -36.6786      45 -36.6894
      46 -36.7158      47 -36.6134      48 -36.0210      49 -38.7340      50 -81.5443
      51 -81.2979      52 -81.8291      53 -80.9441      54 -81.4942      55 -81.6460
      56 -81.5426      57 -81.4639      58 -81.6087      59 -81.5477      60 -81.4971
      61 -81.6443      62 -55.7486      63 -55.8217      64 -56.0893      65 -55.8079
      66 -46.8164      67 -46.9928      68 -46.8235
```

The point-charge model gives +0.268 eV for the images. Beyond 4.89 Å the 32 far atoms' potentials differ from the model's by −0.018 V, with a scatter of 0.167 V. So E_corr = 0.268 − (−1)(−0.018) = +0.250 eV.

E_defect − E_perfect = −496.3025 − (−545.8374) = 49.535 eV.

With the second sampling of k the same atoms gave this.

```
   1 F= -.49660214E+03 E0= -.49660214E+03  d E =-.238565E-28
```

There the difference is −496.6021 − (−546.1529) = 49.551 eV. The error bar is √(0.016² + 0.167² + 0.000²), which is rounded to 0.17 eV.

Against the pure elements, with E_F = 0, E_f = 49.535 + (0.250) + (−49.055) − (−3.399) + (−1)(0.052) = 4.08 ± 0.17 eV. It becomes 4.08 + (0.02) − (0.02) = 4.07 eV when fixed by the rival phases. The first start shown for this charge has a formation energy lower by 0.659 eV, and that one counts.

##### Its transition levels

Its lowest states cross where E_F = (3.42 − (−1.26))/2 = 2.34 eV, from +1 to −1.

### Self-trapping

A carrier can trap itself in the perfect crystal, if the ions' relaxation pays for its confinement. To test that, it's added to the perfect supercell and started on one ion of the kind that makes up its band's edge, which needn't be the best site.

#### An added hole

VASP printed this energy after each step of the relaxation, in eV, and then these last iterations.

```
   1 F= -.54559178E+03 E0= -.54559178E+03  d E =-.328332E-11  mag=     1.0000
   1 F= -.54574869E+03 E0= -.54574869E+03  d E =-.545749E+03  mag=     1.0000
   2 F= -.54592916E+03 E0= -.54592916E+03  d E =-.545929E+03  mag=     1.0000
   3 F= -.54595131E+03 E0= -.54595131E+03  d E =-.545951E+03  mag=     1.0000
   4 F= -.54599034E+03 E0= -.54599034E+03  d E =-.545990E+03  mag=     1.0000
   5 F= -.54599831E+03 E0= -.54599831E+03  d E =-.545998E+03  mag=     1.0000
   6 F= -.54601111E+03 E0= -.54601111E+03  d E =-.546011E+03  mag=     1.0000
   7 F= -.54599216E+03 E0= -.54599216E+03  d E =-.545992E+03  mag=     1.0000
   8 F= -.54601902E+03 E0= -.54601902E+03  d E =-.546019E+03  mag=     1.0000
   9 F= -.54602048E+03 E0= -.54602048E+03  d E =-.546020E+03  mag=     1.0000
   1 F= -.54602081E+03 E0= -.54602081E+03  d E =-.260559E-13  mag=     1.0000

       N       E                     dE             d eps       ncg     rms          rms(c)
DAV:   1    -0.546202515482E+03   -0.54620E+03   -0.13215E+01   416   0.957E+00    0.270E+00
DAV:   2    -0.546030416265E+03    0.17210E+00   -0.49079E-01   400   0.196E+00    0.169E+00
DAV:   3    -0.546017727238E+03    0.12689E-01   -0.15506E-01   416   0.114E+00    0.690E-01
DAV:   4    -0.546021065543E+03   -0.33383E-02   -0.30691E-02   432   0.517E-01    0.237E-01
DAV:   5    -0.546020829514E+03    0.23603E-03   -0.23890E-03   432   0.159E-01    0.788E-02
DAV:   6    -0.546020812713E+03    0.16801E-04   -0.41310E-04   328   0.618E-02
   1 F= -.54602081E+03 E0= -.54602081E+03  d E =-.260559E-13  mag=     1.0000

  free  energy   TOTEN  =      -546.02081271 eV
  energy  without entropy=     -546.02081271  energy(sigma->0) =     -546.02081271
```

It started from the perfect crystal's positions, with the bonds round one or two ions bent to hold the extra charge, slightly shaken. In 11 steps F fell by 0.43 eV, E0 ended at −546.0208 eV, and the largest force ended at 0.021 eV/Å. The cell's moment is 1.00 μB. The relaxation and the second sampling of k took 6 min of wall time on 16 CPU cores.

Its atoms are H 1 to 48, Al 49 to 60, Cs 61 to 64 and Hg 65 to 68. These are the relaxed atoms nearest to the carrier, which is placed at the centre of the change in the moments, and any others that moved far or hold much spin, with the moments that VASP found in their spheres.

| Atom | From the carrier (Å) | Offset x, y, z (Å) | Moved (Å) | Moment (μB) |
|---|---|---|---|---|
| Hg67 | 1.48 | −1.22 0.82 −0.18 | 0.40 | 0.10 |
| Hg66 | 1.76 | 1.70 −0.44 0.10 | 0.45 | 0.14 |
| H28 | 2.22 | −1.18 −1.81 0.49 | 0.02 | 0.00 |
| H10 | 2.44 | −1.19 −0.01 2.13 | 0.01 | 0.01 |
| H16 | 2.73 | 1.71 2.07 0.50 | 0.07 | 0.00 |
| H32 | 2.89 | 0.55 −1.77 2.21 | 0.02 | 0.00 |
| Al56 | 3.02 | −1.20 −1.78 2.13 | 0.03 | 0.00 |
| H35 | 3.05 | 1.73 0.48 2.46 | 0.03 | 0.01 |
| H21 | 3.09 | −0.02 2.15 2.22 | 0.01 | 0.00 |
| Cs61 | 3.40 | −1.20 −1.91 −2.54 | 0.07 | 0.00 |
| H36 | 3.47 | 0.03 −3.47 −0.11 | 0.05 | 0.00 |
| Al53 | 3.54 | 1.72 2.24 2.14 | 0.05 | 0.00 |
| Al57 | 3.67 | −1.19 1.38 3.19 | 0.02 | 0.00 |
| H2 | 3.72 | 0.31 3.70 −0.21 | 0.04 | 0.00 |
| Hg68 | 4.15 | −4.12 −0.48 0.07 | 0.40 | 0.13 |
| Hg65 | 4.69 | 4.62 0.82 −0.18 | 0.39 | 0.10 |

VASP's levels round the last filled one were these, in eV.

```
 spin component 1
 k-point     1 :       0.2300   -0.2300    0.2500
  band No.  band energies     occupation
     79      -0.7236      1.00000
     80      -0.5389      1.00000
     81      -0.3779      1.00000
     82      -0.2044      1.00000
     83      -0.1677      1.00000
     84       0.2446      1.00000
     85       2.8589      0.00000
     86       3.8098      0.00000
     87       3.8952      0.00000
     88       3.9610      0.00000
     89       4.2276      0.00000
     90       4.2492      0.00000
 spin component 2
 k-point     1 :       0.2300   -0.2300    0.2500
  band No.  band energies     occupation
     78      -0.8812      1.00000
     79      -0.6266      1.00000
     80      -0.4762      1.00000
     81      -0.3443      1.00000
     82      -0.1431      1.00000
     83      -0.0949      1.00000
     84       0.5537      0.00000
     85       2.9265      0.00000
     86       3.8737      0.00000
     87       3.9759      0.00000
     88       4.0348      0.00000
     89       4.2751      0.00000
```

The mean potential at the atoms differs from the perfect cell's so that −0.002 eV is added to each, and the perfect cell's highest filled level, 0.018 eV, is taken away. The shares are from VASP's projections on the atoms.

| Spin | Band | Level (eV) | Filling | Atoms spanned | Largest shares |
|---|---|---|---|---|---|
| up | 84 | 0.22 | 1.00 | 6.9 | Hg66 22%, Hg68 21%, Hg67 17% |
| up | 85 | 2.84 | 0.00 | 5.4 | Hg65 22%, Hg67 22%, Hg66 21% |
| down | 83 | −0.12 | 1.00 | 16.9 | Hg68 12%, H16 11%, Hg66 11% |
| down | 84 | 0.53 | 0.00 | 6 | Hg66 24%, Hg68 22%, Hg67 18% |
| down | 85 | 2.91 | 0.00 | 5.3 | Hg65 22%, Hg67 22%, Hg66 21% |

VASP's potentials at the atoms were these, in eV.

```
       1 -36.3951       2 -38.0155       3 -35.5088       4 -35.3812       5 -36.6607
       6 -36.6637       7 -36.6154       8 -36.6309       9 -36.6289      10 -36.6813
      11 -36.4296      12 -38.0321      13 -36.2956      14 -38.2328      15 -36.6424
      16 -35.4567      17 -35.5208      18 -36.6520      19 -36.5945      20 -36.5385
      21 -36.5368      22 -36.5360      23 -36.2621      24 -38.2275      25 -36.4080
      26 -38.0143      27 -35.5138      28 -35.3827      29 -36.6648      30 -36.6674
      31 -36.6158      32 -36.6280      33 -36.6251      34 -36.6805      35 -36.4550
      36 -38.0303      37 -36.2960      38 -38.2306      39 -36.6394      40 -35.4273
      41 -35.5207      42 -36.6474      43 -36.5850      44 -36.5315      45 -36.5292
      46 -36.5282      47 -36.2610      48 -38.2236      49 -81.4210      50 -81.2885
      51 -81.6606      52 -81.3859      53 -81.3256      54 -81.6505      55 -81.4252
      56 -81.2881      57 -81.6600      58 -81.3858      59 -81.3124      60 -81.6486
      61 -55.4951      62 -55.5221      63 -55.4944      64 -55.5181      65 -47.0785
      66 -46.9999      67 -47.0810      68 -46.9718
```

The point-charge model gives +0.268 eV for the images. Beyond 4.89 Å the 27 far atoms' potentials differ from the model's by +0.084 V, with a scatter of 0.055 V. So E_corr = 0.268 − (+1)(0.084) = +0.184 eV.

E_defect − E_perfect = −546.0208 − (−545.8374) = −0.183 eV.

With the second sampling of k the same atoms gave this.

```
   1 F= -.54610304E+03 E0= -.54610202E+03  d E =-.202833E-02  mag=     1.0000
```

There the difference is −546.1020 − (−546.1529) = 0.051 eV. The error bar is √(0.234² + 0.055² + 0.000²), which is rounded to 0.24 eV.

Against a free hole at the band's edge its energy is −0.183 + 0.184 + (+1)(0.052) = +0.05 ± 0.24 eV, or +0.27 eV with the edge of r²SCAN+rVV10. A negative value means that it traps itself.

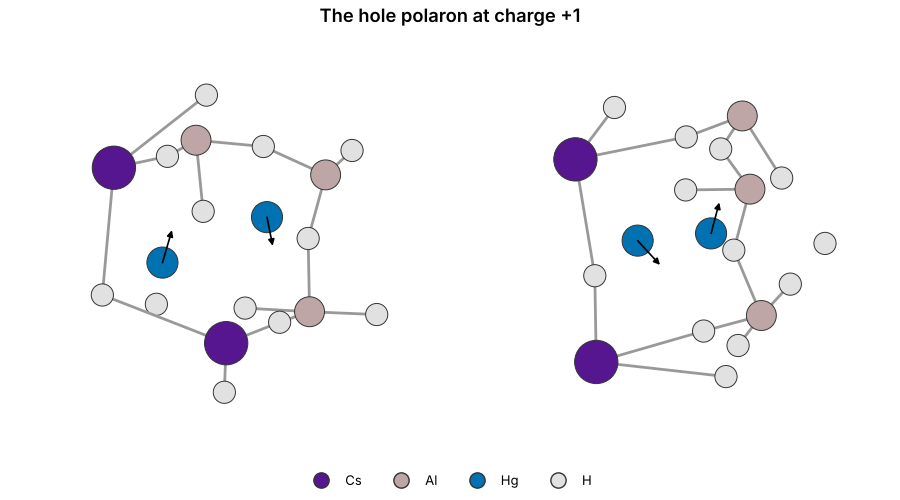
The relaxed atoms within 4.1 Å of the hole polaron at charge +1, in two views. An arrow starts at an atom's new place and shows the move that brought it there, 2 times enlarged, where that is over 0.1 Å.

#### An added electron

VASP printed this energy after each step of the relaxation, in eV, and then these last iterations.

```
   1 F= -.54214686E+03 E0= -.54214686E+03  d E =-.124731E-34  mag=     1.0010
   1 F= -.54231246E+03 E0= -.54231246E+03  d E =-.542312E+03  mag=     1.0000
   2 F= -.54248446E+03 E0= -.54248446E+03  d E =-.542484E+03  mag=     1.0000
   3 F= -.54254070E+03 E0= -.54254070E+03  d E =-.542541E+03  mag=     1.0000
   4 F= -.54261345E+03 E0= -.54261345E+03  d E =-.542613E+03  mag=     1.0000
   5 F= -.54264832E+03 E0= -.54264832E+03  d E =-.542648E+03  mag=     1.0000
   6 F= -.54266438E+03 E0= -.54266438E+03  d E =-.542664E+03  mag=     1.0000
   7 F= -.54266917E+03 E0= -.54266917E+03  d E =-.542669E+03  mag=     1.0000
   8 F= -.54267099E+03 E0= -.54267099E+03  d E =-.542671E+03  mag=     1.0000
   9 F= -.54267173E+03 E0= -.54267173E+03  d E =-.542672E+03  mag=     1.0000
  10 F= -.54267236E+03 E0= -.54267236E+03  d E =-.542672E+03  mag=     1.0000
  11 F= -.54267354E+03 E0= -.54267354E+03  d E =-.542674E+03  mag=     1.0000
  12 F= -.54267491E+03 E0= -.54267491E+03  d E =-.542675E+03  mag=     1.0000
  13 F= -.54267658E+03 E0= -.54267658E+03  d E =-.542677E+03  mag=     1.0000
  14 F= -.54267808E+03 E0= -.54267808E+03  d E =-.542678E+03  mag=     1.0000
  15 F= -.54267985E+03 E0= -.54267985E+03  d E =-.542680E+03  mag=     1.0000
  16 F= -.54268164E+03 E0= -.54268164E+03  d E =-.542682E+03  mag=     1.0000
  17 F= -.54268081E+03 E0= -.54268081E+03  d E =-.542681E+03  mag=     1.0000
  18 F= -.54268334E+03 E0= -.54268334E+03  d E =-.542683E+03  mag=     1.0000
  19 F= -.54262942E+03 E0= -.54262942E+03  d E =-.542629E+03  mag=     1.0000
  20 F= -.54268395E+03 E0= -.54268395E+03  d E =-.542684E+03  mag=     1.0000
  21 F= -.54266183E+03 E0= -.54266183E+03  d E =-.542662E+03  mag=     1.0000
   1 F= -.54268391E+03 E0= -.54268391E+03  d E =-.988210E-28  mag=     1.0000

       N       E                     dE             d eps       ncg     rms          rms(c)
...
DAV:   3    -0.542617301328E+03    0.10117E+01   -0.52583E+00   464   0.734E+00    0.754E+00
DAV:   4    -0.542668822703E+03   -0.51521E-01   -0.12461E+00   464   0.354E+00    0.160E+00
DAV:   5    -0.542684669618E+03   -0.15847E-01   -0.16333E-01   464   0.121E+00    0.585E-01
DAV:   6    -0.542683974656E+03    0.69496E-03   -0.73486E-03   448   0.285E-01    0.283E-01
DAV:   7    -0.542683870095E+03    0.10456E-03   -0.30402E-03   432   0.188E-01    0.576E-02
DAV:   8    -0.542683910011E+03   -0.39916E-04   -0.53575E-04   376   0.761E-02
   1 F= -.54268391E+03 E0= -.54268391E+03  d E =-.988210E-28  mag=     1.0000

  free  energy   TOTEN  =      -542.68391001 eV
  energy  without entropy=     -542.68391001  energy(sigma->0) =     -542.68391001
```

It started from the perfect crystal's positions, with the bonds round one or two ions bent to hold the extra charge, slightly shaken. In 23 steps F fell by 0.54 eV, E0 ended at −542.6839 eV, and the largest force ended at 0.048 eV/Å. The cell's moment is 1.00 μB. The relaxation and the second sampling of k took 10 min of wall time on 16 CPU cores.

Its atoms are H 1 to 48, Al 49 to 60, Cs 61 to 64 and Hg 65 to 68. None ended more than 0.28 Å from its place in the perfect crystal.

VASP's levels round the last filled one were these, in eV.

```
 spin component 1
 k-point     1 :       0.2300   -0.2300    0.2500
  band No.  band energies     occupation
     80      -0.5402      1.00000
     81      -0.4434      1.00000
     82      -0.2516      1.00000
     83      -0.1844      1.00000
     84       0.2718      1.00000
     85       2.9957      1.00000
     86       3.7377      0.00000
     87       3.7988      0.00000
     88       3.8239      0.00000
     89       4.1154      0.00000
     90       4.2779      0.00000
     91       4.3628      0.00000
 spin component 2
 k-point     1 :       0.2300   -0.2300    0.2500
  band No.  band energies     occupation
     79      -0.7843      1.00000
     80      -0.5186      1.00000
     81      -0.4320      1.00000
     82      -0.2195      1.00000
     83      -0.1399      1.00000
     84       0.3433      1.00000
     85       3.4392      0.00000
     86       3.8463      0.00000
     87       3.8815      0.00000
     88       3.9007      0.00000
     89       4.1403      0.00000
     90       4.3804      0.00000
```

The mean potential at the atoms differs from the perfect cell's so that +0.075 eV is added to each, and the perfect cell's highest filled level, 0.018 eV, is taken away. The shares are from VASP's projections on the atoms.

| Spin | Band | Level (eV) | Filling | Atoms spanned | Largest shares |
|---|---|---|---|---|---|
| up | 84 | 0.33 | 1.00 | 6.2 | Hg66 23%, Hg68 22%, Hg67 18% |
| up | 85 | 3.05 | 1.00 | 6.2 | Hg65 20%, Hg67 20%, Hg68 19% |
| up | 86 | 3.80 | 0.00 | 14.9 | Hg68 14%, Hg66 13%, Hg65 9% |
| down | 84 | 0.40 | 1.00 | 5.9 | Hg66 23%, Hg68 23%, Hg67 18% |
| down | 85 | 3.50 | 0.00 | 6.5 | Hg65 20%, Hg67 20%, Hg68 19% |

The orbital that holds the electron, or part of it, spans 6.2 atoms and lies near the conduction band's edge, so the electron has gone to the band. It didn't trap itself from this one start, though another start might find a trapped state.

### All the formation energies

| Defect | Charge | fixed by the rival phases (eV) | Error bar (eV) |
|---|---|---|---|
| Cs vacancy | +1 | 1.27 | 0.17 |
| Cs vacancy | 0 | 2.20 | 0.02 |
| Cs vacancy | −1 | 2.86 | 0.08 |
| Cs interstitial | +1 | −1.17 | 0.15 |
| Cs-on-Al antisite | 0 | 3.14 | 0.13 |
| Cs-on-Al antisite | −1 | 6.10 | 0.26 |
| Cs-on-Al antisite | −2 | 7.93 | 0.55 |
| Cs-on-Hg antisite | +1 | −1.98 | 0.16 |
| Al vacancy | +1 | 1.02 | 0.16 |
| Al vacancy | 0 | 3.16 | 0.10 |
| Al vacancy | −1 | 4.64 | 0.17 |
| Al vacancy | −2 | 8.28 | 0.32 |
| Al vacancy | −3 | 11.45 | 0.39 |
| Al interstitial | +3 | −1.12 | 0.69 |
| Al interstitial | +2 | −0.03 | 0.38 |
| Al interstitial | +1 | 0.93 | 0.12 |
| Al-on-Cs antisite | +2 | −0.62 | 0.52 |
| Al-on-Cs antisite | +1 | 0.97 | 0.18 |
| Al-on-Cs antisite | 0 | 2.43 | 0.05 |
| Al-on-Hg antisite | +1 | −0.08 | 0.12 |
| Al-on-Hg antisite | 0 | 1.96 | 0.14 |
| Al-on-Hg antisite | −1 | 5.06 | 0.72 |
| Al-on-H antisite | +4 | −1.46 | 1.05 |
| Al-on-H antisite | +3 | −1.33 | 0.61 |
| Al-on-H antisite | +2 | −1.97 | 0.34 |
| Al-on-H antisite | +1 | −0.15 | 0.13 |
| Al-on-H antisite | 0 | 2.14 | 0.01 |
| Hg vacancy | 0 | 0.03 | 0.10 |
| Hg interstitial | +2 | −0.66 | 0.41 |
| Hg interstitial | +1 | 0.15 | 0.15 |
| Hg interstitial | 0 | 0.34 | 0.10 |
| Hg-on-Cs antisite | +1 | 0.56 | 0.16 |
| Hg-on-Cs antisite | 0 | 2.12 | 0.17 |
| Hg-on-Cs antisite | −1 | 2.76 | 0.09 |
| Hg-on-Al antisite | +1 | 2.52 | 0.17 |
| Hg-on-Al antisite | 0 | 3.56 | 0.02 |
| Hg-on-Al antisite | −1 | 4.62 | 0.11 |
| Hg-on-H antisite | +3 | −1.00 | 1.27 |
| Hg-on-H antisite | +2 | −0.70 | 0.28 |
| Hg-on-H antisite | +1 | −0.73 | 0.11 |
| Hg-on-H antisite | 0 | 1.58 | 0.13 |
| Hg-on-H antisite | −1 | 4.47 | 0.07 |
| H vacancy | +1 | −1.24 | 0.11 |
| H vacancy | 0 | 1.09 | 0.01 |
| H vacancy | −1 | 3.87 | 0.07 |
| H interstitial | +1 | −0.80 | 0.12 |
| H interstitial | 0 | 1.43 | 0.08 |
| H interstitial | −1 | 3.46 | 0.42 |
| H-on-Al antisite | 0 | 3.38 | 0.25 |
| H-on-Al antisite | −1 | 5.82 | 0.24 |
| H-on-Al antisite | −2 | 7.77 | 0.37 |
| H-on-Hg antisite | +1 | −1.27 | 0.17 |
| H-on-Hg antisite | 0 | 1.17 | 0.08 |
| H-on-Hg antisite | −1 | 3.41 | 0.13 |

These are for a Fermi level at the valence band's top, and each grows by its charge times the Fermi level.

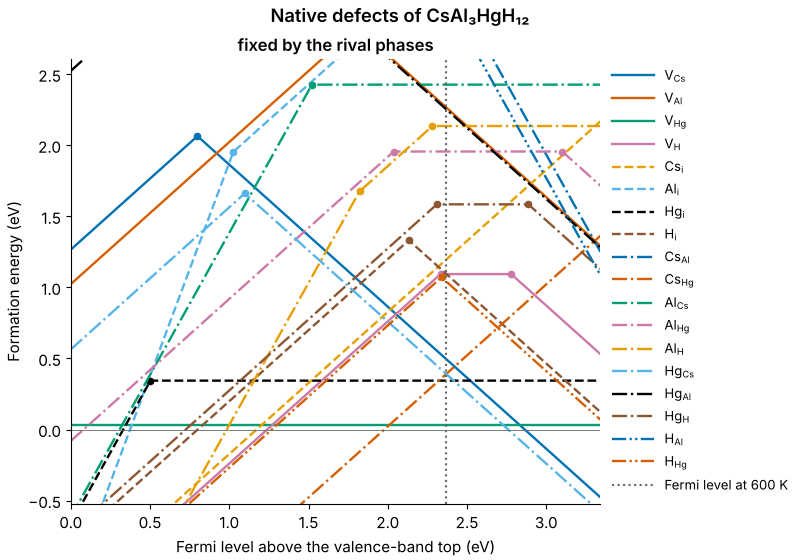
Each defect's formation energy against the Fermi level, in the lowest of the charge states that gave an energy, at the chemical potentials that the neighbouring phases fix. A line's slope is the charge, and a dot is a transition level. Vacancies (V) are solid, interstitials (i) dashed and antisites dash-dotted. The dotted line is the Fermi level at which the undoped crystal is neutral at 600 K. Lines above 2.6 eV or below −0.5 eV are cut off.

| Defect | Transition levels (eV above the valence band's top) |
|---|---|
| Cs vacancy | (+1/−1) at 0.80 ± 0.10 |
| Cs interstitial | +1 throughout, of the charges tried |
| Cs-on-Al antisite | (0/−2) at 2.40 ± 0.26 |
| Cs-on-Hg antisite | +1 throughout, of the charges tried |
| Al vacancy | (+1/−1) at 1.81 ± 0.08 |
| Al interstitial | (+3/+1) at 1.03 ± 0.35 |
| Al-on-Cs antisite | (+2/0) at 1.52 ± 0.26 |
| Al-on-Hg antisite | (+1/0) at 2.04 ± 0.18; (0/−1) at 3.10 ± 0.59 |
| Al-on-H antisite | (+2/+1) at 1.82 ± 0.36; (+1/0) at 2.28 ± 0.13 |
| Hg vacancy | 0 throughout, of the charges tried |
| Hg interstitial | (+2/0) at 0.50 ± 0.20 |
| Hg-on-Cs antisite | (+1/−1) at 1.10 ± 0.09 |
| Hg-on-Al antisite | (+1/0) at 1.04 ± 0.16; (0/−1) at 1.06 ± 0.11 |
| Hg-on-H antisite | (+3/+1) at 0.14 ± 0.65; (+1/0) at 2.31 ± 0.14; (0/−1) at 2.89 ± 0.15 |
| H vacancy | (+1/0) at 2.33 ± 0.11; (0/−1) at 2.78 ± 0.07 |
| H interstitial | (+1/−1) at 2.13 ± 0.22 |
| H-on-Al antisite | (0/−2) at 2.19 ± 0.21 |
| H-on-Hg antisite | (+1/−1) at 2.34 ± 0.06 |

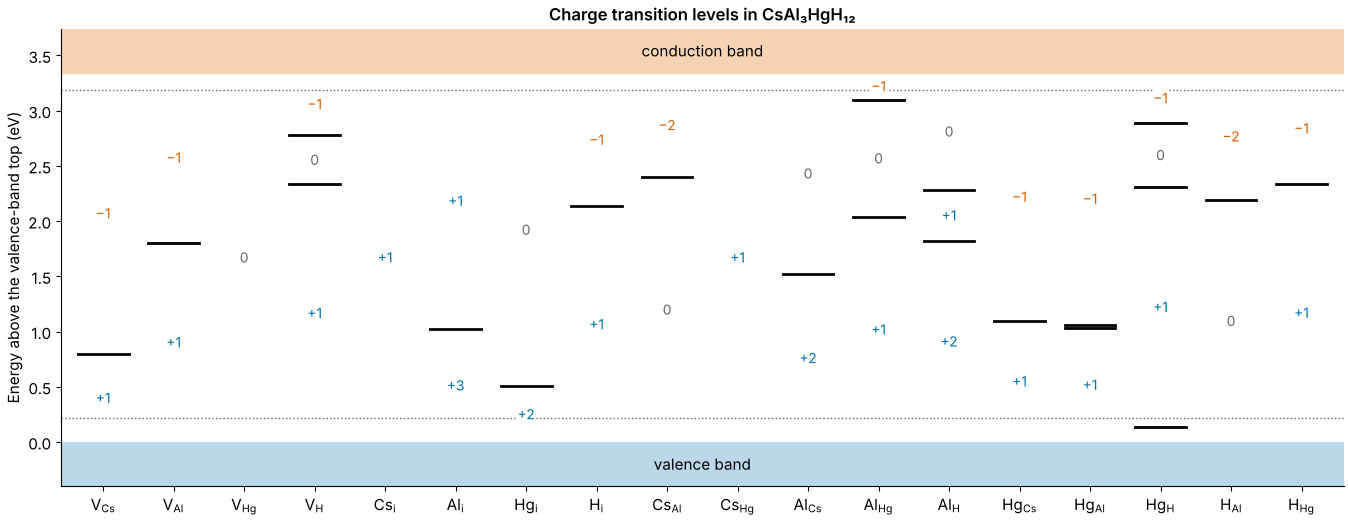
Each defect's transition levels in the gap, as black bars, with the charge that it takes for a Fermi level between them. Only some charges were tried, so a level can be missing, most of all for a dear defect. A defect without a bar keeps one of those charges across the gap, and a range too narrow for a label has none. The band edges are HSE06's, and the dotted lines are those of r²SCAN+rVV10.

### Disorder that keeps the composition

A set of defects that changes neither the composition nor the charge has an energy that depends on no chemical potential or band edge. Its members are far apart, and take the cheapest of their calculated charges that cancel, one for each kind. Where a charge gave no energy, that can force unlikely ones, and the sum is only an upper bound. In its error bar their changes with k add with their signs.

| Set | Defects | Their E_f against the pure elements (eV) | Sum (eV) | For each defect (eV) |
|---|---|---|---|---|
| Hg Frenkel pair | Hg vacancy at 0, Hg interstitial at 0 | (0.01) + (0.36) | 0.37 ± 0.20 | 0.19 |
| Cs–Hg exchange | Cs-on-Hg antisite at +1, Hg-on-Cs antisite at −1 | (−3.48) + (4.26) | 0.78 ± 0.23 | 0.39 |
| Cs Frenkel pair | Cs vacancy at −1, Cs interstitial at +1 | (4.35) + (−2.66) | 1.69 ± 0.20 | 0.85 |
| H Frenkel pair | H vacancy at +1, H interstitial at −1 | (−1.26) + (3.49) | 2.23 ± 0.44 | 1.11 |
| Hg–H exchange | Hg-on-H antisite at +1, H-on-Hg antisite at −1 | (−0.73) + (3.42) | 2.69 ± 0.15 | 1.34 |
| Schottky set | 3 × Al vacancy at 0, Cs vacancy at 0, 12 × H vacancy at 0, Hg vacancy at 0 | 3 × (3.46) + (3.69) + 12 × (1.07) + (0.01), with 17 atoms returned to the crystal at −0.123 each | 24.84 ± 0.34 | 1.46 |
| Al–Hg exchange | Al-on-Hg antisite at +1, Hg-on-Al antisite at −1 | (−0.40) + (4.94) | 4.54 ± 0.16 | 2.27 |
| Al–H exchange | Al-on-H antisite at 0, H-on-Al antisite at 0 | (1.81) + (3.71) | 5.52 ± 0.27 | 2.76 |
| Al Frenkel pair | Al vacancy at −1, Al interstitial at +1 | (4.94) + (0.63) | 5.56 ± 0.18 | 2.78 |
| Cs–Al exchange | Cs-on-Al antisite at 0, Al-on-Cs antisite at 0 | (1.95) + (3.62) | 5.57 ± 0.08 | 2.78 |

### A larger supercell

The error bars leave out the supercell's size, so the leading defects were relaxed again in 170 atoms, a cell with edges of 12.66, 13.04 and 14.07 Å. Only the directions in which it grew are tested. Each started from the smaller cell's displacements, with the k-point (0.230, 0.270, −0.292).

The perfect supercell's runs took 12 min of wall time on 16 CPU cores. VASP's last iterations for it, and its energy in eV, were these.

```
       N       E                     dE             d eps       ncg     rms          rms(c)
...
DAV:   3    -0.136491996397E+04    0.93293E+00   -0.49520E+00   488   0.465E+00    0.229E+00
DAV:   4    -0.136498262549E+04   -0.62662E-01   -0.12954E+00   480   0.219E+00    0.119E+00
DAV:   5    -0.136497030443E+04    0.12321E-01   -0.63015E-02   488   0.647E-01    0.365E-01
DAV:   6    -0.136496881268E+04    0.14918E-02   -0.12471E-02   488   0.258E-01    0.203E-01
DAV:   7    -0.136496842994E+04    0.38274E-03   -0.15155E-03   400   0.995E-02    0.116E-01
DAV:   8    -0.136496831935E+04    0.11059E-03   -0.14160E-03   368   0.928E-02
   1 F= -.13649683E+04 E0= -.13649683E+04  d E =-.125745E-24

  free  energy   TOTEN  =     -1364.96831935 eV
  energy  without entropy=    -1364.96831935  energy(sigma->0) =    -1364.96831935
```

It printed this electrostatic potential at each atom, as an electron's energy in eV. Its atoms are H 1 to 120, Al 121 to 150, Cs 151 to 160 and Hg 161 to 170.

```
       1 -36.3190       2 -38.1650       3 -35.5696       4 -35.3509       5 -36.7132
       6 -36.7148       7 -36.6325       8 -36.6443       9 -36.6422      10 -36.5832
      11 -36.3426      12 -38.1807      13 -36.3469      14 -38.3861      15 -36.7475
      16 -35.3723      17 -35.5988      18 -36.7535      19 -36.5237      20 -36.5867
      21 -36.5798      22 -36.4598      23 -36.2841      24 -38.3832      25 -36.3177
      26 -38.1658      27 -35.5701      28 -35.3520      29 -36.7124      30 -36.7163
      31 -36.6327      32 -36.6439      33 -36.6413      34 -36.5838      35 -36.3413
      36 -38.1820      37 -36.3477      38 -38.3864      39 -36.7471      40 -35.3715
      41 -35.5994      42 -36.7541      43 -36.5257      44 -36.5887      45 -36.5805
      46 -36.4594      47 -36.2838      48 -38.3831      49 -36.3195      50 -38.1669
      51 -35.5697      52 -35.3511      53 -36.7154      54 -36.7174      55 -36.6315
      56 -36.6432      57 -36.6424      58 -36.5822      59 -36.3422      60 -38.1824
      61 -36.3455      62 -38.3869      63 -36.7472      64 -35.3720      65 -35.5988
      66 -36.7536      67 -36.5262      68 -36.5887      69 -36.5810      70 -36.4600
      71 -36.2840      72 -38.3830      73 -36.3186      74 -38.1644      75 -35.5697
      76 -35.3509      77 -36.7132      78 -36.7157      79 -36.6302      80 -36.6415
      81 -36.6413      82 -36.5815      83 -36.3423      84 -38.1802      85 -36.3471
      86 -38.3855      87 -36.7466      88 -35.3738      89 -35.5984      90 -36.7557
      91 -36.5259      92 -36.5872      93 -36.5791      94 -36.4573      95 -36.2842
      96 -38.3824      97 -36.3185      98 -38.1664      99 -35.5700     100 -35.3501
     101 -36.7123     102 -36.7166     103 -36.6322     104 -36.6443     105 -36.6406
     106 -36.5832     107 -36.3419     108 -38.1823     109 -36.3473     110 -38.3864
     111 -36.7480     112 -35.3715     113 -35.5996     114 -36.7532     115 -36.5249
     116 -36.5883     117 -36.5815     118 -36.4576     119 -36.2825     120 -38.3827
     121 -81.4254     122 -81.3405     123 -81.6739     124 -81.4671     125 -81.3457
     126 -81.6996     127 -81.4256     128 -81.3413     129 -81.6747     130 -81.4673
     131 -81.3452     132 -81.6995     133 -81.4257     134 -81.3410     135 -81.6741
     136 -81.4669     137 -81.3457     138 -81.6996     139 -81.4254     140 -81.3406
     141 -81.6744     142 -81.4667     143 -81.3460     144 -81.6991     145 -81.4258
     146 -81.3409     147 -81.6741     148 -81.4673     149 -81.3453     150 -81.6992
     151 -55.6165     152 -55.6355     153 -55.6174     154 -55.6363     155 -55.6168
     156 -55.6371     157 -55.6179     158 -55.6341     159 -55.6192     160 -55.6361
     161 -46.7405     162 -46.5576     163 -46.7390     164 -46.5569     165 -46.7385
     166 -46.5588     167 -46.7404     168 -46.5573     169 -46.7389     170 -46.5574
```

#### The Cs-on-Hg antisite at +1

VASP's energies, step by step, were these.

```
   1 F= -.13439240E+04 E0= -.13439240E+04  d E =-.133504E-16  mag=    -0.0001
   1 F= -.13439836E+04 E0= -.13439836E+04  d E =-.134398E+04  mag=    -0.0000
   2 F= -.13441074E+04 E0= -.13441074E+04  d E =-.134411E+04  mag=    -0.0000
   3 F= -.13441443E+04 E0= -.13441443E+04  d E =-.134414E+04  mag=    -0.0000
   4 F= -.13441621E+04 E0= -.13441621E+04  d E =-.134416E+04  mag=     0.0000
   5 F= -.13441656E+04 E0= -.13441656E+04  d E =-.134417E+04  mag=     0.0000
   6 F= -.13441694E+04 E0= -.13441694E+04  d E =-.134417E+04  mag=    -0.0000
   7 F= -.13441701E+04 E0= -.13441701E+04  d E =-.134417E+04  mag=     0.0000
   8 F= -.13441713E+04 E0= -.13441713E+04  d E =-.134417E+04  mag=     0.0000
   9 F= -.13441722E+04 E0= -.13441722E+04  d E =-.134417E+04  mag=    -0.0000
  10 F= -.13441723E+04 E0= -.13441723E+04  d E =-.134417E+04  mag=     0.0000
  11 F= -.13441727E+04 E0= -.13441727E+04  d E =-.134417E+04  mag=     0.0000
  12 F= -.13441329E+04 E0= -.13441329E+04  d E =-.134413E+04  mag=     0.0000
  13 F= -.13441716E+04 E0= -.13441716E+04  d E =-.134417E+04  mag=    -0.0000
   1 F= -.13441734E+04 E0= -.13441734E+04  d E =-.195213E-23  mag=     0.0000

  free  energy   TOTEN  =     -1344.17340368 eV
  energy  without entropy=    -1344.17340368  energy(sigma->0) =    -1344.17340368
```

Its potentials at the atoms were these. Its atoms are H 1 to 120, Al 121 to 150, Cs 151 to 161 and Hg 162 to 170.

```
       1 -36.1655       2 -38.0980       3 -35.6453       4 -35.2207       5 -36.5486
       6 -36.5498       7 -36.5138       8 -36.5368       9 -36.5609      10 -36.5303
      11 -36.2092      12 -38.1057      13 -36.2169      14 -38.2549      15 -36.6607
      16 -35.3937      17 -35.4748      18 -36.6426      19 -36.4357      20 -36.5243
      21 -36.5284      22 -36.3882      23 -36.2380      24 -38.2531      25 -36.2131
      26 -38.0911      27 -35.4369      28 -35.4428      29 -36.6141      30 -36.5913
      31 -36.5592      32 -36.6258      33 -36.5354      34 -36.4749      35 -36.2407
      36 -38.0925      37 -36.3241      38 -38.2008      39 -36.6556      40 -35.2177
      41 -35.5253      42 -36.7164      43 -36.4477      44 -36.5085      45 -36.4920
      46 -36.3562      47 -36.1702      48 -38.1958      49 -36.2444      50 -38.0753
      51 -35.5095      52 -35.2371      53 -36.6620      54 -36.6771      55 -36.5414
      56 -36.5792      57 -36.6444      58 -36.5229      59 -36.2580      60 -38.0863
      61 -36.2380      62 -38.3094      63 -36.6323      64 -35.3385      65 -35.4914
      66 -36.6421      67 -36.4242      68 -36.4897      69 -36.5129      70 -36.3701
      71 -36.1489      72 -38.2984      73 -36.2339      74 -37.9924      75 -35.4916
      76 -35.2270      77 -36.6347      78 -36.6429      79 -36.5473      80 -36.5143
      81 -36.5176      82 -36.4768      83 -36.2462      84 -38.0107      85 -36.3055
      86 -38.2605      87 -36.7868      88 -35.3458      89 -35.5088      90 -36.7583
      91 -36.4864      92 -36.4914      93 -36.4311      94 -36.3466      95 -36.2495
      96 -38.2570      97 -36.2902      98 -38.4369      99 -35.4649     100 -35.4628
     101 -36.6486     102 -36.6443     103 -36.5372     104 -36.7165     105 -36.7195
     106 -36.4612     107 -36.3756     108 -38.4565     109 -36.2469     110 -38.6870
     111 -36.6571     112 -35.2862     113 -35.4942     114 -36.6586     115 -36.3915
     116 -36.4272     117 -36.4393     118 -36.4156     119 -36.1587     120 -38.6443
     121 -81.4582     122 -81.2055     123 -81.5703     124 -81.3446     125 -81.3290
     126 -81.6194     127 -81.3101     128 -81.3568     129 -81.5932     130 -81.4106
     131 -81.2180     132 -81.6500     133 -81.3321     134 -81.2322     135 -81.5845
     136 -81.3409     137 -81.2672     138 -81.5823     139 -81.3184     140 -81.2193
     141 -81.5755     142 -81.4015     143 -81.2660     144 -81.6591     145 -81.3709
     146 -81.3691     147 -81.5960     148 -81.3573     149 -81.2615     150 -81.6145
     151 -55.6840     152 -55.7205     153 -55.7415     154 -55.4466     155 -55.4889
     156 -55.6866     157 -55.5160     158 -55.4664     159 -55.5101     160 -55.4650
     161 -55.4628     162 -46.8107     163 -46.5872     164 -46.3955     165 -46.6096
     166 -46.4983     167 -46.8023     168 -46.4942     169 -46.5706     170 -46.3973
```

The difference from the perfect cell is −1344.1734 − (−1364.9683) = 20.795 eV, and E_corr = 0.200 − (+1)(−0.045) = +0.245 eV. So the formation energy changes by (21.040) − (20.961) = +0.08 eV. The relaxation took 21 min of wall time on 16 CPU cores.

#### The Hg vacancy at 0

VASP's energies, step by step, were these.

```
   1 F= -.13157595E+04 E0= -.13157595E+04  d E =-.969230E-27  mag=    -0.0001
   1 F= -.13157842E+04 E0= -.13157842E+04  d E =-.131578E+04  mag=    -0.0000
   2 F= -.13158105E+04 E0= -.13158105E+04  d E =-.131581E+04  mag=     0.0000
   3 F= -.13158221E+04 E0= -.13158221E+04  d E =-.131582E+04  mag=    -0.0000
   4 F= -.13158273E+04 E0= -.13158273E+04  d E =-.131583E+04  mag=    -0.0000
   5 F= -.13158277E+04 E0= -.13158277E+04  d E =-.131583E+04  mag=    -0.0000
   6 F= -.13158282E+04 E0= -.13158282E+04  d E =-.131583E+04  mag=    -0.0000
   1 F= -.13158286E+04 E0= -.13158286E+04  d E =-.388532E-27  mag=     0.0000

  free  energy   TOTEN  =     -1315.82862536 eV
  energy  without entropy=    -1315.82862536  energy(sigma->0) =    -1315.82862536
```

The difference from the perfect cell is −1315.8286 − (−1364.9683) = 49.140 eV. So the formation energy changes by (49.140) − (49.069) = +0.07 eV. The relaxation took 14 min of wall time on 16 CPU cores.

#### The Hg interstitial at 0

VASP's energies, step by step, were these.

```
   1 F= -.14130643E+04 E0= -.14130643E+04  d E =-.267492E-32
   1 F= -.14134380E+04 E0= -.14134380E+04  d E =-.141344E+04
   2 F= -.14135523E+04 E0= -.14135523E+04  d E =-.141355E+04
   3 F= -.14135832E+04 E0= -.14135832E+04  d E =-.141358E+04
   4 F= -.14135999E+04 E0= -.14135999E+04  d E =-.141360E+04
   5 F= -.14136053E+04 E0= -.14136053E+04  d E =-.141361E+04
   6 F= -.14136108E+04 E0= -.14136108E+04  d E =-.141361E+04
   7 F= -.14136120E+04 E0= -.14136120E+04  d E =-.141361E+04
   8 F= -.14136168E+04 E0= -.14136168E+04  d E =-.141362E+04
   9 F= -.14136078E+04 E0= -.14136078E+04  d E =-.141361E+04
  10 F= -.14136190E+04 E0= -.14136190E+04  d E =-.141362E+04
  11 F= -.14136077E+04 E0= -.14136077E+04  d E =-.141361E+04
  12 F= -.14136235E+04 E0= -.14136235E+04  d E =-.141362E+04
  13 F= -.14136247E+04 E0= -.14136247E+04  d E =-.141362E+04
  14 F= -.14135958E+04 E0= -.14135958E+04  d E =-.141360E+04
  15 F= -.14136258E+04 E0= -.14136258E+04  d E =-.141363E+04
  16 F= -.14136291E+04 E0= -.14136291E+04  d E =-.141363E+04
  17 F= -.14135291E+04 E0= -.14135291E+04  d E =-.141353E+04
  18 F= -.14136274E+04 E0= -.14136274E+04  d E =-.141363E+04
  19 F= -.14136285E+04 E0= -.14136285E+04  d E =-.141363E+04
   1 F= -.14136285E+04 E0= -.14136285E+04  d E =-.323437E-11

  free  energy   TOTEN  =     -1413.62847687 eV
  energy  without entropy=    -1413.62847687  energy(sigma->0) =    -1413.62847687
```

The difference from the perfect cell is −1413.6285 − (−1364.9683) = −48.660 eV. So the formation energy changes by (−48.660) − (−48.696) = +0.04 eV. The relaxation took 22 min of wall time on 16 CPU cores.

The tables and diagrams keep the smaller cell's energies, so that all the defects are treated alike.

### Equilibrium

A charge state's concentration is its sites per cm³ times exp(−E_f/kT), held below the number of sites, which a defect's charges share, and the Fermi level is where all charges cancel. Different defects don't compete for a site. Only the chosen site and its equivalents are counted. The entropy of vibrations and of spins is left out, as are clusters of defects. Free carriers follow Boltzmann's statistics in one parabolic valley, whose mass comes from the curvatures along x, y and z at the band's very edge. Those are taken from the calculation that relaxed the crystal. In a band this undercounts the states, and so the carriers, if there are several valleys, other bands near the edge, or a heavy direction between the axes. For holes the inverse masses along x, y and z are 1.459, 0.714 and 0.955, so the mass is (1² × 0.69 × 1.40 × 1.05)^(1/3) = 1.00, where the first factor is the edge's degeneracy. For electrons the inverse masses along x, y and z are 1.013, 0.609 and 0.157, so the mass is (1² × 0.99 × 1.64 × 6.37)^(1/3) = 2.18, where the first factor is the edge's degeneracy. A band then offers 2(2πmkT/h²)^(3/2) states, which at 600 K is 7.1×10¹⁹ cm⁻³ for holes and 2.3×10²⁰ cm⁻³ for electrons. The temperatures are chosen to show the trend, and aren't a recipe for growth. In molecular dynamics with a machine-learned potential this polymorph melts at or below 720 K, and it may decompose sooner, so any figure for that temperature or above is for a crystal that wouldn't exist.

#### fixed by the rival phases

|  | 450 K | 600 K | 750 K | 900 K | E_f at 600 K (eV) |
|---|---|---|---|---|---|
| Fermi level (eV) | 2.37 | 2.37 | 2.36 | 2.36 |  |
| Hg vacancy at 0 (cm⁻³) | 7.6×10²⁰ | 8.6×10²⁰ | 9.3×10²⁰ | 9.7×10²⁰ | 0.03 |
| Hg interstitial at 0 (cm⁻³) | 3.3×10¹⁷ | 3.1×10¹⁸ | 1.2×10¹⁹ | 2.8×10¹⁹ | 0.34 |
| Cs-on-Hg antisite at +1 (cm⁻³) | 1.0×10¹⁷ | 1.3×10¹⁸ | 6.1×10¹⁸ | 1.7×10¹⁹ | 0.39 |
| Hg-on-Cs antisite at −1 (cm⁻³) | 9.7×10¹⁶ | 1.2×10¹⁸ | 5.1×10¹⁸ | 1.4×10¹⁹ | 0.39 |
| Cs vacancy at −1 (cm⁻³) | 6.5×10¹⁵ | 1.5×10¹⁷ | 1.0×10¹⁸ | 3.6×10¹⁸ | 0.50 |
| H-on-Hg antisite at −1 (cm⁻³) | 4.9×10⁹ | 4.0×10¹² | 2.2×10¹⁴ | 3.1×10¹⁵ | 1.05 |
| H vacancy at 0 (cm⁻³) | 1.3×10⁹ | 1.5×10¹² | 1.1×10¹⁴ | 1.8×10¹⁵ | 1.09 |
| H-on-Hg antisite at +1 (cm⁻³) | 1.1×10⁹ | 1.4×10¹² | 1.0×10¹⁴ | 1.8×10¹⁵ | 1.10 |
| H interstitial at −1 (cm⁻³) | 1.2×10⁹ | 1.4×10¹² | 9.4×10¹³ | 1.6×10¹⁵ | 1.10 |
| H vacancy at +1 (cm⁻³) | 5.5×10⁸ | 8.2×10¹¹ | 6.7×10¹³ | 1.3×10¹⁵ | 1.13 |
| H-on-Hg antisite at 0 (cm⁻³) | 1.8×10⁸ | 3.4×10¹¹ | 3.2×10¹³ | 6.5×10¹⁴ | 1.17 |
| Cs interstitial at +1 (cm⁻³) | 9.8×10⁷ | 2.3×10¹¹ | 2.4×10¹³ | 5.3×10¹⁴ | 1.19 |
| H interstitial at 0 (cm⁻³) | 2.1×10⁵ | 2.2×10⁹ | 5.5×10¹¹ | 2.2×10¹³ | 1.43 |
| H vacancy at −1 (cm⁻³) | 3.3×10⁴ | 5.3×10⁸ | 1.7×10¹¹ | 8.1×10¹² | 1.51 |
| Free holes (cm⁻³) | under 1 | under 1 | 1.3×10⁴ | 8.0×10⁶ |  |
| Free electrons (cm⁻³) | 1.8×10⁹ | 1.4×10¹² | 8.4×10¹³ | 1.3×10¹⁵ |  |
| Fermi level after cooling to 300 K (eV) | 2.37 | 2.36 | 2.35 | 2.35 |  |
| Free holes after cooling (cm⁻³) | under 1 | under 1 | under 1 | under 1 |  |
| Free electrons after cooling (cm⁻³) | 4.3×10³ | 2.6×10³ | 2.1×10³ | 1.8×10³ |  |

The neutrality was solved again 300 times, with each formation energy drawn independently from its error bar. The middle 68% of those put the Fermi level at 600 K at 2.27 to 2.45 eV and the Hg vacancy at 0 at 1.8×10²⁰ to 1.9×10²¹ cm⁻³, and after cooling gave under 1 free holes and 2.2×10² to 1.4×10¹² free electrons per cm³.

When fixed by the rival phases, the Hg vacancy at 0 fills 36% of the sites equivalent to its own at 600 K, which is beyond the dilute limit, so the figures only show that such disorder is easy.

In cooling, each kind of defect keeps the number that it had when hot, and only its charge changes.

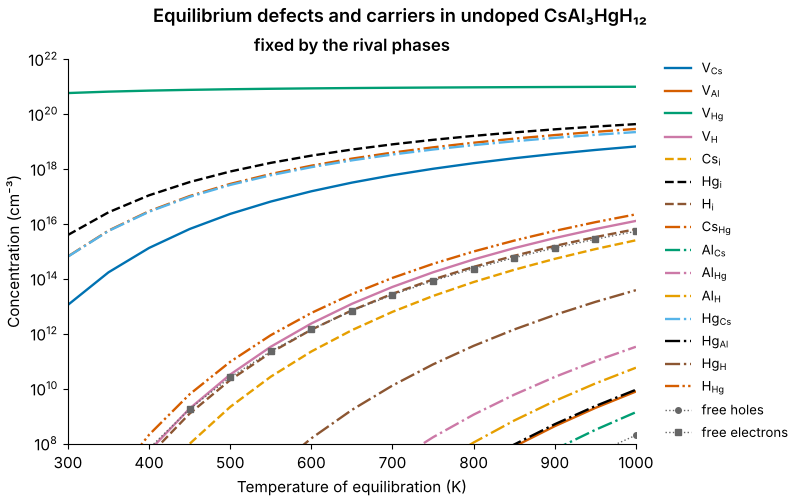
The concentrations of defects, summed over their charge states, and of carriers, if the crystal reaches equilibrium at each temperature. The formation energies and chemical potentials are those at 0 K. Two defects that compensate each other have nearly the same curve, so one can hide the other. What stays below the axis is left out.

#### With the masses of the whole bands

The calculation of the carriers' transport fitted the whole of its own r²SCAN bands, and gave density-of-states masses at 300 K of 1.10 for holes and 1.64 for electrons. Such masses change with the temperature, but held at those values they make 2(2πmkT/h²)^(3/2) at 600 K 8.2×10¹⁹ and 1.5×10²⁰ cm⁻³. Solving the neutrality again with them shows how much the masses matter.

| Condition | Fermi level at 600 K (eV) | Free holes (cm⁻³) | Free electrons (cm⁻³) | Holes after cooling (cm⁻³) | Electrons after cooling (cm⁻³) |
|---|---|---|---|---|---|
| fixed by the rival phases | 2.37 | 1.1×10⁰ | 9.4×10¹¹ | under 1 | 1.5×10³ |

Everything else here keeps the masses at the edges.

### Limits on doping

Doping moves the Fermi level towards a band, which makes the defects of opposite sign cheaper, and it stops where one of them costs nothing. Each limit is taken at the point of the chemical potentials' region that favours it most, which a linear programme finds, and which can lie between corners. For p-type doping that is Δμ = −1.49 eV for Cs, −0.30 eV for Al, 0.02 eV for Hg and 0.02 eV for H. For n-type doping that is Δμ = −1.49 eV for Cs, −0.30 eV for Al, 0.02 eV for Hg and 0.02 eV for H. Even under the best conditions for p-type doping, the Cs-on-Hg antisite at +1 costs nothing once the Fermi level falls to 1.98 eV, which is 1.98 eV short of the valence band. Even under the best conditions for n-type doping, the Hg-on-Cs antisite at −1 costs nothing once the Fermi level rises to 2.76 eV, which is 0.58 eV short of the conduction band. This says nothing of whether a suitable dopant exists.

### Limits

The supercell has 68 atoms. In 170 atoms the energy changed by +0.08 eV for the Cs-on-Hg antisite at +1, +0.07 eV for the Hg vacancy at 0 and +0.04 eV for the Hg interstitial at 0. Each kind was calculated on one site, from one start for each charge, except for the few that were started again, where the lowest corrected formation energy counts. Clusters and impurities are left out, so the commonest defect is only that among defects of single atoms. In 18 of the states that count the energy had nearly stopped falling, but a force of over 0.1 eV/Å was left. The error bars cover the k-points, the charge correction and the unfinished relaxation, and leave out the cell's size, the functional and any lower minimum that no start found. The two functionals put the valence and conduction edges 0.22 and 0.15 eV apart. A level's distance from an edge depends on the functional by at least that much, and by more for any that gives a wider gap than HSE06. A level outside the semilocal gap is in the gap only by that shift, and may really be shallow. Charges beyond those listed weren't tried. Semilocal DFT tends to bind holes too weakly. Only one of the polymorph's orderings was used, and it stands for orderings with 96% of the weight at 300 K.

## Dopants in polymorph F1 of CsAl₃HgH₁₂

### The set-up

A dopant is useful if it takes a site as an ion of another charge, and leaves its spare electron or hole in a band. For each of the crystal's ions, the ion of one charge more or less that is nearest to it in tabulated radius, from a list of common dopants, was tried where one was near enough.

The supercell of 68 atoms, the settings of VASP's r²SCAN+rVV10, the formation energy and the crystal's chemical potentials are those of the native point defects. There the perfect cell's energy was −545.8374 eV, and HSE06's band edges gave E_v = 0.052 eV and a gap of 3.34 eV.

### The dopants' chemical potentials

Each dopant is as rich as it can be without forming its pure element, or one of a few of its binaries with the crystal's elements. Unlike the crystal's own competing phases, these keep their calculated energies. Its other compounds weren't calculated, and any that form first would raise its formation energy, so these values favour dissolving it. The transition levels don't depend on that. A substitute was tried ionised and neutral, and with one more carrier if the neutral one kept its first, since two carriers together can be cheaper than one.

VASP's last line for each pure dopant is this, with the cell that it's for.

```
Na1     1 F= -.32809312E+01 E0= -.32800876E+01  d E =-.168714E-02
Ge2     1 F= -.27568360E+02 E0= -.27568359E+02  d E =-.189328E-05
La2     1 F= -.59029349E+02 E0= -.59020514E+02  d E =-.176698E-01
Mg2     1 F= -.80571146E+01 E0= -.80553713E+01  d E =-.348669E-02
```

So for each atom they have −3.2801 eV for Na, −13.7842 eV for Ge, −29.5103 eV for La and −4.0277 eV for Mg.

For the binaries it printed these.

```
Na1H1       1 F= -.73038129E+01 E0= -.73038129E+01  d E =-.294112E-77
La1H3       1 F= -.42597595E+02 E0= -.42597595E+02  d E =-.118804E-07
La4H10      1 F= -.16266106E+03 E0= -.16265558E+03  d E =-.109497E-01
La1H2       1 F= -.38638604E+02 E0= -.38636273E+02  d E =-.466174E-02
Mg2H4       1 F= -.23337854E+02 E0= -.23337854E+02  d E =-.268785E-23
```

A binary D_m X_n with a formation energy ΔH from the pure elements allows at most Δμ(D) = (ΔH − n Δμ(X))/m.

| Binary | ΔH (eV for its formula) | Most Δμ of the dopant, fixed by the rival phases (eV) |
|---|---|---|
| NaH | −0.62 | −0.65 |
| LaH₃ | −2.89 | −2.96 |
| La₂H₅ | −5.31 | −2.71 |
| LaH₂ | −2.33 | −2.37 |
| MgH₂ | −0.84 | −0.89 |

The lowest limit counts, and the pure element's is 0.

| Dopant | Δμ, fixed by the rival phases (eV) |
|---|---|
| Na | −0.65, by NaH |
| Ge | 0.00, by Ge |
| La | −2.96, by LaH₃ |
| Mg | −0.89, by MgH₂ |

### Choosing each dopant's site

Each was first relaxed on every distinct site, neutral, in the potential PET-MAD, which returned these energies in eV. A star marks a relaxation that hadn't ended. An element's distinct sites are numbered, and so are the voids between the atoms, the widest first.

| Dopant | Sites |
|---|---|
| Na-on-Hg substitute | Hg1 −237.435*; Hg2 −237.651 |
| Ge-on-Al substitute | Al1 −234.096; Al2 −234.263; Al3 −233.973; Al4 −234.035; Al5 −234.224; Al6 −233.977 |
| La-on-Hg substitute | Hg1 −241.841*; Hg2 −241.948 |
| Mg-on-Al substitute | Al1 −231.731; Al2 −231.762; Al3 −232.079; Al4 −231.738; Al5 −231.712; Al6 −232.101 |

Together these 16 relaxations took 2 min of wall time on 60 CPU cores.

### The dopants, one by one

Each cell's orbitals, correction and error bar are found as for the native defects.

#### The Na-on-Hg substitute, on site Hg2

##### Charge +1

VASP printed this energy after each step of the relaxation, in eV, and then these last iterations.

```
   1 F= -.50283525E+03 E0= -.50283525E+03  d E =-.114639E-14
   1 F= -.50283634E+03 E0= -.50283634E+03  d E =-.502836E+03
   2 F= -.50295527E+03 E0= -.50295527E+03  d E =-.502955E+03
   3 F= -.50296172E+03 E0= -.50296172E+03  d E =-.502962E+03
   4 F= -.50297987E+03 E0= -.50297987E+03  d E =-.502980E+03
   5 F= -.50298590E+03 E0= -.50298590E+03  d E =-.502986E+03
   6 F= -.50299123E+03 E0= -.50299123E+03  d E =-.502991E+03
   7 F= -.50299441E+03 E0= -.50299441E+03  d E =-.502994E+03
   8 F= -.50299706E+03 E0= -.50299706E+03  d E =-.502997E+03
   9 F= -.50299819E+03 E0= -.50299819E+03  d E =-.502998E+03
  10 F= -.50299929E+03 E0= -.50299929E+03  d E =-.502999E+03
  11 F= -.50299952E+03 E0= -.50299952E+03  d E =-.503000E+03
  12 F= -.50300098E+03 E0= -.50300098E+03  d E =-.503001E+03
  13 F= -.50300172E+03 E0= -.50300172E+03  d E =-.503002E+03
  14 F= -.50300200E+03 E0= -.50300200E+03  d E =-.503002E+03
  15 F= -.50300264E+03 E0= -.50300264E+03  d E =-.503003E+03
   1 F= -.50300264E+03 E0= -.50300264E+03  d E =-.141036E-29

       N       E                     dE             d eps       ncg     rms          rms(c)
DAV:   1    -0.503002638374E+03   -0.50300E+03   -0.13443E-05    96   0.142E-02    0.348E-03
DAV:   2    -0.503002638184E+03    0.19000E-06   -0.28911E-06    96   0.664E-03    0.204E-03
DAV:   3    -0.503002638173E+03    0.11352E-07   -0.40604E-07    96   0.273E-03    0.131E-03
DAV:   4    -0.503002638461E+03   -0.28859E-06   -0.24806E-07    96   0.205E-03
   1 F= -.50300264E+03 E0= -.50300264E+03  d E =-.141036E-29

  free  energy   TOTEN  =      -503.00263846 eV
  energy  without entropy=     -503.00263846  energy(sigma->0) =     -503.00263846
```

It has 2 holes more than the nominal charges would give. It started from the neutral state's atoms. In 17 steps F fell by 0.17 eV, E0 ended at −503.0026 eV, and the largest force ended at 0.058 eV/Å. Its electrons are even in number, and this run had no unpaired spins. The relaxation and the second sampling of k took 7 min of wall time on 16 CPU cores.

Its atoms are H 1 to 48, Na 49, Al 50 to 61, Cs 62 to 65 and Hg 66 to 68. These are the relaxed atoms nearest to the defect, and any others that moved far.

| Atom | From the defect (Å) | Offset x, y, z (Å) | Moved (Å) |
|---|---|---|---|
| Na49 (the defect's) | 0.00 | 0.00 0.00 0.00 | 0.92 |
| H35 | 2.15 | 0.16 1.09 1.85 | 0.09 |
| H32 | 2.21 | −1.00 −1.09 1.64 | 0.14 |
| H33 | 2.31 | 1.28 −1.10 1.59 | 0.11 |
| H16 | 2.36 | 0.14 2.35 −0.18 | 0.29 |
| H28 | 2.67 | −2.46 −1.03 −0.22 | 0.30 |
| H4 | 3.03 | 2.83 −1.05 −0.24 | 0.27 |
| Al54 | 3.16 | 0.16 2.82 1.42 | 0.03 |
| H10 | 3.19 | −2.77 0.65 1.45 | 0.05 |
| Al55 | 3.22 | 0.15 −1.95 2.56 | 0.12 |
| H36 | 3.27 | −1.42 −2.80 −0.92 | 0.10 |
| Al57 | 3.27 | −2.74 −1.09 1.42 | 0.03 |
| H48 | 3.28 | 1.24 −2.78 −1.24 | 0.22 |
| H34 | 3.45 | 3.07 0.65 1.44 | 0.03 |
| H2 | 4.75 | −1.60 4.36 −1.01 | 0.39 |
| H12 | 5.18 | −1.14 4.96 −0.96 | 0.35 |

VASP's levels round the last filled one were these, in eV.

```
 k-point     1 :       0.2300   -0.2300    0.2500
  band No.  band energies     occupation
     76      -0.9127      2.00000
     77      -0.6742      2.00000
     78      -0.4031      2.00000
     79      -0.3288      2.00000
     80      -0.2567      2.00000
     81      -0.0640      2.00000
     82       3.2274      0.00000
     83       3.5024      0.00000
     84       3.8404      0.00000
     85       3.9641      0.00000
     86       4.0558      0.00000
     87       4.3799      0.00000
```

The mean potential at the atoms differs from the perfect cell's so that +0.011 eV is added to each, and the perfect cell's highest filled level, 0.018 eV, is taken away. The shares are from VASP's projections on the atoms.

| Band | Level (eV) | Filling | Atoms spanned | Largest shares |
|---|---|---|---|---|
| 81 | −0.07 | 1.00 | 10.3 | Hg68 25%, Hg66 10%, Hg67 10% |
| 82 | 3.22 | 0.00 | 18.5 | Na49 12%, Hg67 11%, Hg66 9% |

VASP's potentials at the atoms were these, in eV.

```
       1 -36.2144       2 -38.3715       3 -35.5393       4 -35.3670       5 -36.6013
       6 -36.6062       7 -36.5808       8 -36.6403       9 -36.6838      10 -36.5959
      11 -36.2091      12 -38.3582      13 -36.3096      14 -38.3608      15 -36.7540
      16 -35.5545      17 -35.4693      18 -36.7994      19 -36.4841      20 -36.5245
      21 -36.5271      22 -36.4888      23 -36.2385      24 -38.3533      25 -36.3212
      26 -38.2299      27 -35.5559      28 -35.5225      29 -36.6637      30 -36.6637
      31 -36.5821      32 -36.8397      33 -36.7554      34 -36.5644      35 -36.6355
      36 -38.2285      37 -36.3214      38 -38.5823      39 -36.7006      40 -35.3840
      41 -35.4624      42 -36.6927      43 -36.4687      44 -36.5536      45 -36.5398
      46 -36.3991      47 -36.2256      48 -38.5790      49 -53.6723      50 -81.4435
      51 -81.3855      52 -81.6281      53 -81.4031      54 -81.4489      55 -81.6884
      56 -81.3946      57 -81.4438      58 -81.6351      59 -81.4071      60 -81.2951
      61 -81.7597      62 -55.5449      63 -55.6470      64 -55.4953      65 -55.4216
      66 -46.7200      67 -46.7866      68 -46.5809
```

The point-charge model gives +0.268 eV for the images. Beyond 4.89 Å the 25 far atoms' potentials differ from the model's by +0.059 V, with a scatter of 0.064 V. So E_corr = 0.268 − (+1)(0.059) = +0.210 eV.

E_defect − E_perfect = −503.0026 − (−545.8374) = 42.835 eV.

With the second sampling of k the same atoms gave this.

```
   1 F= -.50322438E+03 E0= -.50322438E+03  d E =-.882106E-25
```

There the difference is −503.2244 − (−546.1529) = 42.928 eV. The error bar is √(0.094² + 0.064² + 0.004²), which is rounded to 0.12 eV.

Against the pure elements, with E_F = 0, E_f = 42.835 + (0.210) + (−49.055) − (−3.280) + (+1)(0.052) = −2.68 ± 0.12 eV. It becomes −2.68 + (0.02) − (−0.65) = −2.02 eV when fixed by the rival phases.

##### Charge 0

VASP printed this energy after each step of the relaxation, in eV, and then these last iterations.

```
   1 F= -.49963397E+03 E0= -.49963397E+03  d E =-.165401E-17  mag=     1.0000
   1 F= -.49975457E+03 E0= -.49975457E+03  d E =-.499755E+03  mag=     1.0000
   2 F= -.49992322E+03 E0= -.49992322E+03  d E =-.499923E+03  mag=     1.0000
   3 F= -.49995972E+03 E0= -.49995972E+03  d E =-.499960E+03  mag=     1.0000
   4 F= -.49998927E+03 E0= -.49998927E+03  d E =-.499989E+03  mag=     1.0000
   5 F= -.49999342E+03 E0= -.49999342E+03  d E =-.499993E+03  mag=     1.0000
   6 F= -.49999916E+03 E0= -.49999916E+03  d E =-.499999E+03  mag=     1.0000
   7 F= -.50000321E+03 E0= -.50000321E+03  d E =-.500003E+03  mag=     1.0000
   8 F= -.50000566E+03 E0= -.50000566E+03  d E =-.500006E+03  mag=     1.0000
   9 F= -.50000772E+03 E0= -.50000772E+03  d E =-.500008E+03  mag=     1.0000
  10 F= -.50000799E+03 E0= -.50000799E+03  d E =-.500008E+03  mag=     1.0000
  11 F= -.50001185E+03 E0= -.50001185E+03  d E =-.500012E+03  mag=     1.0000
  12 F= -.49998349E+03 E0= -.49998349E+03  d E =-.499983E+03  mag=     1.0000
  13 F= -.50001437E+03 E0= -.50001437E+03  d E =-.500014E+03  mag=     1.0000
  14 F= -.50001622E+03 E0= -.50001622E+03  d E =-.500016E+03  mag=     1.0000
  15 F= -.49998629E+03 E0= -.49998629E+03  d E =-.499986E+03  mag=     1.0000
  16 F= -.50001379E+03 E0= -.50001379E+03  d E =-.500014E+03  mag=     1.0000
  17 F= -.50001592E+03 E0= -.50001592E+03  d E =-.500016E+03  mag=     1.0000
  18 F= -.49998090E+03 E0= -.49998090E+03  d E =-.499981E+03  mag=     1.0000
   1 F= -.50001587E+03 E0= -.50001587E+03  d E =-.444331E-25  mag=     1.0000

       N       E                     dE             d eps       ncg     rms          rms(c)
...
DAV:   4    -0.499807370920E+03    0.10248E+01   -0.13484E+01   424   0.125E+01    0.478E+00
DAV:   5    -0.499994141249E+03   -0.18677E+00   -0.26976E+00   416   0.609E+00    0.170E+00
DAV:   6    -0.500009984479E+03   -0.15843E-01   -0.11046E-01   424   0.126E+00    0.107E+00
DAV:   7    -0.500014257958E+03   -0.42735E-02   -0.58908E-02   408   0.850E-01    0.272E-01
DAV:   8    -0.500015894151E+03   -0.16362E-02   -0.13126E-02   424   0.459E-01    0.117E-01
DAV:   9    -0.500015869996E+03    0.24155E-04   -0.11826E-03   432   0.152E-01
   1 F= -.50001587E+03 E0= -.50001587E+03  d E =-.444331E-25  mag=     1.0000

  free  energy   TOTEN  =      -500.01587000 eV
  energy  without entropy=     -500.01587000  energy(sigma->0) =     -500.01587000
```

It has 1 hole more than the nominal charges would give. It started from PET-MAD's structure, with the bonds round one or two ions bent to hold the extra charge, slightly shaken. In 20 steps F fell by 0.38 eV, E0 ended at −500.0159 eV, and the largest force ended at 0.099 eV/Å. The cell's moment is 1.00 μB. The relaxation and the second sampling of k took 12 min of wall time on 16 CPU cores.

Its atoms are H 1 to 48, Na 49, Al 50 to 61, Cs 62 to 65 and Hg 66 to 68. These are the relaxed atoms nearest to the defect, and any others that moved far or hold much spin, with the moments that VASP found in their spheres.

| Atom | From the defect (Å) | Offset x, y, z (Å) | Moved (Å) | Moment (μB) |
|---|---|---|---|---|
| Na49 (the defect's) | 0.00 | 0.00 0.00 0.00 | 0.78 | 0.04 |
| H35 | 2.26 | 0.08 1.12 1.96 | 0.08 | 0.00 |
| H32 | 2.31 | −1.08 −1.10 1.71 | 0.07 | 0.00 |
| H33 | 2.37 | 1.23 −1.11 1.69 | 0.07 | 0.00 |
| H16 | 2.50 | 0.04 2.50 −0.04 | 0.17 | 0.00 |
| H28 | 2.89 | −2.68 −1.09 −0.08 | 0.14 | 0.00 |
| H4 | 3.09 | 2.89 −1.09 −0.08 | 0.13 | 0.00 |
| H48 | 3.13 | 1.14 −2.71 −1.06 | 0.22 | 0.00 |
| Al54 | 3.26 | 0.07 2.86 1.57 | 0.05 | 0.01 |
| Al55 | 3.28 | 0.07 −1.93 2.65 | 0.09 | 0.00 |
| H10 | 3.30 | −2.82 0.66 1.58 | 0.03 | 0.00 |
| H36 | 3.37 | −1.57 −2.88 −0.78 | 0.12 | 0.00 |
| Al57 | 3.41 | −2.84 −1.09 1.55 | 0.03 | 0.01 |
| H34 | 3.42 | 2.96 0.66 1.57 | 0.05 | 0.00 |
| H2 | 4.85 | −1.56 4.48 −0.99 | 0.35 | 0.00 |
| H12 | 5.26 | −1.06 5.06 −1.00 | 0.55 | 0.00 |

VASP's levels round the last filled one were these, in eV.

```
 spin component 1
 k-point     1 :       0.2300   -0.2300    0.2500
  band No.  band energies     occupation
     77      -0.7624      1.00000
     78      -0.5010      1.00000
     79      -0.3739      1.00000
     80      -0.3184      1.00000
     81      -0.1847      1.00000
     82       2.7692      1.00000
     83       3.4603      0.00000
     84       3.7247      0.00000
     85       3.8684      0.00000
     86       3.9705      0.00000
     87       4.2275      0.00000
     88       4.3497      0.00000
 spin component 2
 k-point     1 :       0.2300   -0.2300    0.2500
  band No.  band energies     occupation
     76      -0.9848      1.00000
     77      -0.7332      1.00000
     78      -0.4879      1.00000
     79      -0.3567      1.00000
     80      -0.3036      1.00000
     81      -0.1616      1.00000
     82       3.3324      0.00000
     83       3.5425      0.00000
     84       3.8250      0.00000
     85       3.9606      0.00000
     86       4.0160      0.00000
     87       4.3613      0.00000
```

The mean potential at the atoms differs from the perfect cell's so that +0.076 eV is added to each, and the perfect cell's highest filled level, 0.018 eV, is taken away. The shares are from VASP's projections on the atoms.

| Spin | Band | Level (eV) | Filling | Atoms spanned | Largest shares |
|---|---|---|---|---|---|
| up | 82 | 2.83 | 1.00 | 12.3 | Na49 19%, Hg66 14%, Hg67 11% |
| up | 83 | 3.52 | 0.00 | 5.5 | Hg68 27%, Hg66 24%, Hg67 21% |
| down | 81 | −0.10 | 1.00 | 10.8 | Hg68 24%, Hg66 10%, H16 10% |
| down | 82 | 3.39 | 0.00 | 14.4 | Hg66 15%, Hg67 12%, Hg68 11% |

E_defect − E_perfect = −500.0159 − (−545.8374) = 45.822 eV.

With the second sampling of k the same atoms gave this.

```
   1 F= -.50023510E+03 E0= -.50023510E+03  d E =-.190372E-31  mag=     1.0000
```

There the difference is −500.2351 − (−546.1529) = 45.918 eV. The error bar is √(0.096² + 0.006²), which is rounded to 0.10 eV.

Against the pure elements, with E_F = 0, E_f = 45.822 + (−49.055) − (−3.280) = 0.05 ± 0.10 eV. It becomes 0.05 + (0.02) − (−0.65) = 0.71 eV when fixed by the rival phases.

##### Charge −1

VASP printed this energy after each step of the relaxation, in eV, and then these last iterations.

```
   1 F= -.49639618E+03 E0= -.49639618E+03  d E =-.176353E-20
   1 F= -.49657269E+03 E0= -.49657269E+03  d E =-.496573E+03
   2 F= -.49664950E+03 E0= -.49664950E+03  d E =-.496649E+03
   3 F= -.49667097E+03 E0= -.49667097E+03  d E =-.496671E+03
   4 F= -.49669074E+03 E0= -.49669074E+03  d E =-.496691E+03
   5 F= -.49670089E+03 E0= -.49670089E+03  d E =-.496701E+03
   6 F= -.49671267E+03 E0= -.49671267E+03  d E =-.496713E+03
   7 F= -.49671733E+03 E0= -.49671733E+03  d E =-.496717E+03
   8 F= -.49672488E+03 E0= -.49672488E+03  d E =-.496725E+03
   9 F= -.49673057E+03 E0= -.49673057E+03  d E =-.496731E+03
  10 F= -.49673859E+03 E0= -.49673859E+03  d E =-.496739E+03
  11 F= -.49674788E+03 E0= -.49674788E+03  d E =-.496748E+03
  12 F= -.49675905E+03 E0= -.49675905E+03  d E =-.496759E+03
  13 F= -.49677830E+03 E0= -.49677830E+03  d E =-.496778E+03
  14 F= -.49680687E+03 E0= -.49680687E+03  d E =-.496807E+03
  15 F= -.49684402E+03 E0= -.49684402E+03  d E =-.496844E+03
  16 F= -.49686992E+03 E0= -.49686992E+03  d E =-.496870E+03
  17 F= -.49688994E+03 E0= -.49688994E+03  d E =-.496890E+03
  18 F= -.49691732E+03 E0= -.49691732E+03  d E =-.496917E+03
  19 F= -.49692884E+03 E0= -.49692884E+03  d E =-.496929E+03
  20 F= -.49694079E+03 E0= -.49694079E+03  d E =-.496941E+03
  21 F= -.49694897E+03 E0= -.49694897E+03  d E =-.496949E+03
  22 F= -.49695323E+03 E0= -.49695323E+03  d E =-.496953E+03
  23 F= -.49695775E+03 E0= -.49695775E+03  d E =-.496958E+03
  24 F= -.49696220E+03 E0= -.49696220E+03  d E =-.496962E+03
  25 F= -.49696618E+03 E0= -.49696618E+03  d E =-.496966E+03
  26 F= -.49696927E+03 E0= -.49696927E+03  d E =-.496969E+03
  27 F= -.49696669E+03 E0= -.49696669E+03  d E =-.496967E+03
  28 F= -.49697299E+03 E0= -.49697299E+03  d E =-.496973E+03
  29 F= -.49692845E+03 E0= -.49692845E+03  d E =-.496928E+03
  30 F= -.49697731E+03 E0= -.49697731E+03  d E =-.496977E+03
  31 F= -.49697718E+03 E0= -.49697718E+03  d E =-.496977E+03
  32 F= -.49698073E+03 E0= -.49698073E+03  d E =-.496981E+03
  33 F= -.49693933E+03 E0= -.49693933E+03  d E =-.496939E+03
  34 F= -.49698321E+03 E0= -.49698321E+03  d E =-.496983E+03
  35 F= -.49698664E+03 E0= -.49698664E+03  d E =-.496987E+03
  36 F= -.49699145E+03 E0= -.49699145E+03  d E =-.496991E+03
  37 F= -.49699458E+03 E0= -.49699458E+03  d E =-.496995E+03
  38 F= -.49699161E+03 E0= -.49699161E+03  d E =-.496992E+03
  39 F= -.49699744E+03 E0= -.49699744E+03  d E =-.496997E+03
  40 F= -.49698812E+03 E0= -.49698812E+03  d E =-.496988E+03
  41 F= -.49700097E+03 E0= -.49700097E+03  d E =-.497001E+03
  42 F= -.49699595E+03 E0= -.49699595E+03  d E =-.496996E+03
  43 F= -.49700117E+03 E0= -.49700117E+03  d E =-.497001E+03
   1 F= -.49700226E+03 E0= -.49700226E+03  d E =-.187544E-28

       N       E                     dE             d eps       ncg     rms          rms(c)
DAV:   1    -0.497461990518E+03   -0.49746E+03   -0.48137E+01   200   0.178E+01    0.516E+00
DAV:   2    -0.497015737067E+03    0.44625E+00   -0.14249E+00   192   0.343E+00    0.315E+00
DAV:   3    -0.496992915993E+03    0.22821E-01   -0.36253E-01   200   0.173E+00    0.126E+00
DAV:   4    -0.497002583138E+03   -0.96671E-02   -0.68409E-02   224   0.873E-01    0.330E-01
DAV:   5    -0.497002358053E+03    0.22509E-03   -0.79628E-03   216   0.298E-01    0.139E-01
DAV:   6    -0.497002261250E+03    0.96803E-04   -0.10282E-03   216   0.946E-02
   1 F= -.49700226E+03 E0= -.49700226E+03  d E =-.187544E-28

  free  energy   TOTEN  =      -497.00226125 eV
  energy  without entropy=     -497.00226125  energy(sigma->0) =     -497.00226125
```

It started from the perfect crystal's positions, slightly shaken. In 45 steps F fell by 0.61 eV, E0 ended at −497.0023 eV, and the largest force ended at 0.053 eV/Å. Its electrons are even in number, and this run had no unpaired spins. The relaxation and the second sampling of k took 15 min of wall time on 16 CPU cores.

Its atoms are H 1 to 48, Na 49, Al 50 to 61, Cs 62 to 65 and Hg 66 to 68. These are the relaxed atoms nearest to the defect, and any others that moved far.

| Atom | From the defect (Å) | Offset x, y, z (Å) | Moved (Å) |
|---|---|---|---|
| Na49 (the defect's) | 0.00 | 0.00 0.00 0.00 | 0.83 |
| H32 | 2.31 | −0.75 −1.16 1.85 | 0.12 |
| H35 | 2.33 | 0.38 1.05 2.04 | 0.10 |
| H16 | 2.51 | 0.26 2.50 0.04 | 0.22 |
| H28 | 2.54 | −2.26 −1.16 0.05 | 0.20 |
| H33 | 2.66 | 1.57 −1.21 1.78 | 0.08 |
| H48 | 3.05 | 1.22 −2.59 −1.05 | 0.55 |
| H10 | 3.07 | −2.48 0.59 1.71 | 0.08 |
| Al57 | 3.21 | −2.50 −1.15 1.66 | 0.05 |
| Al54 | 3.27 | 0.38 2.79 1.65 | 0.08 |
| Hg66 | 3.27 | 2.88 1.23 −0.93 | 0.72 |
| Al55 | 3.42 | 0.43 −2.01 2.74 | 0.09 |
| H4 | 3.48 | 3.24 −1.27 0.00 | 0.15 |
| H36 | 3.48 | −1.09 −3.20 −0.83 | 0.43 |
| Hg67 | 3.62 | −2.51 2.46 −0.88 | 0.68 |
| H38 | 3.73 | 1.77 −3.15 −0.95 | 0.46 |
| H26 | 4.20 | −1.53 −3.83 −0.84 | 0.66 |
| H2 | 4.84 | −0.93 4.64 −0.98 | 0.42 |
| H12 | 5.35 | −0.42 5.21 −1.13 | 0.93 |
| Hg68 | 5.76 | −5.71 0.02 −0.78 | 0.41 |

VASP's levels round the last filled one were these, in eV.

```
 k-point     1 :       0.2300   -0.2300    0.2500
  band No.  band energies     occupation
     77      -0.7407      2.00000
     78      -0.5658      2.00000
     79      -0.4106      2.00000
     80      -0.3494      2.00000
     81      -0.1418      2.00000
     82       2.8303      2.00000
     83       3.6562      0.00000
     84       3.7836      0.00000
     85       3.9438      0.00000
     86       4.0200      0.00000
     87       4.2146      0.00000
     88       4.3531      0.00000
```

The mean potential at the atoms differs from the perfect cell's so that +0.144 eV is added to each, and the perfect cell's highest filled level, 0.018 eV, is taken away. The shares are from VASP's projections on the atoms.

| Band | Level (eV) | Filling | Atoms spanned | Largest shares |
|---|---|---|---|---|
| 82 | 2.96 | 1.00 | 11.9 | Hg66 18%, Hg67 15%, Na49 11% |
| 83 | 3.78 | 0.00 | 6.7 | Hg68 26%, Hg66 21%, Hg67 16% |

The defect, or an ion beside it, has given up one or more of the electrons that its nominal charge would keep. The orbital that holds the electron, or part of it, spans 11.9 atoms and lies near the conduction band's edge, so the electron has gone to the band. From this start the defect doesn't localise that carrier, so this isn't counted as a charge state of its own. The carrier is taken as free, which leaves out any weaker binding.

##### Its transition levels

Its lowest states cross where E_F = (0.05 − (−2.68))/1 = 2.73 eV, from +1 to 0.

#### The Ge-on-Al substitute, on site Al2

##### Charge +1

VASP printed this energy after each step of the relaxation, in eV, and then these last iterations.

```
   1 F= -.55235921E+03 E0= -.55235921E+03  d E =-.159534E-12
   1 F= -.55236697E+03 E0= -.55236697E+03  d E =-.552367E+03
   2 F= -.55267641E+03 E0= -.55267641E+03  d E =-.552676E+03
   3 F= -.55267340E+03 E0= -.55267340E+03  d E =-.552673E+03
   4 F= -.55273023E+03 E0= -.55273023E+03  d E =-.552730E+03
   5 F= -.55273077E+03 E0= -.55273077E+03  d E =-.552731E+03
   6 F= -.55273379E+03 E0= -.55273379E+03  d E =-.552734E+03
   7 F= -.55273470E+03 E0= -.55273470E+03  d E =-.552735E+03
   8 F= -.55273572E+03 E0= -.55273572E+03  d E =-.552736E+03
   9 F= -.55273645E+03 E0= -.55273645E+03  d E =-.552736E+03
  10 F= -.55273710E+03 E0= -.55273710E+03  d E =-.552737E+03
  11 F= -.55273640E+03 E0= -.55273640E+03  d E =-.552736E+03
  12 F= -.55273798E+03 E0= -.55273798E+03  d E =-.552738E+03
  13 F= -.55273226E+03 E0= -.55273226E+03  d E =-.552732E+03
   1 F= -.55273226E+03 E0= -.55273226E+03  d E =-.133439E-24

       N       E                     dE             d eps       ncg     rms          rms(c)
DAV:   1    -0.552732260905E+03   -0.55273E+03   -0.57927E-05   104   0.285E-02    0.800E-03
DAV:   2    -0.552732259266E+03    0.16386E-05   -0.15422E-05    96   0.151E-02    0.572E-03
DAV:   3    -0.552732258354E+03    0.91258E-06   -0.20629E-06    96   0.586E-03    0.336E-03
DAV:   4    -0.552732258020E+03    0.33328E-06   -0.14083E-06    96   0.479E-03
   1 F= -.55273226E+03 E0= -.55273226E+03  d E =-.133439E-24

  free  energy   TOTEN  =      -552.73225802 eV
  energy  without entropy=     -552.73225802  energy(sigma->0) =     -552.73225802
```

At this charge every ion could keep its nominal one. It started from the perfect crystal's positions, slightly shaken. In 15 steps F fell by 0.37 eV, E0 ended at −552.7323 eV, and the largest force ended at 0.307 eV/Å. Its electrons are even in number, and this run had no unpaired spins. The relaxation and the second sampling of k took 6 min of wall time on 16 CPU cores.

Its atoms are H 1 to 48, Al 49 to 59, Ge 60, Cs 61 to 64 and Hg 65 to 68. These are the relaxed atoms nearest to the defect, and any others that moved far.

| Atom | From the defect (Å) | Offset x, y, z (Å) | Moved (Å) |
|---|---|---|---|
| Ge60 (the defect's) | 0.00 | 0.00 0.00 0.00 | 0.04 |
| H4 | 1.57 | 0.01 −0.07 −1.56 | 0.11 |
| H33 | 1.68 | −1.68 −0.03 0.11 | 0.06 |
| H8 | 1.69 | 1.69 −0.03 0.10 | 0.07 |
| H34 | 1.70 | 0.01 1.70 0.00 | 0.08 |
| H47 | 1.72 | 0.01 −1.69 0.30 | 0.02 |
| H13 | 1.74 | 0.01 0.08 1.74 | 0.02 |
| Al51 | 2.73 | 0.00 −1.71 2.13 | 0.10 |
| H18 | 3.03 | −1.70 −1.57 1.96 | 0.06 |
| H39 | 3.03 | 1.71 −1.57 1.96 | 0.07 |
| H12 | 3.14 | 1.38 −1.64 −2.30 | 0.11 |
| H30 | 3.25 | −1.14 2.31 1.98 | 0.07 |
| Al53 | 3.25 | −2.96 −0.84 1.02 | 0.07 |
| H5 | 3.25 | 1.17 2.30 1.98 | 0.07 |

VASP's levels round the last filled one were these, in eV.

```
 k-point     1 :       0.2300   -0.2300    0.2500
  band No.  band energies     occupation
     79      -0.7482      2.00000
     80      -0.5800      2.00000
     81      -0.5479      2.00000
     82      -0.3718      2.00000
     83      -0.1939      2.00000
     84      -0.0018      2.00000
     85       3.1984      0.00000
     86       3.4141      0.00000
     87       3.7550      0.00000
     88       3.8483      0.00000
     89       3.9509      0.00000
     90       4.0527      0.00000
```

The mean potential at the atoms differs from the perfect cell's so that +0.118 eV is added to each, and the perfect cell's highest filled level, 0.018 eV, is taken away. The shares are from VASP's projections on the atoms.

| Band | Level (eV) | Filling | Atoms spanned | Largest shares |
|---|---|---|---|---|
| 84 | 0.10 | 1.00 | 12.2 | Hg65 15%, Hg68 14%, Hg66 14% |
| 85 | 3.30 | 0.00 | 6.8 | Ge60 36%, Hg65 5%, Hg68 5% |

VASP's potentials at the atoms were these, in eV.

```
       1 -36.3211       2 -38.1733       3 -35.4802       4 -37.2748       5 -36.7173
       6 -36.6813       7 -36.7639       8 -37.4310       9 -36.7429      10 -36.6050
      11 -36.3050      12 -38.1704      13 -37.1857      14 -38.2397      15 -36.9598
      16 -35.3818      17 -35.7450      18 -36.9814      19 -36.5792      20 -36.6665
      21 -36.5847      22 -36.5221      23 -36.3112      24 -38.2279      25 -36.2982
      26 -38.0618      27 -35.4748      28 -35.3421      29 -36.6846      30 -36.7089
      31 -36.8052      32 -36.7621      33 -37.5017      34 -37.2687      35 -36.3224
      36 -38.0666      37 -36.3985      38 -38.3345      39 -36.9425      40 -35.3841
      41 -35.5698      42 -36.9362      43 -36.5664      44 -36.5930      45 -36.6605
      46 -36.5521      47 -37.1469      48 -38.3358      49 -81.3992      50 -81.7989
      51 -81.7571      52 -81.3454      53 -81.8726      54 -81.4045      55 -81.3846
      56 -81.6910      57 -81.5311      58 -81.3500      59 -81.8410      60 -39.5475
      61 -55.4735      62 -55.5186      63 -55.5680      64 -55.5226      65 -46.6628
      66 -46.5226      67 -46.6510      68 -46.5299
```

The point-charge model gives +0.268 eV for the images. Beyond 4.89 Å the 23 far atoms' potentials differ from the model's by +0.055 V, with a scatter of 0.081 V. So E_corr = 0.268 − (+1)(0.055) = +0.213 eV.

E_defect − E_perfect = −552.7323 − (−545.8374) = −6.895 eV.

With the second sampling of k the same atoms gave this.

```
   1 F= -.55299775E+03 E0= -.55299775E+03  d E =-.438722E-17
```

There the difference is −552.9977 − (−546.1529) = −6.845 eV. The error bar is √(0.050² + 0.081² + 0.012²), which is rounded to 0.10 eV.

Against the pure elements, with E_F = 0, E_f = −6.895 + (0.213) + (−6.666) − (−13.784) + (+1)(0.052) = 0.49 ± 0.10 eV. It becomes 0.49 + (−0.30) − (0.00) = 0.19 eV when fixed by the rival phases.

##### Charge 0

VASP printed this energy after each step of the relaxation, in eV, and then these last iterations.

```
   1 F= -.54954377E+03 E0= -.54954377E+03  d E =-.152835E-11  mag=     1.0000
   1 F= -.54970177E+03 E0= -.54970177E+03  d E =-.549702E+03  mag=     1.0000
   2 F= -.54981858E+03 E0= -.54981858E+03  d E =-.549819E+03  mag=     1.0000
   3 F= -.54983562E+03 E0= -.54983562E+03  d E =-.549836E+03  mag=     1.0000
   4 F= -.54985436E+03 E0= -.54985436E+03  d E =-.549854E+03  mag=     1.0000
   5 F= -.54985869E+03 E0= -.54985869E+03  d E =-.549859E+03  mag=     1.0000
   6 F= -.54986192E+03 E0= -.54986192E+03  d E =-.549862E+03  mag=     1.0000
   7 F= -.54986260E+03 E0= -.54986260E+03  d E =-.549863E+03  mag=     1.0000
   8 F= -.54986349E+03 E0= -.54986349E+03  d E =-.549863E+03  mag=     1.0000
   9 F= -.54986410E+03 E0= -.54986410E+03  d E =-.549864E+03  mag=     1.0000
  10 F= -.54986472E+03 E0= -.54986472E+03  d E =-.549865E+03  mag=     1.0000
  11 F= -.54986478E+03 E0= -.54986478E+03  d E =-.549865E+03  mag=     1.0000
   1 F= -.54986615E+03 E0= -.54986615E+03  d E =-.274246E-17  mag=     1.0000

       N       E                     dE             d eps       ncg     rms          rms(c)
DAV:   1    -0.549925728850E+03   -0.54993E+03   -0.37569E+00   424   0.491E+00    0.137E+00
DAV:   2    -0.549868256595E+03    0.57472E-01   -0.16505E-01   408   0.113E+00    0.845E-01
DAV:   3    -0.549865216205E+03    0.30404E-02   -0.44419E-02   432   0.589E-01    0.371E-01
DAV:   4    -0.549866169794E+03   -0.95359E-03   -0.89008E-03   456   0.279E-01    0.124E-01
DAV:   5    -0.549866149301E+03    0.20493E-04   -0.83151E-04   408   0.883E-02
   1 F= -.54986615E+03 E0= -.54986615E+03  d E =-.274246E-17  mag=     1.0000

  free  energy   TOTEN  =      -549.86614930 eV
  energy  without entropy=     -549.86614930  energy(sigma->0) =     -549.86614930
```

It has 1 electron more than the nominal charges would give. It started from PET-MAD's structure, with the bonds round one or two ions bent to hold the extra charge, slightly shaken. In 13 steps F fell by 0.32 eV, E0 ended at −549.8661 eV, and the largest force ended at 0.024 eV/Å. The cell's moment is 1.00 μB. The relaxation and the second sampling of k took 7 min of wall time on 16 CPU cores.

Its atoms are H 1 to 48, Al 49 to 59, Ge 60, Cs 61 to 64 and Hg 65 to 68. These are the relaxed atoms nearest to the defect, and any others that moved far or hold much spin, with the moments that VASP found in their spheres.

| Atom | From the defect (Å) | Offset x, y, z (Å) | Moved (Å) | Moment (μB) |
|---|---|---|---|---|
| Ge60 (the defect's) | 0.00 | 0.00 0.00 0.00 | 0.04 | 0.23 |
| H4 | 1.61 | 0.01 −0.12 −1.60 | 0.07 | 0.03 |
| H47 | 1.72 | 0.00 −1.68 0.39 | 0.06 | 0.01 |
| H33 | 1.75 | −1.74 −0.05 0.13 | 0.03 | 0.01 |
| H8 | 1.75 | 1.75 −0.05 0.13 | 0.02 | 0.01 |
| H34 | 1.89 | 0.01 1.89 −0.08 | 0.20 | 0.02 |
| H13 | 2.06 | 0.00 0.00 2.06 | 0.25 | 0.02 |
| Al51 | 2.81 | 0.00 −1.68 2.25 | 0.13 | 0.02 |
| H39 | 3.18 | 1.75 −1.65 2.08 | 0.03 | 0.01 |
| H18 | 3.19 | −1.74 −1.66 2.09 | 0.04 | 0.01 |
| Al53 | 3.25 | −2.93 −0.86 1.10 | 0.05 | 0.01 |
| Al59 | 3.25 | 2.94 −0.86 1.09 | 0.03 | 0.01 |
| H30 | 3.31 | −1.14 2.34 2.04 | 0.05 | 0.00 |
| H5 | 3.32 | 1.17 2.34 2.04 | 0.06 | 0.00 |
| H12 | 3.45 | 1.60 −1.77 −2.49 | 0.44 | 0.00 |
| H2 | 3.68 | 1.19 −2.41 −2.52 | 0.41 | 0.00 |

VASP's levels round the last filled one were these, in eV.

```
 spin component 1
 k-point     1 :       0.2300   -0.2300    0.2500
  band No.  band energies     occupation
     80      -0.6378      1.00000
     81      -0.5602      1.00000
     82      -0.3462      1.00000
     83      -0.2311      1.00000
     84       0.0016      1.00000
     85       2.4293      1.00000
     86       3.2881      0.00000
     87       3.6589      0.00000
     88       3.7027      0.00000
     89       3.8602      0.00000
     90       3.9476      0.00000
     91       4.2691      0.00000
 spin component 2
 k-point     1 :       0.2300   -0.2300    0.2500
  band No.  band energies     occupation
     79      -0.8010      1.00000
     80      -0.6057      1.00000
     81      -0.4603      1.00000
     82      -0.2993      1.00000
     83      -0.2142      1.00000
     84       0.0458      1.00000
     85       2.9541      0.00000
     86       3.3114      0.00000
     87       3.6914      0.00000
     88       3.7394      0.00000
     89       3.8801      0.00000
     90       3.9742      0.00000
```

The mean potential at the atoms differs from the perfect cell's so that +0.062 eV is added to each, and the perfect cell's highest filled level, 0.018 eV, is taken away. The shares are from VASP's projections on the atoms.

| Spin | Band | Level (eV) | Filling | Atoms spanned | Largest shares |
|---|---|---|---|---|---|
| up | 85 | 2.47 | 1.00 | 5.4 | Ge60 41%, H34 5%, H13 5% |
| up | 86 | 3.33 | 0.00 | 6.6 | Hg67 22%, Hg66 19%, Hg68 19% |
| down | 84 | 0.09 | 1.00 | 12.7 | Hg65 19%, Hg66 13%, Hg68 12% |
| down | 85 | 3.00 | 0.00 | 5.4 | Ge60 41%, H4 4%, H13 4% |

E_defect − E_perfect = −549.8661 − (−545.8374) = −4.029 eV.

With the second sampling of k the same atoms gave this.

```
   1 F= -.55033366E+03 E0= -.55033366E+03  d E =-.282585E-14  mag=     1.0000
```

There the difference is −550.3337 − (−546.1529) = −4.181 eV. The error bar is √(0.152² + 0.001²), which is rounded to 0.15 eV.

Against the pure elements, with E_F = 0, E_f = −4.029 + (−6.666) − (−13.784) = 3.09 ± 0.15 eV. It becomes 3.09 + (−0.30) − (0.00) = 2.79 eV when fixed by the rival phases.

##### Charge −1

VASP printed this energy after each step of the relaxation, in eV, and then these last iterations.

```
   1 F= -.54688061E+03 E0= -.54688061E+03  d E =-.472850E-13
   1 F= -.54718024E+03 E0= -.54718024E+03  d E =-.547180E+03
   2 F= -.54730815E+03 E0= -.54730815E+03  d E =-.547308E+03
   3 F= -.54737287E+03 E0= -.54737287E+03  d E =-.547373E+03
   4 F= -.54742556E+03 E0= -.54742556E+03  d E =-.547426E+03
   5 F= -.54744384E+03 E0= -.54744384E+03  d E =-.547444E+03
   6 F= -.54745598E+03 E0= -.54745598E+03  d E =-.547456E+03
   7 F= -.54746069E+03 E0= -.54746069E+03  d E =-.547461E+03
   8 F= -.54746568E+03 E0= -.54746568E+03  d E =-.547466E+03
   9 F= -.54747005E+03 E0= -.54747005E+03  d E =-.547470E+03
  10 F= -.54747328E+03 E0= -.54747328E+03  d E =-.547473E+03
  11 F= -.54747637E+03 E0= -.54747637E+03  d E =-.547476E+03
  12 F= -.54748007E+03 E0= -.54748007E+03  d E =-.547480E+03
  13 F= -.54748344E+03 E0= -.54748344E+03  d E =-.547483E+03
  14 F= -.54748610E+03 E0= -.54748610E+03  d E =-.547486E+03
  15 F= -.54748872E+03 E0= -.54748872E+03  d E =-.547489E+03
  16 F= -.54748854E+03 E0= -.54748854E+03  d E =-.547489E+03
  17 F= -.54749066E+03 E0= -.54749066E+03  d E =-.547491E+03
   1 F= -.54749088E+03 E0= -.54749088E+03  d E =-.376385E-33

       N       E                     dE             d eps       ncg     rms          rms(c)
...
DAV:   2    -0.547612126140E+03    0.70508E+00   -0.20669E+00   204   0.470E+00    0.334E+00
DAV:   3    -0.547475458521E+03    0.13667E+00   -0.81035E-01   216   0.277E+00    0.138E+00
DAV:   4    -0.547491384269E+03   -0.15926E-01   -0.19608E-01   224   0.131E+00    0.537E-01
DAV:   5    -0.547490977591E+03    0.40668E-03   -0.10425E-02   232   0.316E-01    0.179E-01
DAV:   6    -0.547490867014E+03    0.11058E-03   -0.18775E-03   224   0.128E-01    0.545E-02
DAV:   7    -0.547490877881E+03   -0.10867E-04   -0.20355E-04   144   0.436E-02
   1 F= -.54749088E+03 E0= -.54749088E+03  d E =-.376385E-33

  free  energy   TOTEN  =      -547.49087788 eV
  energy  without entropy=     -547.49087788  energy(sigma->0) =     -547.49087788
```

It has 2 electrons more than the nominal charges would give. It started from the neutral state's atoms. In 19 steps F fell by 0.61 eV, E0 ended at −547.4909 eV, and the largest force ended at 0.062 eV/Å. Its electrons are even in number, and this run had no unpaired spins. The relaxation and the second sampling of k took 9 min of wall time on 16 CPU cores.

Its atoms are H 1 to 48, Al 49 to 59, Ge 60, Cs 61 to 64 and Hg 65 to 68. These are the relaxed atoms nearest to the defect, and any others that moved far.

| Atom | From the defect (Å) | Offset x, y, z (Å) | Moved (Å) |
|---|---|---|---|
| Ge60 (the defect's) | 0.00 | 0.00 0.00 0.00 | 0.29 |
| H4 | 1.62 | 0.09 −0.24 −1.60 | 0.26 |
| H47 | 1.76 | 0.04 −1.73 0.32 | 0.25 |
| H8 | 1.86 | 1.84 −0.24 −0.11 | 0.06 |
| H33 | 1.91 | −1.84 −0.38 −0.32 | 0.32 |
| H34 | 2.22 | 0.34 2.13 −0.54 | 0.69 |
| H13 | 2.66 | 0.13 −0.37 2.63 | 1.12 |
| Al51 | 2.87 | 0.05 −1.92 2.13 | 0.29 |
| H30 | 3.02 | −1.07 2.22 1.76 | 0.09 |
| H18 | 3.12 | −1.71 −1.80 1.90 | 0.10 |
| Al53 | 3.15 | −2.85 −1.05 0.82 | 0.05 |
| H5 | 3.18 | 1.24 2.26 1.86 | 0.10 |
| Al50 | 3.18 | 0.11 3.08 0.80 | 0.13 |
| Al59 | 3.23 | 2.93 −1.02 0.89 | 0.09 |
| H12 | 3.59 | 1.63 −1.79 −2.65 | 0.36 |
| H2 | 3.96 | 1.29 −2.44 −2.85 | 0.43 |
| H45 | 4.30 | 1.30 4.10 0.16 | 0.46 |
| H17 | 4.47 | 0.04 −2.58 3.65 | 0.89 |
| Cs61 | 4.70 | 0.08 1.50 4.45 | 0.37 |

VASP's levels round the last filled one were these, in eV.

```
 k-point     1 :       0.2300   -0.2300    0.2500
  band No.  band energies     occupation
     80      -0.6460      2.00000
     81      -0.3868      2.00000
     82      -0.3086      2.00000
     83      -0.1180      2.00000
     84       0.1902      2.00000
     85       1.5696      2.00000
     86       3.2771      0.00000
     87       3.6119      0.00000
     88       3.6413      0.00000
     89       3.8124      0.00000
     90       3.9934      0.00000
     91       4.2359      0.00000
```

The mean potential at the atoms differs from the perfect cell's so that +0.023 eV is added to each, and the perfect cell's highest filled level, 0.018 eV, is taken away. The shares are from VASP's projections on the atoms.

| Band | Level (eV) | Filling | Atoms spanned | Largest shares |
|---|---|---|---|---|
| 84 | 0.19 | 1.00 | 9 | Hg65 29%, Hg66 11%, Hg68 7% |
| 85 | 1.57 | 1.00 | 5.3 | Ge60 41%, H34 9%, Hg65 6% |
| 86 | 3.28 | 0.00 | 6.9 | Hg67 22%, Hg66 20%, Hg65 16% |

VASP's potentials at the atoms were these, in eV.

```
       1 -36.2811       2 -38.6697       3 -35.6633       4 -36.3555       5 -36.6326
       6 -36.6840       7 -36.5449       8 -36.5067       9 -36.6044      10 -36.7358
      11 -36.4352      12 -38.6514      13 -35.1580      14 -38.6073      15 -36.7539
      16 -35.4423      17 -35.1774      18 -36.4665      19 -36.5995      20 -36.5220
      21 -36.6256      22 -36.5850      23 -36.3551      24 -38.5897      25 -36.3681
      26 -38.3556      27 -35.6633      28 -35.3239      29 -36.6797      30 -36.6220
      31 -36.5612      32 -36.5890      33 -36.3554      34 -35.8520      35 -36.4217
      36 -38.3617      37 -36.3061      38 -38.6779      39 -36.4877      40 -35.4536
      41 -35.6438      42 -36.7901      43 -36.5600      44 -36.6477      45 -36.5309
      46 -36.6146      47 -36.4878      48 -38.6532      49 -81.4392      50 -81.4427
      51 -81.0936      52 -81.3556      53 -81.5710      54 -81.4773      55 -81.2767
      56 -81.6208      57 -81.4674      58 -81.2844      59 -81.6056      60 -38.0710
      61 -55.6546      62 -55.6325      63 -55.8512      64 -55.7506      65 -46.5892
      66 -46.7201      67 -47.0273      68 -46.7218
```

The point-charge model gives +0.268 eV for the images. Beyond 4.89 Å the 22 far atoms' potentials differ from the model's by −0.005 V, with a scatter of 0.084 V. So E_corr = 0.268 − (−1)(−0.005) = +0.264 eV.

E_defect − E_perfect = −547.4909 − (−545.8374) = −1.653 eV.

With the second sampling of k the same atoms gave this.

```
   1 F= -.54792954E+03 E0= -.54792954E+03  d E =-.661064E-14
```

There the difference is −547.9295 − (−546.1529) = −1.777 eV. The error bar is √(0.123² + 0.084² + 0.001²), which is rounded to 0.15 eV.

Against the pure elements, with E_F = 0, E_f = −1.653 + (0.264) + (−6.666) − (−13.784) + (−1)(0.052) = 5.68 ± 0.15 eV. It becomes 5.68 + (−0.30) − (0.00) = 5.38 eV when fixed by the rival phases.

##### Its transition levels

Its lowest states cross where E_F = (5.68 − (0.49))/2 = 2.59 eV, from +1 to −1.

#### The La-on-Hg substitute, on site Hg2

##### Charge +1

VASP printed this energy after each step of the relaxation, in eV, and then these last iterations.

```
   1 F= -.52704508E+03 E0= -.52704507E+03  d E =-.104992E-04
   1 F= -.52768133E+03 E0= -.52768133E+03  d E =-.527681E+03
   2 F= -.52801866E+03 E0= -.52801866E+03  d E =-.528019E+03
   3 F= -.52817733E+03 E0= -.52817733E+03  d E =-.528177E+03
   4 F= -.52830891E+03 E0= -.52830891E+03  d E =-.528309E+03
   5 F= -.52839008E+03 E0= -.52839008E+03  d E =-.528390E+03
   6 F= -.52848147E+03 E0= -.52848147E+03  d E =-.528481E+03
   7 F= -.52851542E+03 E0= -.52851542E+03  d E =-.528515E+03
   8 F= -.52854124E+03 E0= -.52854124E+03  d E =-.528541E+03
   9 F= -.52855743E+03 E0= -.52855743E+03  d E =-.528557E+03
  10 F= -.52857459E+03 E0= -.52857459E+03  d E =-.528575E+03
  11 F= -.52859182E+03 E0= -.52859182E+03  d E =-.528592E+03
  12 F= -.52860473E+03 E0= -.52860473E+03  d E =-.528605E+03
  13 F= -.52861980E+03 E0= -.52861980E+03  d E =-.528620E+03
  14 F= -.52862858E+03 E0= -.52862858E+03  d E =-.528629E+03
  15 F= -.52863952E+03 E0= -.52863952E+03  d E =-.528640E+03
  16 F= -.52865505E+03 E0= -.52865505E+03  d E =-.528655E+03
  17 F= -.52867420E+03 E0= -.52867420E+03  d E =-.528674E+03
  18 F= -.52870058E+03 E0= -.52870058E+03  d E =-.528701E+03
  19 F= -.52873459E+03 E0= -.52873459E+03  d E =-.528735E+03
  20 F= -.52874218E+03 E0= -.52874218E+03  d E =-.528742E+03
  21 F= -.52880408E+03 E0= -.52880408E+03  d E =-.528804E+03
  22 F= -.52883745E+03 E0= -.52883745E+03  d E =-.528837E+03
  23 F= -.52887582E+03 E0= -.52887582E+03  d E =-.528876E+03
  24 F= -.52891751E+03 E0= -.52891751E+03  d E =-.528918E+03
  25 F= -.52895718E+03 E0= -.52895718E+03  d E =-.528957E+03
  26 F= -.52902850E+03 E0= -.52902850E+03  d E =-.529028E+03
  27 F= -.52909223E+03 E0= -.52909223E+03  d E =-.529092E+03
  28 F= -.52911331E+03 E0= -.52911331E+03  d E =-.529113E+03
  29 F= -.52923659E+03 E0= -.52923659E+03  d E =-.529237E+03
  30 F= -.52938444E+03 E0= -.52938444E+03  d E =-.529384E+03
  31 F= -.52948616E+03 E0= -.52948616E+03  d E =-.529486E+03
  32 F= -.52954784E+03 E0= -.52954784E+03  d E =-.529548E+03
  33 F= -.52956963E+03 E0= -.52956963E+03  d E =-.529570E+03
  34 F= -.52958761E+03 E0= -.52958761E+03  d E =-.529588E+03
  35 F= -.52960540E+03 E0= -.52960540E+03  d E =-.529605E+03
  36 F= -.52961926E+03 E0= -.52961926E+03  d E =-.529619E+03
  37 F= -.52963239E+03 E0= -.52963239E+03  d E =-.529632E+03
  38 F= -.52964665E+03 E0= -.52964665E+03  d E =-.529647E+03
  39 F= -.52965512E+03 E0= -.52965512E+03  d E =-.529655E+03
  40 F= -.52966204E+03 E0= -.52966204E+03  d E =-.529662E+03
  41 F= -.52966629E+03 E0= -.52966629E+03  d E =-.529666E+03
  42 F= -.52966845E+03 E0= -.52966845E+03  d E =-.529668E+03
   1 F= -.52967020E+03 E0= -.52967020E+03  d E =-.411810E-36

       N       E                     dE             d eps       ncg     rms          rms(c)
DAV:   1    -0.529773969675E+03   -0.52977E+03   -0.63846E+00   192   0.683E+00    0.182E+00
DAV:   2    -0.529683968823E+03    0.90001E-01   -0.29627E-01   280   0.243E+00    0.111E+00
DAV:   3    -0.529667873649E+03    0.16095E-01   -0.11200E-01   224   0.927E-01    0.394E-01
DAV:   4    -0.529670372983E+03   -0.24993E-02   -0.24830E-02   296   0.622E-01    0.193E-01
DAV:   5    -0.529670206875E+03    0.16611E-03   -0.11847E-03   216   0.121E-01    0.766E-02
DAV:   6    -0.529670200498E+03    0.63770E-05   -0.28931E-04   168   0.674E-02
   1 F= -.52967020E+03 E0= -.52967020E+03  d E =-.411810E-36

  free  energy   TOTEN  =      -529.67020050 eV
  energy  without entropy=     -529.67020050  energy(sigma->0) =     -529.67020050
```

At this charge every ion could keep its nominal one. It started from the perfect crystal's positions, slightly shaken. In 44 steps F fell by 2.63 eV, E0 ended at −529.6702 eV, and the largest force ended at 0.138 eV/Å. Its electrons are even in number, and this run had no unpaired spins. The relaxation and the second sampling of k took 19 min of wall time on 16 CPU cores.

Its atoms are H 1 to 48, Al 49 to 60, Cs 61 to 64, La 65 and Hg 66 to 68. These are the relaxed atoms nearest to the defect, and any others that moved far.

| Atom | From the defect (Å) | Offset x, y, z (Å) | Moved (Å) |
|---|---|---|---|
| La65 (the defect's) | 0.00 | 0.00 0.00 0.00 | 0.73 |
| H26 | 2.13 | 0.99 −0.99 −1.61 | 3.18 |
| H36 | 2.15 | −1.09 −1.58 −0.96 | 0.92 |
| H33 | 2.37 | 1.15 −0.54 2.00 | 0.24 |
| H32 | 2.38 | −1.10 −0.57 2.03 | 0.23 |
| H28 | 2.49 | −2.46 −0.35 0.21 | 0.47 |
| H4 | 2.55 | 2.50 −0.49 0.16 | 0.53 |
| H35 | 2.63 | 0.03 1.54 2.13 | 0.14 |
| H16 | 2.69 | 0.02 2.69 0.09 | 0.49 |
| H48 | 3.15 | 1.85 −2.46 −0.69 | 0.60 |
| H46 | 3.19 | 0.05 −2.66 1.75 | 0.14 |
| Al54 | 3.31 | 0.03 −1.43 2.98 | 0.27 |
| Al56 | 3.44 | −2.88 −0.52 1.80 | 0.14 |
| Al50 | 3.49 | 2.96 −0.54 1.75 | 0.08 |
| H38 | 3.85 | 2.19 −3.13 −0.52 | 0.63 |
| Cs63 | 4.49 | 3.33 −0.79 −2.91 | 0.35 |
| Cs64 | 4.62 | 0.04 −3.76 −2.69 | 0.83 |
| H14 | 4.75 | −3.73 −2.86 −0.69 | 0.42 |
| H24 | 4.98 | −4.32 −2.42 −0.52 | 0.37 |
| H12 | 5.44 | 4.89 −2.29 −0.68 | 0.64 |

VASP's levels round the last filled one were these, in eV.

```
 k-point     1 :       0.2300   -0.2300    0.2500
  band No.  band energies     occupation
     78      -0.3101      2.00000
     79      -0.2536      2.00000
     80      -0.0598      2.00000
     81       0.1805      2.00000
     82       0.2715      2.00000
     83       0.8551      2.00000
     84       3.4425      0.00000
     85       3.6269      0.00000
     86       3.9104      0.00000
     87       4.0315      0.00000
     88       4.1821      0.00000
     89       4.2355      0.00000
```

The mean potential at the atoms differs from the perfect cell's so that −0.326 eV is added to each, and the perfect cell's highest filled level, 0.018 eV, is taken away. The shares are from VASP's projections on the atoms.

| Band | Level (eV) | Filling | Atoms spanned | Largest shares |
|---|---|---|---|---|
| 83 | 0.51 | 1.00 | 5 | La65 30%, H36 26%, H26 19% |
| 84 | 3.10 | 0.00 | 4.5 | La65 39%, Hg67 22%, Hg66 11% |

VASP's potentials at the atoms were these, in eV.

```
       1 -35.9590       2 -38.2419       3 -35.0856       4 -35.6238       5 -36.3202
       6 -36.2740       7 -36.4710       8 -36.6154       9 -36.6531      10 -36.4600
      11 -35.9408      12 -38.2475      13 -36.2715      14 -37.9863      15 -36.7323
      16 -35.6575      17 -35.2736      18 -36.7811      19 -36.2478      20 -36.3297
      21 -36.2936      22 -36.2346      23 -36.0682      24 -37.9785      25 -36.1342
      26 -33.9977      27 -35.1403      28 -35.6369      29 -36.3829      30 -36.3891
      31 -36.4268      32 -37.0655      33 -37.0109      34 -36.4874      35 -36.3843
      36 -33.8026      37 -36.2454      38 -37.4672      39 -36.6058      40 -35.1111
      41 -35.2126      42 -36.5456      43 -36.1533      44 -36.2580      45 -36.2727
      46 -36.2257      47 -36.1158      48 -37.5600      49 -81.1051      50 -81.3856
      51 -81.3687      52 -81.2519      53 -81.3551      54 -81.5877      55 -81.1450
      56 -81.3477      57 -81.3836      58 -81.2365      59 -81.0595      60 -81.6787
      61 -54.9203      62 -55.4207      63 -54.8003      64 -54.7435      65-107.9227
      66 -46.5103      67 -46.6131      68 -46.3117
```

The point-charge model gives +0.268 eV for the images. Beyond 4.89 Å the 25 far atoms' potentials differ from the model's by −0.132 V, with a scatter of 0.145 V. So E_corr = 0.268 − (+1)(−0.132) = +0.400 eV.

E_defect − E_perfect = −529.6702 − (−545.8374) = 16.167 eV.

With the second sampling of k the same atoms gave this.

```
   1 F= -.52989884E+03 E0= -.52989884E+03  d E =-.816699E-26
```

There the difference is −529.8988 − (−546.1529) = 16.254 eV. The error bar is √(0.087² + 0.145² + 0.008²), which is rounded to 0.17 eV.

Against the pure elements, with E_F = 0, E_f = 16.167 + (0.400) + (−49.055) − (−29.510) + (+1)(0.052) = −2.93 ± 0.17 eV. It becomes −2.93 + (0.02) − (−2.96) = 0.05 eV when fixed by the rival phases.

##### Charge 0

VASP printed this energy after each step of the relaxation, in eV, and then these last iterations.

```
   1 F= -.52418135E+03 E0= -.52418135E+03  d E =-.119040E-20  mag=     0.9999
   1 F= -.52481812E+03 E0= -.52481812E+03  d E =-.524818E+03  mag=     1.0001
   2 F= -.52498215E+03 E0= -.52498215E+03  d E =-.524982E+03  mag=     1.0000
   3 F= -.52512448E+03 E0= -.52512448E+03  d E =-.525124E+03  mag=     0.9999
   4 F= -.52521786E+03 E0= -.52521786E+03  d E =-.525218E+03  mag=     1.0000
   5 F= -.52526669E+03 E0= -.52526669E+03  d E =-.525267E+03  mag=     1.0001
   6 F= -.52528989E+03 E0= -.52528989E+03  d E =-.525290E+03  mag=     0.9999
   7 F= -.52529788E+03 E0= -.52529788E+03  d E =-.525298E+03  mag=     1.0000
   8 F= -.52530296E+03 E0= -.52530296E+03  d E =-.525303E+03  mag=     1.0000
   9 F= -.52530592E+03 E0= -.52530592E+03  d E =-.525306E+03  mag=     1.0000
  10 F= -.52530798E+03 E0= -.52530798E+03  d E =-.525308E+03  mag=     1.0000
  11 F= -.52530988E+03 E0= -.52530988E+03  d E =-.525310E+03  mag=     1.0000
  12 F= -.52531137E+03 E0= -.52531137E+03  d E =-.525311E+03  mag=     1.0000
  13 F= -.52531250E+03 E0= -.52531250E+03  d E =-.525312E+03  mag=     1.0000
  14 F= -.52531333E+03 E0= -.52531333E+03  d E =-.525313E+03  mag=     1.0000
  15 F= -.52531425E+03 E0= -.52531425E+03  d E =-.525314E+03  mag=     1.0000
  16 F= -.52531518E+03 E0= -.52531518E+03  d E =-.525315E+03  mag=     1.0000
  17 F= -.52531559E+03 E0= -.52531559E+03  d E =-.525316E+03  mag=     1.0000
  18 F= -.52531678E+03 E0= -.52531678E+03  d E =-.525317E+03  mag=     1.0000
  19 F= -.52531681E+03 E0= -.52531681E+03  d E =-.525317E+03  mag=     1.0000
   1 F= -.52531862E+03 E0= -.52531862E+03  d E =-.508058E-46  mag=     1.0000

       N       E                     dE             d eps       ncg     rms          rms(c)
DAV:   1    -0.525425240737E+03   -0.52543E+03   -0.46967E+00   424   0.597E+00    0.160E+00
DAV:   2    -0.525330281933E+03    0.94959E-01   -0.32099E-01   552   0.250E+00    0.944E-01
DAV:   3    -0.525315546313E+03    0.14736E-01   -0.11835E-01   432   0.102E+00    0.406E-01
DAV:   4    -0.525318434759E+03   -0.28884E-02   -0.27256E-02   568   0.702E-01    0.207E-01
DAV:   5    -0.525318573342E+03   -0.13858E-03   -0.17239E-03   456   0.157E-01    0.811E-02
DAV:   6    -0.525318622987E+03   -0.49645E-04   -0.36029E-04   312   0.798E-02
   1 F= -.52531862E+03 E0= -.52531862E+03  d E =-.508058E-46  mag=     1.0000

  free  energy   TOTEN  =      -525.31862299 eV
  energy  without entropy=     -525.31862299  energy(sigma->0) =     -525.31862299
```

It started from PET-MAD's structure, with the bonds round one or two ions bent to hold the extra charge, slightly shaken. In 21 steps F fell by 1.14 eV, E0 ended at −525.3186 eV, and the largest force ended at 0.108 eV/Å. The cell's moment is 1.00 μB. The relaxation and the second sampling of k took 19 min of wall time on 16 CPU cores.

Its atoms are H 1 to 48, Al 49 to 60, Cs 61 to 64, La 65 and Hg 66 to 68. These are the relaxed atoms nearest to the defect, and any others that moved far or hold much spin, with the moments that VASP found in their spheres.

| Atom | From the defect (Å) | Offset x, y, z (Å) | Moved (Å) | Moment (μB) |
|---|---|---|---|---|
| La65 (the defect's) | 0.00 | 0.00 0.00 0.00 | 0.79 | 0.19 |
| H32 | 2.32 | −1.10 −0.77 1.90 | 0.28 | 0.00 |
| H33 | 2.39 | 1.19 −0.69 1.95 | 0.37 | 0.00 |
| H35 | 2.39 | 0.07 1.31 2.00 | 0.15 | 0.00 |
| H16 | 2.43 | 0.00 2.43 −0.01 | 0.52 | 0.00 |
| H28 | 2.50 | −2.38 −0.77 −0.01 | 0.47 | 0.00 |
| H4 | 2.52 | 2.40 −0.77 0.03 | 0.62 | 0.00 |
| H36 | 3.19 | −1.55 −2.64 −0.92 | 0.24 | 0.00 |
| Al54 | 3.31 | 0.06 −1.63 2.88 | 0.33 | 0.00 |
| H46 | 3.31 | 0.08 −2.86 1.67 | 0.22 | 0.00 |
| H10 | 3.38 | −2.85 0.93 1.56 | 0.04 | 0.00 |
| Al56 | 3.39 | −2.87 −0.80 1.60 | 0.09 | 0.01 |
| H48 | 3.40 | 1.64 −2.82 −0.97 | 0.47 | −0.01 |
| Al53 | 3.42 | 0.07 3.05 1.54 | 0.09 | 0.00 |
| Hg67 | 3.52 | −2.82 1.82 −1.05 | 0.32 | −0.03 |
| Hg66 | 3.56 | 2.94 1.77 −0.96 | 0.36 | 0.06 |
| H38 | 4.15 | 2.01 −3.50 −0.99 | 0.48 | 0.01 |
| H14 | 5.01 | 1.89 4.56 −0.86 | 0.31 | 0.00 |
| Cs64 | 5.38 | 0.03 −4.47 −3.00 | 0.33 | 0.01 |
| H12 | 5.40 | −1.05 5.22 −0.90 | 0.56 | 0.00 |
| Hg68 | 5.83 | −5.73 0.61 −0.87 | 0.48 | 0.01 |

VASP's levels round the last filled one were these, in eV.

```
 spin component 1
 k-point     1 :       0.2300   -0.2300    0.2500
  band No.  band energies     occupation
     79      -0.3035      1.00000
     80      -0.2393      1.00000
     81      -0.0460      1.00000
     82       0.5243      1.00000
     83       3.1289      1.00000
     84       3.2110      1.00000
     85       3.8368      0.00000
     86       3.9271      0.00000
     87       4.0618      0.00000
     88       4.1304      0.00000
     89       4.1751      0.00000
     90       4.2544      0.00000
 spin component 2
 k-point     1 :       0.2300   -0.2300    0.2500
  band No.  band energies     occupation
     78      -0.4862      1.00000
     79      -0.3006      1.00000
     80      -0.2081      1.00000
     81      -0.0336      1.00000
     82       0.5282      1.00000
     83       3.2805      1.00000
     84       3.7070      0.00000
     85       3.9801      0.00000
     86       4.0455      0.00000
     87       4.2121      0.00000
     88       4.2398      0.00000
     89       4.2957      0.00000
```

The mean potential at the atoms differs from the perfect cell's so that −0.160 eV is added to each, and the perfect cell's highest filled level, 0.018 eV, is taken away. The shares are from VASP's projections on the atoms.

| Spin | Band | Level (eV) | Filling | Atoms spanned | Largest shares |
|---|---|---|---|---|---|
| up | 82 | 0.35 | 1.00 | 4.6 | Hg68 41%, Hg67 18%, Hg66 12% |
| up | 83 | 2.95 | 1.00 | 4 | La65 48%, Hg66 9%, Hg67 4% |
| up | 84 | 3.03 | 1.00 | 4 | La65 45%, Hg66 18%, Hg68 9% |
| up | 85 | 3.66 | 0.00 | 2.7 | La65 61%, Hg66 7%, Hg67 4% |
| down | 82 | 0.35 | 1.00 | 4.6 | Hg68 41%, Hg66 16%, Hg67 14% |
| down | 83 | 3.10 | 1.00 | 4.8 | La65 36%, Hg67 26%, Hg68 9% |
| down | 84 | 3.53 | 0.00 | 7.7 | La65 28%, Hg66 16%, Hg68 10% |

The orbital that holds the electron, or part of it, spans 4.8 atoms and lies near the conduction band's edge, so the electron has gone to the band. From this start the defect doesn't localise that carrier, so this isn't counted as a charge state of its own. The carrier is taken as free, which leaves out any weaker binding.

##### Its transition levels

Only charge +1 counts as a state of its own, so no level is found.

#### The Mg-on-Al substitute, on site Al6

##### Charge +1

VASP printed this energy after each step of the relaxation, in eV, and then these last iterations.

```
   1 F= -.54200854E+03 E0= -.54200854E+03  d E =-.905037E-28
   1 F= -.54224588E+03 E0= -.54224588E+03  d E =-.542246E+03
   2 F= -.54233179E+03 E0= -.54233179E+03  d E =-.542332E+03
   3 F= -.54239829E+03 E0= -.54239829E+03  d E =-.542398E+03
   4 F= -.54242157E+03 E0= -.54242157E+03  d E =-.542422E+03
   5 F= -.54243210E+03 E0= -.54243210E+03  d E =-.542432E+03
   6 F= -.54243901E+03 E0= -.54243901E+03  d E =-.542439E+03
   7 F= -.54243928E+03 E0= -.54243928E+03  d E =-.542439E+03
   8 F= -.54244588E+03 E0= -.54244588E+03  d E =-.542446E+03
   9 F= -.54242638E+03 E0= -.54242638E+03  d E =-.542426E+03
  10 F= -.54244823E+03 E0= -.54244823E+03  d E =-.542448E+03
  11 F= -.54244985E+03 E0= -.54244985E+03  d E =-.542450E+03
  12 F= -.54245125E+03 E0= -.54245125E+03  d E =-.542451E+03
  13 F= -.54245121E+03 E0= -.54245121E+03  d E =-.542451E+03
  14 F= -.54245316E+03 E0= -.54245316E+03  d E =-.542453E+03
  15 F= -.54245100E+03 E0= -.54245100E+03  d E =-.542451E+03
  16 F= -.54245636E+03 E0= -.54245636E+03  d E =-.542456E+03
  17 F= -.54245612E+03 E0= -.54245612E+03  d E =-.542456E+03
  18 F= -.54245964E+03 E0= -.54245964E+03  d E =-.542460E+03
  19 F= -.54246049E+03 E0= -.54246049E+03  d E =-.542460E+03
  20 F= -.54246512E+03 E0= -.54246512E+03  d E =-.542465E+03
  21 F= -.54246694E+03 E0= -.54246694E+03  d E =-.542467E+03
  22 F= -.54248032E+03 E0= -.54248032E+03  d E =-.542480E+03
  23 F= -.54249794E+03 E0= -.54249794E+03  d E =-.542498E+03
  24 F= -.54253334E+03 E0= -.54253334E+03  d E =-.542533E+03
  25 F= -.54254003E+03 E0= -.54254003E+03  d E =-.542540E+03
  26 F= -.54261349E+03 E0= -.54261349E+03  d E =-.542613E+03
  27 F= -.54266580E+03 E0= -.54266580E+03  d E =-.542666E+03
  28 F= -.54274246E+03 E0= -.54274246E+03  d E =-.542742E+03
  29 F= -.54279813E+03 E0= -.54279813E+03  d E =-.542798E+03
  30 F= -.54288908E+03 E0= -.54288908E+03  d E =-.542889E+03
  31 F= -.54297359E+03 E0= -.54297359E+03  d E =-.542974E+03
  32 F= -.54306065E+03 E0= -.54306065E+03  d E =-.543061E+03
  33 F= -.54316480E+03 E0= -.54316480E+03  d E =-.543165E+03
  34 F= -.54324688E+03 E0= -.54324688E+03  d E =-.543247E+03
  35 F= -.54337739E+03 E0= -.54337739E+03  d E =-.543377E+03
  36 F= -.54345786E+03 E0= -.54345786E+03  d E =-.543458E+03
  37 F= -.54354801E+03 E0= -.54354801E+03  d E =-.543548E+03
  38 F= -.54360961E+03 E0= -.54360961E+03  d E =-.543610E+03
  39 F= -.54366713E+03 E0= -.54366713E+03  d E =-.543667E+03
  40 F= -.54372806E+03 E0= -.54372806E+03  d E =-.543728E+03
  41 F= -.54376358E+03 E0= -.54376358E+03  d E =-.543764E+03
  42 F= -.54379240E+03 E0= -.54379240E+03  d E =-.543792E+03
  43 F= -.54382587E+03 E0= -.54382587E+03  d E =-.543826E+03
  44 F= -.54384160E+03 E0= -.54384160E+03  d E =-.543842E+03
  45 F= -.54386076E+03 E0= -.54386076E+03  d E =-.543861E+03
  46 F= -.54387132E+03 E0= -.54387132E+03  d E =-.543871E+03
  47 F= -.54390713E+03 E0= -.54390713E+03  d E =-.543907E+03
  48 F= -.54392130E+03 E0= -.54392130E+03  d E =-.543921E+03
  49 F= -.54394123E+03 E0= -.54394123E+03  d E =-.543941E+03
  50 F= -.54394387E+03 E0= -.54394387E+03  d E =-.543944E+03
  51 F= -.54395707E+03 E0= -.54395707E+03  d E =-.543957E+03
  52 F= -.54396573E+03 E0= -.54396573E+03  d E =-.543966E+03
  53 F= -.54397089E+03 E0= -.54397089E+03  d E =-.543971E+03
  54 F= -.54397400E+03 E0= -.54397400E+03  d E =-.543974E+03
  55 F= -.54397636E+03 E0= -.54397636E+03  d E =-.543976E+03
   1 F= -.54397777E+03 E0= -.54397777E+03  d E =-.123713E-26

       N       E                     dE             d eps       ncg     rms          rms(c)
DAV:   1    -0.544100914015E+03   -0.54410E+03   -0.83908E+00   208   0.827E+00    0.213E+00
DAV:   2    -0.543994253264E+03    0.10666E+00   -0.31031E-01   200   0.171E+00    0.128E+00
DAV:   3    -0.543975757151E+03    0.18496E-01   -0.11722E-01   216   0.101E+00    0.497E-01
DAV:   4    -0.543977955745E+03   -0.21986E-02   -0.28129E-02   216   0.486E-01    0.208E-01
DAV:   5    -0.543977771827E+03    0.18392E-03   -0.18928E-03   208   0.128E-01    0.744E-02
DAV:   6    -0.543977772634E+03   -0.80669E-06   -0.32129E-04   144   0.501E-02
   1 F= -.54397777E+03 E0= -.54397777E+03  d E =-.123713E-26

  free  energy   TOTEN  =      -543.97777263 eV
  energy  without entropy=     -543.97777263  energy(sigma->0) =     -543.97777263
```

It has 2 holes more than the nominal charges would give. It started from the neutral state's atoms. In 57 steps F fell by 1.97 eV, E0 ended at −543.9778 eV, and the largest force ended at 0.178 eV/Å. Its electrons are even in number, and this run had no unpaired spins. The relaxation and the second sampling of k took 24 min of wall time on 16 CPU cores.

Its atoms are H 1 to 48, Mg 49, Al 50 to 60, Cs 61 to 64 and Hg 65 to 68. These are the relaxed atoms nearest to the defect, and any others that moved far.

| Atom | From the defect (Å) | Offset x, y, z (Å) | Moved (Å) |
|---|---|---|---|
| Mg49 (the defect's) | 0.00 | 0.00 0.00 0.00 | 0.19 |
| H46 | 1.83 | 0.07 −1.36 −1.22 | 0.26 |
| H15 | 1.84 | −1.25 −0.78 1.10 | 0.23 |
| H18 | 1.89 | 1.26 −0.81 1.15 | 0.27 |
| H32 | 1.90 | −1.23 0.95 −1.08 | 0.18 |
| H19 | 1.94 | 0.09 1.56 1.15 | 0.08 |
| H4 | 2.08 | 1.44 0.90 −1.21 | 2.08 |
| H1 | 2.99 | 0.02 −2.90 0.75 | 0.04 |
| H47 | 3.12 | 3.00 −0.68 −0.51 | 0.18 |
| H23 | 3.14 | −2.98 −0.75 −0.67 | 0.09 |
| H37 | 3.17 | −2.90 1.04 0.74 | 0.04 |
| Al59 | 3.18 | 0.02 −3.00 −1.05 | 0.10 |
| Al58 | 3.19 | −2.91 −0.68 1.10 | 0.05 |
| Al51 | 3.21 | 2.97 1.06 −0.59 | 0.44 |
| H13 | 3.23 | 2.88 1.02 1.05 | 0.30 |
| Hg66 | 3.36 | −0.01 2.31 −2.45 | 0.93 |
| H33 | 4.31 | −0.01 1.68 −3.97 | 3.35 |

VASP's levels round the last filled one were these, in eV.

```
 k-point     1 :       0.2300   -0.2300    0.2500
  band No.  band energies     occupation
     78      -0.8852      2.00000
     79      -0.6606      2.00000
     80      -0.5726      2.00000
     81      -0.3594      2.00000
     82      -0.2073      2.00000
     83      -0.0817      2.00000
     84       3.2648      0.00000
     85       3.4111      0.00000
     86       3.4485      0.00000
     87       3.9407      0.00000
     88       4.0043      0.00000
     89       4.0920      0.00000
```

The mean potential at the atoms differs from the perfect cell's so that +0.110 eV is added to each, and the perfect cell's highest filled level, 0.018 eV, is taken away. The shares are from VASP's projections on the atoms.

| Band | Level (eV) | Filling | Atoms spanned | Largest shares |
|---|---|---|---|---|
| 83 | 0.01 | 1.00 | 20.3 | Hg67 9%, H28 9%, H40 8% |
| 84 | 3.36 | 0.00 | 9.4 | Hg68 22%, Hg67 16%, Hg65 14% |

VASP's potentials at the atoms were these, in eV.

```
       1 -36.1826       2 -38.3757       3 -35.5614       4 -36.7754       5 -36.6949
       6 -36.6786       7 -36.7838       8 -37.1418       9 -36.6322      10 -36.6081
      11 -36.2740      12 -38.3817      13 -36.9694      14 -38.2549      15 -36.0852
      16 -35.7107      17 -35.6140      18 -36.1401      19 -36.2863      20 -36.6955
      21 -36.6577      22 -36.8236      23 -36.1441      24 -38.2429      25 -36.9601
      26 -38.1175      27 -35.8426      28 -35.2179      29 -36.8457      30 -36.8945
      31 -36.6476      32 -36.3013      33 -37.9518      34 -36.9295      35 -37.9567
      36 -38.1415      37 -36.2035      38 -38.4882      39 -36.6958      40 -35.3530
      41 -35.3518      42 -36.7537      43 -36.6006      44 -36.5622      45 -36.6010
      46 -35.9170      47 -36.4055      48 -38.4542      49 -42.9322      50 -81.3653
      51 -81.8464      52 -81.8044      53 -81.4100      54 -81.7273      55 -81.5993
      56 -81.1765      57 -81.7185      58 -81.2137      59 -81.1460      60 -81.7475
      61 -55.5282      62 -55.4059      63 -55.6650      64 -55.4444      65 -46.7894
      66 -48.0030      67 -46.7251      68 -46.5149
```

The point-charge model gives +0.268 eV for the images. Beyond 4.89 Å the 21 far atoms' potentials differ from the model's by +0.139 V, with a scatter of 0.151 V. So E_corr = 0.268 − (+1)(0.139) = +0.130 eV.

E_defect − E_perfect = −543.9778 − (−545.8374) = 1.860 eV.

With the second sampling of k the same atoms gave this.

```
   1 F= -.54413515E+03 E0= -.54413515E+03  d E =-.131098E-14
```

There the difference is −544.1351 − (−546.1529) = 2.018 eV. The error bar is √(0.158² + 0.151² + 0.007²), which is rounded to 0.22 eV.

Against the pure elements, with E_F = 0, E_f = 1.860 + (0.130) + (−6.666) − (−4.028) + (+1)(0.052) = −0.60 ± 0.22 eV. It becomes −0.60 + (−0.30) − (−0.89) = −0.01 eV when fixed by the rival phases.

##### Charge 0

VASP printed this energy after each step of the relaxation, in eV, and then these last iterations.

```
   1 F= -.54115216E+03 E0= -.54115216E+03  d E =-.118262E-08  mag=     1.0012
   1 F= -.54123700E+03 E0= -.54123700E+03  d E =-.541237E+03  mag=     1.0000
   2 F= -.54146488E+03 E0= -.54146488E+03  d E =-.541465E+03  mag=     1.0000
   3 F= -.54151012E+03 E0= -.54151012E+03  d E =-.541510E+03  mag=     1.0000
   4 F= -.54156802E+03 E0= -.54156802E+03  d E =-.541568E+03  mag=     1.0000
   5 F= -.54159868E+03 E0= -.54159868E+03  d E =-.541599E+03  mag=     1.0000
   6 F= -.54161915E+03 E0= -.54161915E+03  d E =-.541619E+03  mag=     1.0000
   7 F= -.54162951E+03 E0= -.54162951E+03  d E =-.541630E+03  mag=     1.0000
   8 F= -.54163457E+03 E0= -.54163457E+03  d E =-.541635E+03  mag=     1.0000
   9 F= -.54163706E+03 E0= -.54163706E+03  d E =-.541637E+03  mag=     1.0000
  10 F= -.54163725E+03 E0= -.54163725E+03  d E =-.541637E+03  mag=     1.0000
  11 F= -.54164063E+03 E0= -.54164063E+03  d E =-.541641E+03  mag=     1.0000
  12 F= -.54164182E+03 E0= -.54164182E+03  d E =-.541642E+03  mag=     1.0000
  13 F= -.54163762E+03 E0= -.54163762E+03  d E =-.541638E+03  mag=     1.0000
  14 F= -.54164269E+03 E0= -.54164269E+03  d E =-.541643E+03  mag=     1.0000
  15 F= -.54164185E+03 E0= -.54164185E+03  d E =-.541642E+03  mag=     1.0000
  16 F= -.54164334E+03 E0= -.54164334E+03  d E =-.541643E+03  mag=     1.0000
   1 F= -.54164383E+03 E0= -.54164383E+03  d E =-.370284E-33  mag=     1.0000

       N       E                     dE             d eps       ncg     rms          rms(c)
DAV:   1    -0.541950637378E+03   -0.54195E+03   -0.18129E+01   400   0.109E+01    0.322E+00
DAV:   2    -0.541659125568E+03    0.29151E+00   -0.82270E-01   400   0.270E+00    0.198E+00
DAV:   3    -0.541640569424E+03    0.18556E-01   -0.22031E-01   400   0.138E+00    0.939E-01
DAV:   4    -0.541643816978E+03   -0.32476E-02   -0.43930E-02   432   0.704E-01    0.281E-01
DAV:   5    -0.541643862575E+03   -0.45597E-04   -0.41668E-03   432   0.219E-01    0.110E-01
DAV:   6    -0.541643834357E+03    0.28218E-04   -0.51657E-04   368   0.726E-02
   1 F= -.54164383E+03 E0= -.54164383E+03  d E =-.370284E-33  mag=     1.0000

  free  energy   TOTEN  =      -541.64383436 eV
  energy  without entropy=     -541.64383436  energy(sigma->0) =     -541.64383436
```

It has 1 hole more than the nominal charges would give. It started from PET-MAD's structure, with the bonds round one or two ions bent to hold the extra charge, slightly shaken. In 18 steps F fell by 0.49 eV, E0 ended at −541.6438 eV, and the largest force ended at 0.020 eV/Å. The cell's moment is 1.00 μB. The relaxation and the second sampling of k took 8 min of wall time on 16 CPU cores.

Its atoms are H 1 to 48, Mg 49, Al 50 to 60, Cs 61 to 64 and Hg 65 to 68. These are the relaxed atoms nearest to the defect, and any others that moved far or hold much spin, with the moments that VASP found in their spheres.

| Atom | From the defect (Å) | Offset x, y, z (Å) | Moved (Å) | Moment (μB) |
|---|---|---|---|---|
| Mg49 (the defect's) | 0.00 | 0.00 0.00 0.00 | 0.07 | 0.00 |
| H46 | 1.85 | 0.00 −1.42 −1.18 | 0.20 | 0.01 |
| H18 | 1.85 | 1.23 −0.82 1.12 | 0.11 | 0.00 |
| H15 | 1.86 | −1.24 −0.82 1.12 | 0.11 | 0.00 |
| H19 | 1.92 | 0.01 1.52 1.17 | 0.15 | 0.01 |
| H32 | 1.95 | −1.26 0.95 −1.14 | 0.32 | 0.03 |
| H33 | 1.96 | 1.26 0.95 −1.16 | 0.32 | 0.02 |
| H1 | 3.09 | −0.01 −2.98 0.81 | 0.04 | 0.01 |
| H13 | 3.13 | 2.88 0.95 0.78 | 0.05 | 0.00 |
| H47 | 3.13 | 2.96 −0.81 −0.65 | 0.07 | 0.00 |
| H23 | 3.14 | −2.96 −0.82 −0.65 | 0.07 | 0.00 |
| H37 | 3.14 | −2.89 0.95 0.78 | 0.04 | 0.00 |
| Al53 | 3.20 | 2.89 −0.78 1.12 | 0.04 | 0.00 |
| Al58 | 3.21 | −2.90 −0.78 1.12 | 0.04 | 0.00 |
| Hg66 | 3.26 | −0.01 2.07 −2.52 | 0.79 | 0.23 |
| Hg65 | 5.53 | 2.68 3.51 −3.34 | 0.36 | 0.06 |
| Hg67 | 5.54 | −2.72 3.49 −3.34 | 0.38 | 0.06 |

VASP's levels round the last filled one were these, in eV.

```
 spin component 1
 k-point     1 :       0.2300   -0.2300    0.2500
  band No.  band energies     occupation
     79      -0.7654      1.00000
     80      -0.5043      1.00000
     81      -0.3602      1.00000
     82      -0.2317      1.00000
     83      -0.1378      1.00000
     84       0.3783      1.00000
     85       3.1832      0.00000
     86       3.7484      0.00000
     87       3.8433      0.00000
     88       3.9319      0.00000
     89       4.1223      0.00000
     90       4.2161      0.00000
 spin component 2
 k-point     1 :       0.2300   -0.2300    0.2500
  band No.  band energies     occupation
     78      -0.7623      1.00000
     79      -0.7103      1.00000
     80      -0.4383      1.00000
     81      -0.3068      1.00000
     82      -0.1900      1.00000
     83      -0.0967      1.00000
     84       0.8569      0.00000
     85       3.2903      0.00000
     86       3.8142      0.00000
     87       3.8912      0.00000
     88       3.9808      0.00000
     89       4.1652      0.00000
```

The mean potential at the atoms differs from the perfect cell's so that +0.034 eV is added to each, and the perfect cell's highest filled level, 0.018 eV, is taken away. The shares are from VASP's projections on the atoms.

| Spin | Band | Level (eV) | Filling | Atoms spanned | Largest shares |
|---|---|---|---|---|---|
| up | 84 | 0.39 | 1.00 | 6 | Hg66 35%, Hg67 14%, Hg65 14% |
| up | 85 | 3.20 | 0.00 | 5.9 | Hg66 23%, Hg67 22%, Hg65 22% |
| down | 83 | −0.08 | 1.00 | 9.4 | Hg68 29%, H16 7%, H40 6% |
| down | 84 | 0.87 | 0.00 | 4.4 | Hg66 44%, Hg65 12%, Hg67 12% |

E_defect − E_perfect = −541.6438 − (−545.8374) = 4.194 eV.

With the second sampling of k the same atoms gave this.

```
   1 F= -.54184094E+03 E0= -.54184094E+03  d E =-.146150E-13  mag=     0.9999
```

There the difference is −541.8409 − (−546.1529) = 4.312 eV. The error bar is √(0.118² + 0.001²), which is rounded to 0.12 eV.

Against the pure elements, with E_F = 0, E_f = 4.194 + (−6.666) − (−4.028) = 1.56 ± 0.12 eV. It becomes 1.56 + (−0.30) − (−0.89) = 2.14 eV when fixed by the rival phases.

##### Charge −1

VASP printed this energy after each step of the relaxation, in eV, and then these last iterations.

```
   1 F= -.54036690E+03 E0= -.54036690E+03  d E =-.127143E-23
   1 F= -.54056520E+03 E0= -.54056520E+03  d E =-.540565E+03
   2 F= -.54123580E+03 E0= -.54123580E+03  d E =-.541236E+03
   3 F= -.54133593E+03 E0= -.54133593E+03  d E =-.541336E+03
   4 F= -.54136165E+03 E0= -.54136165E+03  d E =-.541362E+03
   5 F= -.54136723E+03 E0= -.54136723E+03  d E =-.541367E+03
   6 F= -.54136931E+03 E0= -.54136931E+03  d E =-.541369E+03
   7 F= -.54137023E+03 E0= -.54137023E+03  d E =-.541370E+03
   8 F= -.54137094E+03 E0= -.54137094E+03  d E =-.541371E+03
   9 F= -.54137139E+03 E0= -.54137139E+03  d E =-.541371E+03
   1 F= -.54137158E+03 E0= -.54137158E+03  d E =-.688815E-12

       N       E                     dE             d eps       ncg     rms          rms(c)
DAV:   1    -0.541400708060E+03   -0.54140E+03   -0.18344E+00   208   0.370E+00    0.982E-01
DAV:   2    -0.541375009004E+03    0.25699E-01   -0.73298E-02   200   0.835E-01    0.590E-01
DAV:   3    -0.541371003786E+03    0.40052E-02   -0.28468E-02   208   0.509E-01    0.235E-01
DAV:   4    -0.541371621762E+03   -0.61798E-03   -0.67273E-03   216   0.236E-01    0.988E-02
DAV:   5    -0.541371578361E+03    0.43401E-04   -0.34456E-04   144   0.598E-02
   1 F= -.54137158E+03 E0= -.54137158E+03  d E =-.688815E-12

  free  energy   TOTEN  =      -541.37157836 eV
  energy  without entropy=     -541.37157836  energy(sigma->0) =     -541.37157836
```

At this charge every ion could keep its nominal one. It started from the perfect crystal's positions, slightly shaken. In 11 steps F fell by 1.00 eV, E0 ended at −541.3716 eV, and the largest force ended at 0.032 eV/Å. Its electrons are even in number, and this run had no unpaired spins. The relaxation and the second sampling of k took 7 min of wall time on 16 CPU cores.

Its atoms are H 1 to 48, Mg 49, Al 50 to 60, Cs 61 to 64 and Hg 65 to 68. These are the relaxed atoms nearest to the defect, and any others that moved far.

| Atom | From the defect (Å) | Offset x, y, z (Å) | Moved (Å) |
|---|---|---|---|
| Mg49 (the defect's) | 0.00 | 0.00 0.00 0.00 | 0.03 |
| H32 | 1.86 | −1.26 0.90 −1.03 | 0.18 |
| H33 | 1.86 | 1.26 0.90 −1.04 | 0.19 |
| H46 | 1.88 | 0.00 −1.47 −1.17 | 0.14 |
| H18 | 1.88 | 1.24 −0.87 1.11 | 0.15 |
| H15 | 1.89 | −1.25 −0.87 1.11 | 0.15 |
| H19 | 1.95 | 0.00 1.43 1.32 | 0.22 |
| H35 | 3.10 | 0.01 3.03 −0.65 | 0.04 |
| H47 | 3.14 | 2.93 −0.89 −0.68 | 0.04 |
| H23 | 3.14 | −2.94 −0.89 −0.68 | 0.04 |
| H13 | 3.16 | 2.94 0.88 0.76 | 0.04 |
| H1 | 3.16 | −0.01 −3.07 0.76 | 0.02 |
| H37 | 3.17 | −2.95 0.87 0.76 | 0.04 |
| Al51 | 3.21 | 2.92 0.83 −1.04 | 0.03 |

VASP's levels round the last filled one were these, in eV.

```
 k-point     1 :       0.2300   -0.2300    0.2500
  band No.  band energies     occupation
     79      -0.7411      2.00000
     80      -0.5741      2.00000
     81      -0.3347      2.00000
     82      -0.1972      2.00000
     83      -0.1680      2.00000
     84       0.0213      2.00000
     85       3.2458      0.00000
     86       3.6382      0.00000
     87       3.7485      0.00000
     88       3.8149      0.00000
     89       3.9373      0.00000
     90       4.2091      0.00000
```

The mean potential at the atoms differs from the perfect cell's so that −0.006 eV is added to each, and the perfect cell's highest filled level, 0.018 eV, is taken away. The shares are from VASP's projections on the atoms.

| Band | Level (eV) | Filling | Atoms spanned | Largest shares |
|---|---|---|---|---|
| 84 | 0.00 | 1.00 | 16.8 | Hg66 15%, Hg67 10%, Hg65 9% |
| 85 | 3.22 | 0.00 | 6.7 | Hg67 20%, Hg66 20%, Hg65 20% |

VASP's potentials at the atoms were these, in eV.

```
       1 -36.2537       2 -38.4029       3 -35.6790       4 -35.3158       5 -36.7727
       6 -36.7755       7 -36.6235       8 -36.6270       9 -36.6244      10 -36.5843
      11 -36.3630      12 -38.4206      13 -36.2507      14 -38.6366      15 -36.0947
      16 -35.4959      17 -35.5257      18 -36.1035      19 -36.0073      20 -36.6552
      21 -36.6517      22 -36.4500      23 -36.1889      24 -38.6282      25 -36.3593
      26 -38.4628      27 -35.5651      28 -35.2982      29 -36.7917      30 -36.7898
      31 -36.6194      32 -36.0054      33 -36.0080      34 -36.5832      35 -36.2974
      36 -38.4759      37 -36.2466      38 -38.6308      39 -36.7197      40 -35.4034
      41 -35.5287      42 -36.7284      43 -36.5173      44 -36.6476      45 -36.6448
      46 -35.8407      47 -36.1919      48 -38.6264      49 -42.6818      50 -81.4585
      51 -81.1770      52 -81.7121      53 -81.3014      54 -81.3914      55 -81.3284
      56 -81.1734      57 -81.7158      58 -81.2971      59 -81.2238      60 -81.6280
      61 -55.8311      62 -55.7894      63 -55.8389      64 -55.7431      65 -46.9358
      66 -46.6952      67 -46.9326      68 -46.6850
```

The point-charge model gives +0.268 eV for the images. Beyond 4.89 Å the 22 far atoms' potentials differ from the model's by +0.036 V, with a scatter of 0.059 V. So E_corr = 0.268 − (−1)(0.036) = +0.305 eV.

E_defect − E_perfect = −541.3716 − (−545.8374) = 4.466 eV.

With the second sampling of k the same atoms gave this.

```
   1 F= -.54167251E+03 E0= -.54167251E+03  d E =-.355629E-21
```

There the difference is −541.6725 − (−546.1529) = 4.480 eV. The error bar is √(0.015² + 0.059² + 0.000²), which is rounded to 0.06 eV.

Against the pure elements, with E_F = 0, E_f = 4.466 + (0.305) + (−6.666) − (−4.028) + (−1)(0.052) = 2.08 ± 0.06 eV. It becomes 2.08 + (−0.30) − (−0.89) = 2.67 eV when fixed by the rival phases.

##### Its transition levels

Its lowest states cross where E_F = (2.08 − (−0.60))/2 = 1.34 eV, from +1 to −1.

### All the dopants' energies

| Dopant | Charge | fixed by the rival phases (eV) | Error bar (eV) |
|---|---|---|---|
| Na-on-Hg substitute | +1 | −2.02 | 0.12 |
| Na-on-Hg substitute | 0 | 0.71 | 0.10 |
| Ge-on-Al substitute | +1 | 0.19 | 0.10 |
| Ge-on-Al substitute | 0 | 2.79 | 0.15 |
| Ge-on-Al substitute | −1 | 5.38 | 0.15 |
| La-on-Hg substitute | +1 | 0.05 | 0.17 |
| Mg-on-Al substitute | +1 | −0.01 | 0.22 |
| Mg-on-Al substitute | 0 | 2.14 | 0.12 |
| Mg-on-Al substitute | −1 | 2.67 | 0.06 |

These are for a Fermi level at the valence band's top. A value that stays negative at the crystal's own Fermi level means that the dopant would alloy with it, or form a compound that wasn't counted.

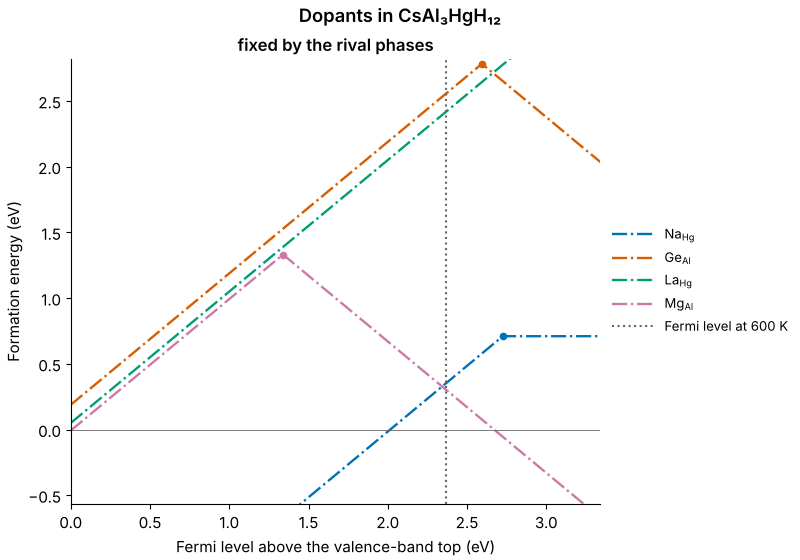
Each dopant's formation energy against the Fermi level, in the lowest of the charge states that gave an energy, at the chemical potentials that the neighbouring phases fix. A line's slope is the charge, and a dot is a transition level. Each dopant is as rich as its element and the binaries that were calculated allow, and its subscript is the site that it takes, or i between the sites. The dotted line is the Fermi level at which the undoped crystal is neutral at 600 K. Lines above 2.8 eV or below −0.6 eV are cut off.

| Dopant | Transition levels (eV above the valence band's top) |
|---|---|
| Na-on-Hg substitute | (+1/0) at 2.73 ± 0.06 |
| Ge-on-Al substitute | (+1/−1) at 2.59 ± 0.10 |
| La-on-Hg substitute | +1 throughout, of the charges tried |
| Mg-on-Al substitute | (+1/−1) at 1.34 ± 0.11 |

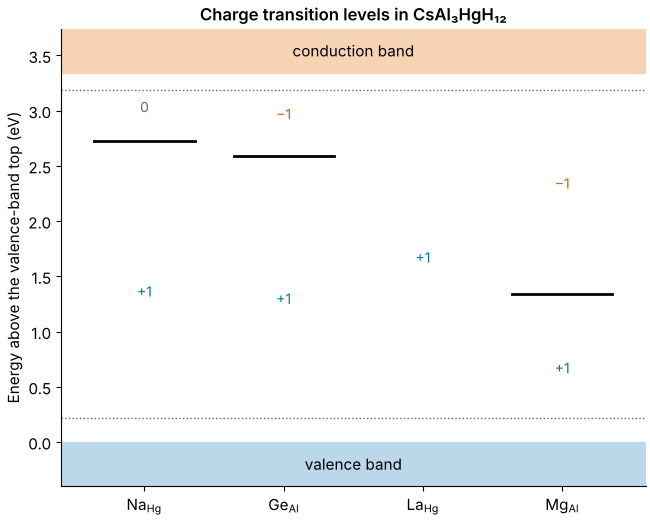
Each dopant's transition levels in the gap, as black bars, with the charge that it takes for a Fermi level between them. Only some charges were tried, so a level can be missing, most of all for a dear defect. One without a bar keeps one of those charges across the gap, and a range too narrow for a label has none. The band edges are HSE06's, and the dotted lines are those of r²SCAN+rVV10.

### What doping would give

For each dopant the neutrality of the crystal was solved again, with 1.0×10¹⁸ of its atoms per cm³ put in whether or not they would dissolve. The native defects reach equilibrium with them at 600 K, and all are then frozen and cooled to 300 K. Where native defects are cheap they take up a dopant's charge, and the carriers stay near the undoped crystal's, which has under 1 holes and 2.6×10³ electrons per cm³ when fixed by the rival phases.

| Dopant | Condition | Fermi level at 600 K (eV) | Commonest native defect (cm⁻³) | Fermi level at 300 K (eV) | Free holes (cm⁻³) | Free electrons (cm⁻³) | Self-trapped carriers (cm⁻³) | The sought free carrier, middle 68% of 150 draws from the error bars |
|---|---|---|---|---|---|---|---|---|
| Na-on-Hg substitute | fixed by the rival phases | 2.38 | Hg vacancy, 8.6×10²⁰ | 2.56 | under 1 | 4.9×10⁶ | under 1 | electrons, 3.5×10⁴ to 6.0×10⁷ |
| Ge-on-Al substitute | fixed by the rival phases | 2.38 | Hg vacancy, 8.6×10²⁰ | 2.49 | under 1 | 4.3×10⁵ | under 1 | electrons, 6.2×10³ to 1.9×10⁶ |
| La-on-Hg substitute | fixed by the rival phases | 2.38 | Hg vacancy, 8.6×10²⁰ | 2.38 | under 1 | 6.1×10³ | under 1 | electrons, 8.5×10² to 2.9×10¹² |
| Mg-on-Al substitute | fixed by the rival phases | 2.35 | Hg vacancy, 8.6×10²⁰ | 2.35 | under 1 | 1.6×10³ | under 1 | holes, under 1 |

### Limits

Each dopant was tried on one site, from one start for each charge. One that would rather sit elsewhere, or pair with a native defect, could compensate itself, and that wasn't tested. The error bars leave out the cell's size and the functional.

